# Simulated properties of Fe3Si4Se12F, polymorph S28

The nominal charges in Fe3Si4Se12F are Fe +3, Si +4, Se -2 and F -1. A structure search gave the polymorphs and their orderings their names. “The learned potential” is the interatomic potential of that search. PET-MAD and PET-OMat are open learned potentials, and are named wherever they're used. Our DFT code, like VASP, is a plane-wave DFT code. These logs supplement a report on the compound, whose other calculations supply the inputs that aren't derived here.

S28, an ordered state, as partly relaxed in r²SCAN+rVV10 with no U, in fractional coordinates:
P1; a 3.554, b 12.851, c 21.926, α 98.3, β 90.4, γ 97.7
Fe 0.191 0.408 0.704
Fe 0.923 0.853 0.830
Fe 0.950 0.923 0.635
Fe 0.007 0.984 0.215
Fe 0.330 0.572 0.343
Fe 0.169 0.320 0.075
Si 0.590 0.201 0.720
Si 0.411 0.821 0.959
Si 0.793 0.618 0.690
Si 0.467 0.961 0.515
Si 0.413 0.791 0.253
Si 0.718 0.412 0.430
Si 0.601 0.180 0.163
Si 0.732 0.457 0.994
Se 0.497 0.001 0.952
Se 0.748 0.520 0.768
Se 0.121 0.260 0.786
Se 0.398 0.820 0.564
Se 0.632 0.291 0.640
Se 0.175 0.318 0.462
Se 0.891 0.794 0.718
Se 0.493 0.999 0.843
Se 0.262 0.558 0.625
Se 0.022 0.072 0.545
Se 0.363 0.728 0.864
Se 0.501 0.021 0.704
Se 0.701 0.580 0.481
Se 0.576 0.123 0.256
Se 0.955 0.874 0.311
Se 0.647 0.281 0.987
Se 0.442 0.856 0.162
Se 0.896 0.785 0.020
Se 0.688 0.356 0.160
Se 0.878 0.687 0.404
Se 0.061 0.103 0.102
Se 0.270 0.531 0.053
Se 0.759 0.423 0.329
Se 0.323 0.615 0.239
F 0.749 0.497 0.928
F 0.454 0.933 0.442
Fe has 5 or 6 Se at 2.42–3.07 Å; Si has 4 Se/F at 1.59–2.35 Å; Se–Se contacts of 2.37–2.39 Å.
By those neighbours, the Fe polyhedra share corners and edges with one another and form chains; the Si polyhedra share corners with one another and form chains. All the bonds between cations and anions together form chains and sheets.

A calculation below may use another cell or other axes, or relax the structure again.

## Magnetism of Fe3Si4Se12F, polymorph S28

These runs look for the magnetic ground state. They fix a Hubbard U, try several fillings of the open shells, and go on to compare spin orders where there are any to compare.

Starting structure, polymorph S28, from a relaxation in r²SCAN+rVV10 that didn't meet its tolerances
atoms  volume (Å³ an atom)
40     24.542

Our DFT code, linear response in r²SCAN+U, polymorph S28, in a first state, with U in = Fe 4.0 eV, cell repeated 2×1×1
Crystal: 80 atoms, lattice volume = 1963.345 Å³
Fe (atom 10 and its equivalents): n₀ = 6.3255, χ₀ = -0.1307 eV⁻¹, χ = -0.0850 eV⁻¹, U = 4.116 eV
Fe (atom 11 and its equivalents): n₀ = 6.3138, χ₀ = -0.1393 eV⁻¹, χ = -0.0884 eV⁻¹, U = 4.132 eV
Fe (atom 12 and its equivalents): n₀ = 6.3124, χ₀ = -0.1247 eV⁻¹, χ = -0.0816 eV⁻¹, U = 4.232 eV
Fe (atom 13 and its equivalents): n₀ = 6.3150, χ₀ = -0.1264 eV⁻¹, χ = -0.0831 eV⁻¹, U = 4.115 eV
Fe (atom 14 and its equivalents): n₀ = 6.3177, χ₀ = -0.1493 eV⁻¹, χ = -0.0906 eV⁻¹, U = 4.344 eV
Fe (atom 15 and its equivalents): n₀ = 6.3093, χ₀ = -0.1209 eV⁻¹, χ = -0.0812 eV⁻¹, U = 4.043 eV

Our DFT code, linear response in r²SCAN+U, polymorph S28, in the lowest state of the search below, with U in = Fe 4.16 eV, cell repeated 2×1×1
Crystal: 80 atoms, lattice volume = 1963.345 Å³
Fe (atom 10 and its equivalents): n₀ = 6.3193, χ₀ = -0.1271 eV⁻¹, χ = -0.0836 eV⁻¹, U = 4.093 eV
Fe (atom 11 and its equivalents): n₀ = 6.3083, χ₀ = -0.1352 eV⁻¹, χ = -0.0869 eV⁻¹, U = 4.104 eV
Fe (atom 12 and its equivalents): n₀ = 6.3125, χ₀ = -0.1235 eV⁻¹, χ = -0.0822 eV⁻¹, U = 4.058 eV
Fe (atom 13 and its equivalents): n₀ = 6.3119, χ₀ = -0.1236 eV⁻¹, χ = -0.0825 eV⁻¹, U = 4.034 eV
Fe (atom 14 and its equivalents): n₀ = 6.3109, χ₀ = -0.1511 eV⁻¹, χ = -0.0913 eV⁻¹, U = 4.330 eV
Fe (atom 15 and its equivalents): n₀ = 6.3045, χ₀ = -0.1174 eV⁻¹, χ = -0.0806 eV⁻¹, U = 3.893 eV



Occupation-matrix control in r²SCAN+U, polymorph S28, Fe with 6 electrons: 9 of 9 starts converged (the shell has 5 high-spin fillings), and the lowest 9 are listed
start                         above lowest (eV an ion)  gap (eV)  moments (μB)
↑ z2 xz yz x2-y2 xy, ↓ x2-y2  0.0000                    0.00      Fe |m| 3.48 to 3.58
↑ z2 xz yz x2-y2 xy, ↓ z2     0.0001                    0.00      Fe |m| 3.48 to 3.58
↑ z2 xz yz x2-y2 xy, ↓ yz     0.0002                    0.00      Fe |m| 3.48 to 3.58
↑ z2 xz yz x2-y2 xy, ↓ xz     0.0009                    0.00      Fe |m| 3.48 to 3.58
↑ z2 xz yz x2-y2 xy, ↓ xy     0.2333                    0.00      Fe |m| 3.49 to 3.60
↑ z2 xz yz xy, ↓ xz xy        0.9453                    0.00      Fe |m| 2.14 to 2.31 Se |m| 0.00 to 0.12
↑ z2 xz yz xy, ↓ yz xy        0.9467                    0.00      Fe |m| 2.13 to 2.31 Se |m| 0.00 to 0.10
↑ xz yz xy, ↓ xz yz xy        2.1002                    0.00      Fe |m| 0.00 to 0.00
↑ z2 xz xy, ↓ z2 xz xy        2.1002                    0.00      Fe |m| 0.00 to 0.00

The routes to the ground state at that U, polymorph S28. Each is named for its start, which the run is free to leave. The fillings tried have the nominal charge's count of electrons, or one within an electron of it. Where none of them beat the state that the search began with, an element's lowest filling is that state's
route                          E (eV)         gap (eV)  moments (μB)
lowest of all                  -165132.12848  0.0       Fe +3.55,+3.51,+3.55,+3.55,+3.48,+3.58
each element's lowest filling  -165132.12847  0.0       Fe +3.55,+3.51,+3.55,+3.55,+3.48,+3.58
Our code's search              -165132.12708  0.0       Fe +3.55,+3.51,+3.55,+3.55,+3.48,+3.58
U-ramping                      not converged            none

Unlike fillings after relaxation of the cell and atoms in r²SCAN+U+D4, polymorph S28. The spin orders are calculated on filling 1
state      atoms  volume (Å³ an atom)  space group  E (eV)         gap (eV)  moments (μB)
filling 1  40     25.334               P1           -165137.33765  0.0       Fe +3.58,+3.58,+3.60,+3.57,+3.58,+3.62
filling 2  40     24.917               P1           -165131.6919   0.0       Fe +2.32,+2.27,+2.15,+2.20,+2.21,+2.18 Se |m| 0.00 to 0.12
filling 3  40     25.442               Cm           -165136.1085   0.0       Fe +3.62,+3.62,+3.62,+3.63,+3.59,+3.65

The same in HSE06+D4, polymorph S28
state      E (eV)         gap (eV)  moments (μB)
filling 1  -164903.38595  0.0       Fe +3.51,+3.51,+3.55,+3.53,+3.50,+3.57 Se |m| 0.00 to 0.12
filling 3  -164903.27754  0.0       Fe +3.54,+3.53,+3.56,+3.56,+3.51,+3.59 Se |m| 0.00 to 0.11
filling 2  -164901.16694  0.0       Fe +3.44,+3.45,+2.05,+2.09,+3.46,+2.08 Se |m| 0.00 to 0.15

The primitive cell to which the supercells and wavevectors below refer, and its spins, polymorph S28
a =   3.5695   0.0050   0.0154  (Å; length 3.570)
b =  -1.7017  12.8768  -0.0009  (Å; length 12.989)
c =  -0.0562  -3.2403  22.0414  (Å; length 22.278)
element  fractional position   moment (μB)
Fe       0.2021 0.4068 0.7040  +3.58
Fe       0.9224 0.8471 0.8312  +3.58
Fe       0.9599 0.9285 0.6332  +3.60
Fe       0.9954 0.9831 0.2124  +3.57
Fe       0.2920 0.5675 0.3420  +3.58
Fe       0.1669 0.3205 0.0754  +3.62

Collinear spin orders in r²SCAN+U, polymorph S28: the lowest 12 of 12, each against parallel spins in its own supercell (rows of the matrix on the primitive cell)
supercell    spins         above parallel (meV a primitive cell)  gap (eV)
101/010/002  uuuuuddddudu  98.978                                 0.00
101/011/002  uddududuudud  122.131                                0.00
101/010/002  udududdududu  122.694                                0.00
101/011/002  uudddudduuud  123.595                                0.00
101/011/002  uuduuudduddd  125.181                                0.00
101/011/002  udduddduuduu  126.851                                0.00
101/010/002  uuduuddduddu  127.319                                0.00
101/010/002  uuuuuudddddd  127.369                                0.00
101/010/002  udddduduuuud  129.710                                0.00
101/011/002  uduudddudduu  130.771                                0.00
101/010/002  uddududuudud  131.742                                0.00
101/011/002  uuuuuudddddd  132.982                                0.00

The order that is called the lowest from here on, polymorph S28
uuuuuuuuuuuu in 101/010/002

Orders of polymorph S28 that are left out of that ranking and of the fit
supercell    spins         above parallel (meV a primitive cell)  why
100/010/001  uduudd        -21.890                                A shell's filling changed, in it or in its cell's parallel start.
100/010/001  uddduu        -11.876                                A shell's filling changed, in it or in its cell's parallel start.
100/010/001  uuduuu        -15.024                                A shell's filling changed, in it or in its cell's parallel start.
100/010/001  uduudu        -13.577                                A shell's filling changed, in it or in its cell's parallel start.
100/010/001  uddddu        -13.844                                A shell's filling changed, in it or in its cell's parallel start.
100/010/001  uuuddu        -12.851                                A shell's filling changed, in it or in its cell's parallel start.
100/010/001  uududu        -15.192                                A shell's filling changed, in it or in its cell's parallel start.
100/010/001  uduuud        -21.466                                A shell's filling changed, in it or in its cell's parallel start.
100/010/001  uududd        -23.246                                A shell's filling changed, in it or in its cell's parallel start.
100/010/001  uddddd        3.501                                  A shell's filling changed, in it or in its cell's parallel start.
100/011/002  uuduuddduddu  -17.162                                A shell's filling changed, in it or in its cell's parallel start.
100/011/002  uuudddddduuu  -13.580                                A shell's filling changed, in it or in its cell's parallel start.
100/011/002  ududdududuud  -14.691                                A shell's filling changed, in it or in its cell's parallel start.
100/011/002  udddudduuudu  -14.064                                A shell's filling changed, in it or in its cell's parallel start.
100/010/001  uudddu        -25.161                                A shell's filling changed, in it or in its cell's parallel start.
100/010/001  ududuu        -19.495                                A shell's filling changed, in it or in its cell's parallel start.
100/010/001  uuuudd        -10.607                                A shell's filling changed, in it or in its cell's parallel start.
100/011/002  uuududdddudu  -15.250                                A shell's filling changed, in it or in its cell's parallel start.
100/011/002  uduuduududud  -24.182                                A shell's filling changed, in it or in its cell's parallel start.
100/011/002  uduuudududdu  -14.249                                A shell's filling changed, in it or in its cell's parallel start.
100/011/002  uduuudduduud  -21.973                                A shell's filling changed, in it or in its cell's parallel start.
100/011/002  udududdududu  -22.866                                A shell's filling changed, in it or in its cell's parallel start.
100/011/002  udduduudddud  -15.599                                A shell's filling changed, in it or in its cell's parallel start.
100/010/001  ududdu        -24.469                                A shell's filling changed, in it or in its cell's parallel start.

Heisenberg fit, E = −Σ J s·s′ over pairs of unit spins within 8.25 Å, polymorph S28: 12 orders, rms energy 125.234 meV, rms miss of an order that is left out 1.206 meV
pair   distance (Å)  pairs a cell  J (meV)         error (meV)
Fe–Fe  3.57–3.57     6             12.310          0.436
Fe–Fe  4.68–4.68     1             -5.425          3.217
Fe–Fe  5.66–5.66     1             -1.818          1.577
Fe–Fe  5.88–5.89     2             -2.187          1.585
Fe–Fe  6.13–6.21     2             -1.636          0.580
Fe–Fe  6.24–6.32     2             -1.973          0.577
Fe–Fe  6.67–6.71     4             not determined
Fe–Fe  7.06–7.14     8             0.764           0.309
Fe–Fe  7.24–7.33     3             -0.259          0.292
Fe–Fe  7.35–7.35     1             -0.085          0.354
Fe–Fe  7.56–7.66     4             0.086           0.182
Fe–Fe  7.98–8.05     2             not determined
Fe–Fe  8.12–8.12     1             not determined

Our DFT code, HSE06, polymorph S28, the lowest order, run in supercell 101/010/002
Crystal: 80 atoms, lattice volume = 2026.738 Å³
Magnetization: 46.0000 μB (549.0000 up, 503.0000 down)
Absolute magnetization: 48.6922 μB (∫|ρ↑−ρ↓|, with the PAW one-centre terms)
E sigma→0 (E₀):  -329785.397527 eV

Our DFT code, HSE06, polymorph S28, a rival (uuuuuddddudu in 101/010/002), run in supercell 101/010/002
Crystal: 80 atoms, lattice volume = 2026.738 Å³
Magnetization: 7.0000 μB (529.5000 up, 522.5000 down)
Absolute magnetization: 47.8359 μB (∫|ρ↑−ρ↓|, with the PAW one-centre terms)
E sigma→0 (E₀):  -329785.214739 eV

That rival above the lowest order, polymorph S28. It is the closest among the orders that fit one supercell with the lowest, kept their moments before the hybrid and differ from it in the fitted pairs' alignments. The hybrid's difference is rounded to a hundredth of a meV
functional  meV a primitive cell
r²SCAN+U    98.978
HSE06       91.390
a hybrid run here has next to no gap, so its net moment needn't follow its count of spins, and the difference can include a change of band filling

Classical Monte Carlo on the fitted couplings, without anisotropy, polymorph S28. Those that aren't determined keep the damped fit's own values. The order parameter m is the root of the spins' share in their strongest wavevector, and the other columns are the largest cell's. χ is from the net moment's mean square with nothing subtracted, so in a cell with a net moment it grows with the cell
T (K)  m, 576 spins  m, 768 spins  m, 3456 spins  C (k_B a spin)  χ (μB/T a spin)  net moment / saturation  wavevector
9.63   0.640         0.558         0.573          0.95            4.82             0.064                    0 0.5 0.5
11.9   0.573         0.570         0.584          1.01            1.66             0.043                    0 0.5 0.25
15.8   0.573         0.553         0.549          0.85            2.77             0.065                    0 0.5 0.5
20     0.544         0.518         0.437          1.01            1.32             0.048                    0 0.5 0.5
25.9   0.493         0.502         0.378          1.18            0.786            0.042                    0 0 0.25
34.4   0.474         0.462         0.336          1.14            1.05             0.058                    0 0.5 0.5
45.7   0.430         0.401         0.267          1.48            0.265            0.033                    0 0.5 0.25
56.5   0.398         0.365         0.214          1.44            0.143            0.026                    0 0.167 0
75     0.334         0.294         0.161          1.08            0.0653           0.020                    0 0 0.25
92.7   0.288         0.251         0.135          0.67            0.0493           0.020                    0 0.167 0
123    0.244         0.219         0.114          0.53            0.036            0.020                    0 0.333 0.75

Peaks in that Monte Carlo, polymorph S28
spins  peak of m's variance (K)  maximum of smoothed C (K)  its height (k_B a spin)
576    8.18                      36.9                       1.23
768    13.4                      45.7                       1.37
3456   31.39                     52.6                       1.39
peak of m's variance for 8 sets of couplings drawn from the fit's errors, each cooled through half as many temperatures, 576 spins (K): 11.65, 11.34, 3.74, 17.04, 41.69, 10.3, 12.51, 23.18
their standard deviation (K): 11.63
m at the lowest temperature (2 K), from the smallest cell to the largest: 0.688, 0.697, 0.673
the largest cell's strongest wavevector at the 37 temperatures below the peak: 0 0.5 0.5 at 23; 0 0 0.25 at 7; 0 0.5 0.25 at 7
its highest m there: 0.681, too low to establish an order with one wavevector

The lowest order after its own relaxation in r²SCAN+U+D4, polymorph S28. A supercell has its own k-mesh, so this energy doesn't compare with the primitive cell's
state         atoms  volume (Å³ an atom)  space group  E (eV)         gap (eV)  moments (μB)
lowest order  80     25.334               P1           -330274.67542  0.0       Fe |m| 3.57 to 3.62



Our DFT code, the lowest of the runs with spin–orbit coupling, polymorph S28. Fully relativistic potentials give this energy a zero of its own.
r²SCAN+U gives a shell that isn't half full too little orbital moment, in an f shell by several times, so its orbital and total moments here are unreliable
Magnetization: |M| = 45.9782 μB,  M = (-0.0065, -0.0015, +45.9782) μB
E sigma→0 (E₀):  -330089.425895 eV
--- Hubbard shell moments (per corrected site; Tr N in electrons; μ in μ_B) ---
  shell 0 (Fe): Tr N=6.3001  μ_S=(-0.0002, +0.0001, +3.6437)  μ_L=(-0.0049, +0.0025, +0.0638)  μ=(-0.0051, +0.0026, +3.7075)
  shell 1 (Fe): Tr N=6.2779  μ_S=(-0.0000, +0.0002, +3.6684)  μ_L=(+0.0003, +0.0066, +0.0561)  μ=(+0.0003, +0.0068, +3.7245)
  shell 2 (Fe): Tr N=6.2909  μ_S=(-0.0002, +0.0001, +3.6633)  μ_L=(-0.0055, +0.0049, +0.0633)  μ=(-0.0057, +0.0050, +3.7266)
  shell 3 (Fe): Tr N=6.2992  μ_S=(-0.0003, +0.0001, +3.6426)  μ_L=(-0.0069, +0.0018, +0.0613)  μ=(-0.0072, +0.0018, +3.7039)
  shell 4 (Fe): Tr N=6.2740  μ_S=(+0.0000, -0.0001, +3.6712)  μ_L=(+0.0007, -0.0059, +0.0523)  μ=(+0.0008, -0.0059, +3.7236)
  (the other shells' lines are left out)

On the structure relaxed in HSE06+D4, polymorph S28 (80 atoms, P1, 23.974 Å³ an atom). The gaps are between the points of a coarse k-mesh, and so are upper limits
method and order        E (eV)         gap (eV)  net moment (μB)  moments (μB)
HSE06+D4, lowest order  -329809.54658  0.0       46.0             Fe |m| 3.47 to 3.55

The lowest order's own cell after that relaxation, and its moments over 0.3 μB, polymorph S28
a =   7.0510  -0.0182   0.0226  (Å; length 7.051)
b =   1.7314 -12.6341  -0.0155  (Å; length 12.752)
c =   3.5916   3.1432 -21.5205  (Å; length 22.043)
element  fractional position   moment (μB)
Fe       0.4514 0.5927 0.2961  +3.49
Fe       0.8776 0.1487 0.1682  +3.47
Fe       0.7963 0.0713 0.3679  +3.53
Fe       0.1034 0.0165 0.7876  +3.49
Fe       0.3161 0.4326 0.6573  +3.47
Fe       0.1231 0.6811 0.9249  +3.55
Fe       0.9514 0.5927 0.2961  +3.49
Fe       0.3776 0.1487 0.1682  +3.47
Fe       0.2963 0.0713 0.3679  +3.53
Fe       0.6034 0.0165 0.7876  +3.49
Fe       0.8161 0.4326 0.6573  +3.47
Fe       0.6231 0.6811 0.9249  +3.55

### Limits

An order is the lowest only among the collinear ones that were tried, and on the one state of the open shells that they started from. Any temperature is for classical spins with fitted couplings. For an open f shell that isn't half filled, those leave out the shell's large anisotropy, and the temperature is no prediction.

## Charges and bonding of Fe3Si4Se12F in polymorph S28

It is one ordered structure, in space group P1.

Bader's analysis divides space at the surfaces across which the electron density has no gradient, so that each nucleus has a basin. The basins were found in the density of all electrons, rebuilt from the projector-augmented waves, with the weights of Yu and Trinkle in critic2. The smooth valence density was then added up in them, since a grid can't resolve the cusps at the nuclei.

The cell has 40 atoms, and these vectors in Å, which fix the axes x, y and z and all fractional coordinates: a₁ = (3.5537, 0.0000, 0.0000); a₂ = (-1.7121, 12.7368, 0.0000); a₃ = (-0.1450, -3.2151, 21.6880). The density is that of r²SCAN+rVV10 in VASP at 600 eV, on a 7×2×1 mesh of k-points, and is tabulated on a grid of 60×216×384 points. A Hubbard U − J of 2.6 eV on the d shell of Fe is added, as calculated in VASP for polymorph S1, chosen within the range tried to match HSE06's moment there, and the structure is kept as it was relaxed, without a U and with the relaxation's own spins. That relaxation ended with no gap. The spins are parallel, as in the relaxation, which need not be the lowest order.

```
       N       E                     dE             d eps       ncg     rms          rms(c)
DAV:   1    -0.520697705835E+03   -0.52070E+03   -0.17687E-03 10580   0.358E-01    0.726E-02
DAV:   2    -0.520697627409E+03    0.78426E-04   -0.82451E-05  5300   0.151E-01    0.597E-02
DAV:   3    -0.520697592767E+03    0.34642E-04   -0.61824E-05  5230   0.161E-01    0.469E-02
DAV:   4    -0.520697592712E+03    0.55104E-07   -0.46256E-05  5180   0.139E-01    0.387E-02
DAV:   5    -0.520697599745E+03   -0.70324E-05   -0.40451E-05  4760   0.934E-02
   1 F= -.52069760E+03 E0= -.52068460E+03  d E =-.260021E-01  mag=    23.2184
```

This is critic2's table, with the atoms in order of atomic number. Volumes are in bohr³, each of 0.14818 Å³. The last column has the valence electrons in each basin, and the columns cp, ncp and mult, which label the sites, aren't used. Nor are Pop and Lap, the sums of the whole density and its Laplacian, which the cusps spoil.

```
* Integrated atomic properties
# Integrable properties 1 to 4
# Id   cp   ncp   Name  Z   mult     Volume            Pop             Lap          electrons
  1    1    1      F    9   --   1.46213045E+02  9.85386989E+00 -1.74473901E-01  7.85788402E+00
  2    2    2      F    9   --   1.37877319E+02  9.83806754E+00  1.14252073E-01  7.86676988E+00
  3    3    3      Si   14  --   6.04817595E+01  1.17119889E+01 -7.61233284E-02  1.95108441E+00
  4    4    4      Si   14  --   6.23539796E+01  1.17695851E+01  1.40375060E-02  1.97726537E+00
  5    5    5      Si   14  --   6.05259776E+01  1.17913565E+01  1.03318072E-01  1.95194443E+00
  6    6    6      Si   14  --   4.77662022E+01  1.14194503E+01 -1.01311040E-01  1.55812909E+00
  7    7    7      Si   14  --   5.98492284E+01  1.21381082E+01 -9.86872916E-02  1.93390997E+00
  8    8    8      Si   14  --   6.36402219E+01  1.25720958E+01 -5.03380600E-01  1.97246960E+00
  9    9    9      Si   14  --   6.14619624E+01  1.22257597E+01 -6.73460369E-02  1.96594126E+00
  10   10   10     Si   14  --   4.70129663E+01  1.15104766E+01 -6.30205169E-01  1.54808594E+00
  11   11   11     Fe   26  --   7.81422798E+01  2.45452780E+01  4.12556994E-01  1.49354947E+01
  12   12   12     Fe   26  --   8.35841011E+01  2.46040206E+01 -6.23665438E-02  1.49634479E+01
  13   13   13     Fe   26  --   8.02043873E+01  2.51038346E+01  4.76737674E-01  1.49277688E+01
  14   14   14     Fe   26  --   8.17006082E+01  2.38523574E+01  4.80185713E-02  1.49376757E+01
  15   15   15     Fe   26  --   8.20159388E+01  2.44106544E+01  5.16783999E-02  1.49167734E+01
  16   16   16     Fe   26  --   8.18974907E+01  2.50580559E+01  1.45076215E-01  1.49378999E+01
  17   17   17     Se   34  --   2.06781083E+02  3.33636787E+01  3.33686478E-01  6.51875569E+00
  18   18   18     Se   34  --   2.15831637E+02  3.54666538E+01  2.44914906E-02  6.97176091E+00
  19   19   19     Se   34  --   2.56222122E+02  3.45385583E+01 -6.66972636E-02  7.02137689E+00
  20   20   20     Se   34  --   2.08412151E+02  3.51253450E+01 -5.88023252E-02  7.01195879E+00
  21   21   21     Se   34  --   2.20398050E+02  3.57036435E+01  3.78165917E-01  7.00598797E+00
  22   22   22     Se   34  --   3.08246177E+02  3.35257538E+01 -1.29898886E-01  7.02975939E+00
  23   23   23     Se   34  --   1.95589219E+02  3.36248685E+01 -1.07407811E-01  6.99071427E+00
  24   24   24     Se   34  --   1.97678975E+02  3.33410711E+01 -9.20048552E-01  6.32014844E+00
  25   25   25     Se   34  --   2.19181611E+02  3.38811273E+01 -1.50442173E-01  7.02680462E+00
  26   26   26     Se   34  --   2.40830109E+02  3.38239249E+01 -1.37783905E-01  7.07757839E+00
  27   27   27     Se   34  --   2.13038113E+02  3.49141503E+01  2.78444372E-01  6.95011325E+00
  28   28   28     Se   34  --   1.90110589E+02  3.41758675E+01  1.84153247E-01  6.97784167E+00
  29   29   29     Se   34  --   1.92971116E+02  3.38707872E+01 -1.89901462E-01  6.50467707E+00
  30   30   30     Se   34  --   2.63564814E+02  3.35947974E+01 -2.76812816E-01  6.99160486E+00
  31   31   31     Se   34  --   2.35118904E+02  3.37276588E+01  4.49368374E-02  6.99229495E+00
  32   32   32     Se   34  --   2.47102273E+02  3.53843097E+01  3.88861413E-01  7.03484070E+00
  33   33   33     Se   34  --   2.20834072E+02  3.37782827E+01  3.38250115E-02  7.00381594E+00
  34   34   34     Se   34  --   2.35833799E+02  3.39582894E+01  1.97650547E-01  7.02712138E+00
  35   35   35     Se   34  --   2.18590997E+02  3.37481892E+01  1.45703754E-01  6.99174600E+00
  36   36   36     Se   34  --   1.88862899E+02  3.34376853E+01 -1.66777498E-02  6.37236443E+00
  37   37   37     Se   34  --   2.14252990E+02  3.40800922E+01  3.04990126E-01  7.04789701E+00
  38   38   38     Se   34  --   2.38086158E+02  3.40621570E+01 -7.55155291E-01  7.06285171E+00
  39   39   39     Se   34  --   2.23950742E+02  3.36030106E+01  6.70393472E-01  6.96101659E+00
  40   40   40     Se   34  --   2.38440446E+02  3.40894563E+01  1.72543974E-01  6.90442412E+00
------------------------------------------------------------------------------------------------
  Sum                            6.62465651E+03  1.08122432E+03  1.63905833E-11  2.86000000E+02
```

critic2 took 18.3 s, reading the grids included, with 16 threads (AMD EPYC).

The basins hold 286.000 of the cell's 286 valence electrons, and fill 981.67 of its 981.67 Å³. An atom's charge is the valence count that the calculation gives it, less the electrons N in its basin. Its radius is that of a sphere of the basin's volume.

The moments are sums of VASP's spin density in soft-edged spheres round the atoms, as large as can be without overlapping (radii Fe 1.10 Å). They miss the spin between the spheres, and can lie below or above VASP's projected moments.

| Site | Atoms | Fractional position | Valence | N | Charge (e) | Volume (Å³) | Radius (Å) | Moment in a sphere (μB) |
| --- | --- | --- | --- | --- | --- | --- | --- | --- |
| Fe1 | 1 | 0.191 0.408 0.704 | 16 | 14.935 | +1.065 | 11.58 | 1.40 | +3.49 |
| Fe2 | 1 | 0.923 0.853 0.830 | 16 | 14.963 | +1.037 | 12.39 | 1.44 | +3.46 |
| Fe3 | 1 | 0.950 0.923 0.635 | 16 | 14.928 | +1.072 | 11.89 | 1.42 | +3.49 |
| Fe4 | 1 | 0.007 0.984 0.215 | 16 | 14.938 | +1.062 | 12.11 | 1.42 | +3.49 |
| Fe5 | 1 | 0.330 0.572 0.343 | 16 | 14.917 | +1.083 | 12.15 | 1.43 | +3.59 |
| Fe6 | 1 | 0.169 0.320 0.075 | 16 | 14.938 | +1.062 | 12.14 | 1.43 | +3.51 |
| Si1 | 1 | 0.590 0.201 0.720 | 4 | 1.951 | +2.049 | 8.96 | 1.29 | 0.00 |
| Si2 | 1 | 0.411 0.821 0.959 | 4 | 1.977 | +2.023 | 9.24 | 1.30 | 0.00 |
| Si3 | 1 | 0.793 0.618 0.690 | 4 | 1.952 | +2.048 | 8.97 | 1.29 | 0.00 |
| Si4 | 1 | 0.467 0.961 0.515 | 4 | 1.558 | +2.442 | 7.08 | 1.19 | 0.00 |
| Si5 | 1 | 0.413 0.791 0.253 | 4 | 1.934 | +2.066 | 8.87 | 1.28 | 0.00 |
| Si6 | 1 | 0.718 0.412 0.430 | 4 | 1.972 | +2.027 | 9.43 | 1.31 | 0.00 |
| Si7 | 1 | 0.601 0.180 0.163 | 4 | 1.966 | +2.034 | 9.11 | 1.30 | 0.00 |
| Si8 | 1 | 0.732 0.457 0.994 | 4 | 1.548 | +2.452 | 6.97 | 1.18 | 0.00 |
| Se1 | 1 | 0.497 0.001 0.952 | 6 | 6.519 | -0.519 | 30.64 | 1.94 | +0.01 |
| Se2 | 1 | 0.748 0.520 0.768 | 6 | 6.972 | -0.972 | 31.98 | 1.97 | +0.02 |
| Se3 | 1 | 0.121 0.260 0.786 | 6 | 7.021 | -1.021 | 37.97 | 2.09 | +0.03 |
| Se4 | 1 | 0.398 0.820 0.564 | 6 | 7.012 | -1.012 | 30.88 | 1.95 | +0.02 |
| Se5 | 1 | 0.632 0.291 0.640 | 6 | 7.006 | -1.006 | 32.66 | 1.98 | +0.02 |
| Se6 | 1 | 0.175 0.318 0.462 | 6 | 7.030 | -1.030 | 45.68 | 2.22 | 0.00 |
| Se7 | 1 | 0.891 0.794 0.718 | 6 | 6.991 | -0.991 | 28.98 | 1.91 | +0.01 |
| Se8 | 1 | 0.493 0.999 0.843 | 6 | 6.320 | -0.320 | 29.29 | 1.91 | -0.02 |
| Se9 | 1 | 0.262 0.558 0.625 | 6 | 7.027 | -1.027 | 32.48 | 1.98 | +0.02 |
| Se10 | 1 | 0.022 0.072 0.545 | 6 | 7.078 | -1.078 | 35.69 | 2.04 | +0.02 |
| Se11 | 1 | 0.363 0.728 0.864 | 6 | 6.950 | -0.950 | 31.57 | 1.96 | +0.02 |
| Se12 | 1 | 0.501 0.021 0.704 | 6 | 6.978 | -0.978 | 28.17 | 1.89 | +0.02 |
| Se13 | 1 | 0.701 0.580 0.481 | 6 | 6.505 | -0.505 | 28.60 | 1.90 | -0.01 |
| Se14 | 1 | 0.576 0.123 0.256 | 6 | 6.992 | -0.992 | 39.06 | 2.10 | +0.02 |
| Se15 | 1 | 0.955 0.874 0.311 | 6 | 6.992 | -0.992 | 34.84 | 2.03 | +0.02 |
| Se16 | 1 | 0.647 0.281 0.987 | 6 | 7.035 | -1.035 | 36.62 | 2.06 | +0.03 |
| Se17 | 1 | 0.442 0.856 0.162 | 6 | 7.004 | -1.004 | 32.72 | 1.98 | +0.02 |
| Se18 | 1 | 0.896 0.785 0.020 | 6 | 7.027 | -1.027 | 34.95 | 2.03 | 0.00 |
| Se19 | 1 | 0.688 0.356 0.160 | 6 | 6.992 | -0.992 | 32.39 | 1.98 | +0.02 |
| Se20 | 1 | 0.878 0.687 0.404 | 6 | 6.372 | -0.372 | 27.99 | 1.88 | +0.02 |
| Se21 | 1 | 0.061 0.103 0.102 | 6 | 7.048 | -1.048 | 31.75 | 1.96 | +0.03 |
| Se22 | 1 | 0.270 0.531 0.053 | 6 | 7.063 | -1.063 | 35.28 | 2.03 | +0.02 |
| Se23 | 1 | 0.759 0.423 0.329 | 6 | 6.961 | -0.961 | 33.19 | 1.99 | +0.05 |
| Se24 | 1 | 0.323 0.615 0.239 | 6 | 6.904 | -0.904 | 35.33 | 2.04 | +0.07 |
| F1 | 1 | 0.749 0.497 0.928 | 7 | 7.858 | -0.858 | 21.67 | 1.73 | 0.00 |
| F2 | 1 | 0.454 0.933 0.442 | 7 | 7.867 | -0.867 | 20.43 | 1.70 | 0.00 |

For an error bar the charges were found again in r²SCAN+U with lighter settings: 500 eV, a 3×1×1 mesh, a grid of 50×180×320 points and no rVV10.

```
* Integrated atomic properties
# Integrable properties 1 to 4
# Id   cp   ncp   Name  Z   mult     Volume            Pop             Lap          electrons
  1    1    1      F    9   --   1.45855921E+02  9.80510229E+00  5.11690833E-01  7.85568383E+00
  2    2    2      F    9   --   1.36979955E+02  9.86872605E+00  8.53272748E-01  7.86336848E+00
  3    3    3      Si   14  --   6.02393348E+01  1.16034787E+01  6.27781032E-01  1.94333059E+00
  4    4    4      Si   14  --   6.19792663E+01  1.19528177E+01 -1.16282402E-01  1.96766770E+00
  5    5    5      Si   14  --   6.02491766E+01  1.19839467E+01  3.88316503E-02  1.94341907E+00
  6    6    6      Si   14  --   4.75390535E+01  1.14144725E+01 -5.74791654E-02  1.55087760E+00
  7    7    7      Si   14  --   5.94853405E+01  1.16931962E+01 -7.18534518E-01  1.92226986E+00
  8    8    8      Si   14  --   6.32005639E+01  1.20036105E+01 -1.43781109E+00  1.96244082E+00
  9    9    9      Si   14  --   6.11590292E+01  1.19294771E+01 -3.15535143E-01  1.95574770E+00
  10   10   10     Si   14  --   4.68021354E+01  1.14165447E+01 -1.15434593E-01  1.53899586E+00
  11   11   11     Fe   26  --   7.79263744E+01  2.37217925E+01 -1.67558285E-01  1.49267309E+01
  12   12   12     Fe   26  --   8.32120629E+01  2.38715323E+01  1.53044168E-01  1.49532880E+01
  13   13   13     Fe   26  --   7.98446352E+01  2.42186991E+01  2.73623965E-01  1.49155453E+01
  14   14   14     Fe   26  --   8.14398191E+01  2.39273403E+01  1.51241338E-01  1.49273485E+01
  15   15   15     Fe   26  --   8.21774455E+01  2.43685032E+01 -5.77406644E-01  1.49365393E+01
  16   16   16     Fe   26  --   8.15568824E+01  2.37940785E+01 -2.72338967E-02  1.49258813E+01
  17   17   17     Se   34  --   2.06770736E+02  3.34426968E+01 -8.19520364E-02  6.51806746E+00
  18   18   18     Se   34  --   2.15016917E+02  3.34027674E+01 -9.66173689E-02  6.94851382E+00
  19   19   19     Se   34  --   2.56475913E+02  3.39151712E+01  1.08062848E-02  7.03900138E+00
  20   20   20     Se   34  --   2.08615353E+02  3.39015471E+01  3.91029342E-03  7.02432928E+00
  21   21   21     Se   34  --   2.19832614E+02  3.34080037E+01  3.84209001E-01  6.98448368E+00
  22   22   22     Se   34  --   3.08267602E+02  3.56597750E+01 -5.75829328E-01  7.04703584E+00
  23   23   23     Se   34  --   1.95558275E+02  3.41722928E+01  1.34879856E-01  6.98936845E+00
  24   24   24     Se   34  --   1.98044462E+02  3.36141261E+01  1.24582980E+00  6.32572563E+00
  25   25   25     Se   34  --   2.19426272E+02  3.45013933E+01  1.88431836E-02  7.04442371E+00
  26   26   26     Se   34  --   2.43245047E+02  3.42981973E+01 -9.98142956E-02  7.09962828E+00
  27   27   27     Se   34  --   2.13394455E+02  3.46212773E+01 -4.39996115E-01  6.96277933E+00
  28   28   28     Se   34  --   1.90293915E+02  3.82445457E+01 -1.36285779E+00  6.98359573E+00
  29   29   29     Se   34  --   1.93019298E+02  3.35494621E+01 -2.35548513E-01  6.50336456E+00
  30   30   30     Se   34  --   2.63228881E+02  3.54386176E+01  2.33292797E-01  6.98125020E+00
  31   31   31     Se   34  --   2.35440539E+02  3.35113528E+01 -9.21458912E-01  7.01409654E+00
  32   32   32     Se   34  --   2.47376304E+02  3.35978027E+01 -3.85523469E-01  7.04395547E+00
  33   33   33     Se   34  --   2.20316648E+02  4.81206715E+01  4.39243408E-01  6.98649411E+00
  34   34   34     Se   34  --   2.36721190E+02  3.37291631E+01  5.09021874E-01  7.04570779E+00
  35   35   35     Se   34  --   2.18704000E+02  3.39514985E+01  8.96594063E-01  6.99671603E+00
  36   36   36     Se   34  --   1.88873128E+02  3.33223767E+01  2.76400418E-02  6.36187295E+00
  37   37   37     Se   34  --   2.14581310E+02  3.37804998E+01 -1.77531448E-01  7.06694122E+00
  38   38   38     Se   34  --   2.39033561E+02  3.35726111E+01 -2.24843940E-01  7.08297646E+00
  39   39   39     Se   34  --   2.24290917E+02  4.06650237E+01  1.41580778E+00  6.96069440E+00
  40   40   40     Se   34  --   2.38482181E+02  3.34584188E+01  2.05684845E-01  6.89985001E+00
------------------------------------------------------------------------------------------------
  Sum                            6.62465651E+03  1.09745261E+03  9.84673454E-12  2.86000007E+02
```

critic2 took 12.4 s, reading the grids included, with 16 threads (AMD EPYC).

The error bar is the size of the change in each element's mean. It covers the settings, but neither the functional nor the choice of how to divide space.

| Element | First run (e) | Lighter settings (e) | ± |
| --- | --- | --- | --- |
| Fe | +1.063 | +1.069 | 0.006 |
| Si | +2.143 | +2.152 | 0.009 |
| Se | -0.908 | -0.913 | 0.005 |
| F | -0.862 | -0.860 | 0.003 |

Hirshfeld's rule divides space otherwise. It shares the density at each point among the atoms in proportion to their free, neutral densities, and usually gives smaller charges. Here it was applied to the smooth valence density of the first run.

```
* Integrated atomic properties
# Integrable properties 1 to 4
# Id   cp   ncp   Name  Z   mult     Volume            Pop             Lap          electrons
  1    1    1      F    9   --   9.48269722E+01  9.15803538E+00 -2.19193896E+00  7.15234081E+00
  2    2    2      F    9   --   8.79123847E+01  9.14025100E+00 -2.24237805E+00  7.15929129E+00
  3    3    3      Si   14  --   1.31964208E+02  1.35892094E+01  1.82033867E+00  3.79508222E+00
  4    4    4      Si   14  --   1.37751203E+02  1.36474315E+01  1.80889948E+00  3.82043879E+00
  5    5    5      Si   14  --   1.30068194E+02  1.36676798E+01  1.81076184E+00  3.79496379E+00
  6    6    6      Si   14  --   1.58160152E+02  1.35927977E+01  3.41150508E+00  3.71473674E+00
  7    7    7      Si   14  --   1.35360425E+02  1.40390558E+01  1.81690193E+00  3.80153463E+00
  8    8    8      Si   14  --   1.49914894E+02  1.44514591E+01  1.80719548E+00  3.81724253E+00
  9    9    9      Si   14  --   1.30839726E+02  1.40856892E+01  1.77889417E+00  3.79431753E+00
  10   10   10     Si   14  --   1.55959156E+02  1.36855859E+01  3.42739091E+00  3.70741328E+00
  11   11   11     Fe   26  --   1.26749233E+02  2.55254261E+01  7.93870279E-01  1.58629886E+01
  12   12   12     Fe   26  --   1.28449195E+02  2.55510171E+01  7.98186750E-01  1.58553853E+01
  13   13   13     Fe   26  --   1.26818402E+02  2.60725266E+01  8.37170349E-01  1.58429621E+01
  14   14   14     Fe   26  --   1.34834452E+02  2.48133006E+01  8.01055343E-01  1.58479994E+01
  15   15   15     Fe   26  --   1.29625108E+02  2.53811048E+01  8.04975645E-01  1.58306595E+01
  16   16   16     Fe   26  --   1.29872651E+02  2.60166295E+01  8.07627599E-01  1.58470723E+01
  17   17   17     Se   34  --   1.88831570E+02  3.28628768E+01 -5.12665233E-01  6.02805921E+00
  18   18   18     Se   34  --   1.84237696E+02  3.45898731E+01 -7.36798950E-01  6.12393888E+00
  19   19   19     Se   34  --   2.15798247E+02  3.35587721E+01 -9.34807197E-01  6.06287056E+00
  20   20   20     Se   34  --   1.72498953E+02  3.42145408E+01 -7.59936783E-01  6.13024627E+00
  21   21   21     Se   34  --   1.84540240E+02  3.48171484E+01 -7.91279949E-01  6.14737276E+00
  22   22   22     Se   34  --   2.49807148E+02  3.25992846E+01 -8.93748951E-01  6.12027334E+00
  23   23   23     Se   34  --   1.55969128E+02  3.27447079E+01 -8.02262020E-01  6.14203991E+00
  24   24   24     Se   34  --   1.81490131E+02  3.30339159E+01 -2.73348696E-01  6.03278274E+00
  25   25   25     Se   34  --   1.80072991E+02  3.29074071E+01 -9.47724728E-01  6.07460800E+00
  26   26   26     Se   34  --   1.96481216E+02  3.27952472E+01 -9.18799985E-01  6.07021463E+00
  27   27   27     Se   34  --   1.79522043E+02  3.40468124E+01 -7.20329222E-01  6.11209751E+00
  28   28   28     Se   34  --   1.53164371E+02  3.33012505E+01 -8.21529990E-01  6.13377569E+00
  29   29   29     Se   34  --   1.76111054E+02  3.33787115E+01 -4.96508063E-01  6.02345150E+00
  30   30   30     Se   34  --   2.23220508E+02  3.27040364E+01 -7.77787864E-01  6.12940321E+00
  31   31   31     Se   34  --   1.97864715E+02  3.27639740E+01 -8.50728941E-01  6.05078058E+00
  32   32   32     Se   34  --   2.04768340E+02  3.44670510E+01 -7.65702050E-01  6.14534714E+00
  33   33   33     Se   34  --   1.82556391E+02  3.28952328E+01 -7.68139269E-01  6.14939975E+00
  34   34   34     Se   34  --   1.94399027E+02  3.30271702E+01 -8.90755051E-01  6.11336368E+00
  35   35   35     Se   34  --   1.81626098E+02  3.28610351E+01 -7.79793907E-01  6.13316808E+00
  36   36   36     Se   34  --   1.72351310E+02  3.30941599E+01 -2.75551553E-01  6.04985851E+00
  37   37   37     Se   34  --   1.74689392E+02  3.30765350E+01 -1.02032742E+00  6.06599327E+00
  38   38   38     Se   34  --   1.98336242E+02  3.30255525E+01 -9.19963771E-01  6.04870712E+00
  39   39   39     Se   34  --   1.88136104E+02  3.27419697E+01 -7.51647321E-01  6.12804120E+00
  40   40   40     Se   34  --   1.99077243E+02  3.32998537E+01 -6.80319616E-01  6.13977724E+00
------------------------------------------------------------------------------------------------
  Sum                            6.62465651E+03  1.08122432E+03 -3.70277919E-10  2.86000000E+02
```

critic2 took 19.8 s, reading the grids included, with 16 threads (AMD EPYC).

| Element | Valence | Mean N | Hirshfeld charge (e) | Bader charge (e) |
| --- | --- | --- | --- | --- |
| Fe | 16 | 15.848 | +0.152 | +1.063 |
| Si | 4 | 3.781 | +0.219 | +2.143 |
| Se | 6 | 6.098 | -0.098 | -0.908 |
| F | 7 | 7.156 | -0.156 | -0.862 |

The nominal charges are oxidation states that were assumed with the composition, and not calculated, so they need not be this structure's. Against them the mean Bader charges are Fe +1.06 for +3 (35%), Si +2.14 for +4 (54%), Se -0.91 for -2 (45%) and F -0.86 for -1 (86%).

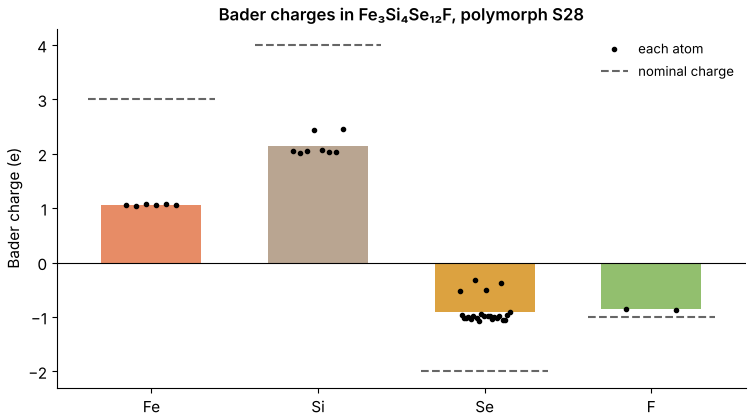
The Bader charge of each atom (dots) and each element's mean (bars), with the assumed nominal charges (dashed).

Neighbours are pairs with no third atom in the sphere that they span, and within 1.2 times either atom's nearest distance, with each distance scaled by the two covalent radii. A contact with under a fifth of the density of the densest one between the same elements is left out, as is one whose line dips twice. Along each pair's straight line the density of all electrons was interpolated, and its least value found. That lies close to the bond critical point of an unbent bond. It is low where closed shells touch, and higher where electrons are shared. Its place divides the distance into two radii.

| Pair | Distance (Å) | In the cell | Least density (e/Å³) | First radius (Å) | Second radius (Å) |
| --- | --- | --- | --- | --- | --- |
| Si8–F1 | 1.590 | 1 | 1.054 | 0.67 | 0.92 |
| Si4–F2 | 1.592 | 1 | 1.043 | 0.67 | 0.92 |
| Se13–Se20 | 2.367 | 1 | 0.654 | 1.21 | 1.16 |
| Se1–Se8 | 2.387 | 1 | 0.629 | 1.22 | 1.17 |
| Si5–Se24 | 2.217 | 1 | 0.692 | 0.80 | 1.42 |
| Si8–Se16 | 2.223 | 1 | 0.704 | 0.82 | 1.40 |
| Si4–Se4 | 2.224 | 1 | 0.704 | 0.82 | 1.40 |
| Si2–Se11 | 2.238 | 1 | 0.679 | 0.83 | 1.41 |
| Si3–Se7 | 2.243 | 1 | 0.669 | 0.81 | 1.44 |
| Si7–Se14 | 2.246 | 1 | 0.672 | 0.83 | 1.41 |
| Si1–Se5 | 2.247 | 1 | 0.670 | 0.83 | 1.42 |
| Si3–Se2 | 2.251 | 1 | 0.667 | 0.83 | 1.42 |
| Si6–Se23 | 2.253 | 1 | 0.663 | 0.83 | 1.42 |
| Si7–Se19 | 2.253 | 1 | 0.667 | 0.83 | 1.42 |
| Si5–Se17 | 2.256 | 1 | 0.661 | 0.83 | 1.42 |
| Si1–Se12 | 2.265 | 1 | 0.647 | 0.82 | 1.45 |
| Si6–Se13 | 2.303 | 1 | 0.623 | 0.83 | 1.47 |
| Si2–Se18 | 2.306 | 2 | 0.610 | 0.85 | 1.45 |
| Si4–Se10 | 2.307 | 1 | 0.618 | 0.83 | 1.48 |
| Si6–Se6 | 2.307 | 1 | 0.607 | 0.85 | 1.45 |
| Si4–Se10 | 2.308 | 1 | 0.616 | 0.83 | 1.48 |
| Si6–Se6 | 2.313 | 1 | 0.604 | 0.86 | 1.46 |
| Si8–Se22 | 2.314 | 1 | 0.609 | 0.83 | 1.48 |
| Si8–Se22 | 2.315 | 1 | 0.609 | 0.83 | 1.48 |
| Si2–Se1 | 2.320 | 1 | 0.606 | 0.86 | 1.46 |
| Si1–Se3 | 2.334 | 2 | 0.584 | 0.86 | 1.47 |
| Si3–Se9 | 2.342 | 2 | 0.576 | 0.87 | 1.48 |
| Si5–Se15 | 2.350 | 1 | 0.571 | 0.87 | 1.48 |
| Si5–Se15 | 2.351 | 1 | 0.568 | 0.87 | 1.48 |
| Si7–Se21 | 2.351 | 1 | 0.567 | 0.87 | 1.48 |
| Si7–Se21 | 2.352 | 1 | 0.567 | 0.87 | 1.48 |
| Fe5–Se24 | 2.424 | 1 | 0.454 | 1.07 | 1.36 |
| Fe2–Se7 | 2.454 | 1 | 0.401 | 1.08 | 1.37 |
| Fe5–Se20 | 2.521 | 1 | 0.407 | 1.13 | 1.39 |
| Fe3–Se12 | 2.539 | 1 | 0.365 | 1.12 | 1.42 |
| Fe3–Se12 | 2.540 | 1 | 0.351 | 1.12 | 1.42 |
| Fe2–Se8 | 2.561 | 1 | 0.365 | 1.13 | 1.43 |
| Fe2–Se11 | 2.564 | 1 | 0.360 | 1.13 | 1.44 |
| Fe2–Se8 | 2.567 | 1 | 0.364 | 1.13 | 1.44 |
| Fe1–Se2 | 2.568 | 1 | 0.354 | 1.13 | 1.44 |
| Fe1–Se2 | 2.569 | 1 | 0.353 | 1.13 | 1.44 |
| Fe5–Se20 | 2.570 | 1 | 0.361 | 1.13 | 1.44 |
| Fe2–Se11 | 2.571 | 1 | 0.352 | 1.13 | 1.44 |
| Fe4–Se17 | 2.571 | 1 | 0.355 | 1.13 | 1.44 |
| Fe6–Se19 | 2.571 | 1 | 0.352 | 1.13 | 1.44 |
| Fe4–Se17 | 2.574 | 1 | 0.350 | 1.13 | 1.44 |
| Fe4–Se14 | 2.575 | 1 | 0.348 | 1.13 | 1.44 |
| Fe4–Se14 | 2.576 | 1 | 0.350 | 1.13 | 1.44 |
| Fe6–Se19 | 2.576 | 1 | 0.349 | 1.13 | 1.44 |
| Fe5–Se23 | 2.578 | 1 | 0.355 | 1.13 | 1.44 |
| Fe3–Se4 | 2.580 | 1 | 0.351 | 1.14 | 1.44 |
| Fe3–Se4 | 2.582 | 1 | 0.338 | 1.14 | 1.45 |
| Fe5–Se23 | 2.586 | 1 | 0.356 | 1.14 | 1.45 |
| Fe1–Se5 | 2.589 | 1 | 0.339 | 1.14 | 1.45 |
| Fe1–Se5 | 2.592 | 1 | 0.337 | 1.14 | 1.45 |
| Fe6–Se16 | 2.606 | 1 | 0.330 | 1.15 | 1.46 |
| Fe6–Se16 | 2.609 | 1 | 0.328 | 1.15 | 1.46 |
| Fe3–Se7 | 2.631 | 1 | 0.289 | 1.16 | 1.47 |
| Fe4–Se15 | 2.704 | 1 | 0.257 | 1.16 | 1.54 |
| Fe1–Se9 | 2.754 | 1 | 0.235 | 1.18 | 1.57 |
| Fe1–Se3 | 2.793 | 1 | 0.220 | 1.20 | 1.59 |
| Fe6–Se22 | 2.796 | 1 | 0.219 | 1.20 | 1.59 |
| Fe6–Se21 | 2.914 | 1 | 0.170 | 1.25 | 1.66 |
| Fe3–Se10 | 2.928 | 1 | 0.172 | 1.26 | 1.67 |
| Fe4–Se21 | 3.074 | 1 | 0.124 | 1.35 | 1.72 |

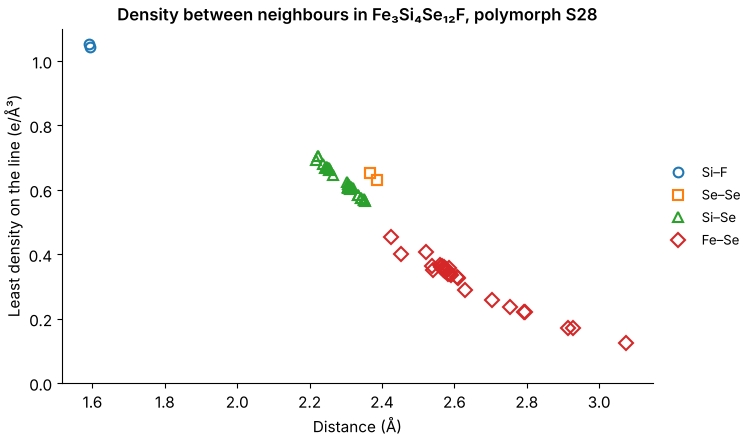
The least electron density on the straight line between each pair of neighbours, against their distance.

This is the density in e/Å³ along the densest contact of each pair of elements, against the share of the way from the first atom to the second.

| Share | Si–F, 1.59 Å | Se–Se, 2.37 Å | Si–Se, 2.22 Å | Fe–Se, 2.42 Å |
| --- | --- | --- | --- | --- |
| 0.15 | 37.1 | 27.8 | 13.1 | 18.5 |
| 0.20 | 15.7 | 7.31 | 3.66 | 8.36 |
| 0.25 | 6.32 | 2.46 | 1.3 | 3.35 |
| 0.30 | 2.69 | 1.31 | 0.787 | 1.41 |
| 0.35 | 1.43 | 0.947 | 0.707 | 0.721 |
| 0.40 | 1.08 | 0.779 | 0.711 | 0.496 |
| 0.45 | 1.09 | 0.687 | 0.735 | 0.454 |
| 0.50 | 1.29 | 0.654 | 0.781 | 0.499 |
| 0.55 | 1.65 | 0.676 | 0.856 | 0.601 |
| 0.60 | 2.2 | 0.756 | 0.969 | 0.758 |
| 0.65 | 3.02 | 0.913 | 1.16 | 0.981 |
| 0.70 | 4.27 | 1.27 | 1.63 | 1.35 |
| 0.75 | 6.06 | 2.43 | 3.29 | 2.34 |
| 0.80 | 8.43 | 7.3 | 10 | 6.52 |
| 0.85 | 11.6 | 27.8 | 35.3 | 25.2 |

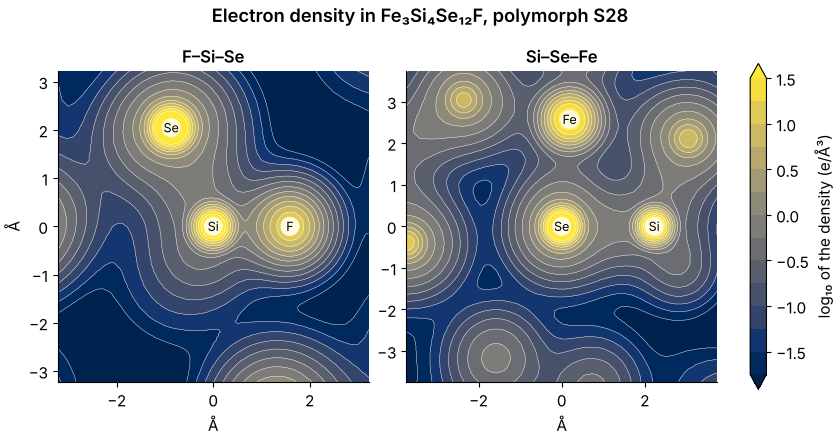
The density of all electrons in planes through F–Si–Se and Si–Se–Fe, with contours a quarter of a decade apart. Atoms within 0.35 Å of a plane are labelled.

The electron localisation function, ELF, is near 1 where electrons pair, 0.5 in a uniform gas, and near 0 between closed shells. It was found from the smooth valence orbitals, as the mean of the two spins', on a grid of 24×80×140 points, so it is only qualitative near a nucleus, and means nothing inside the cores. These are its values along the same lines.

| Share | Si–F | Se–Se | Si–Se | Fe–Se |
| --- | --- | --- | --- | --- |
| 0.25 | 0.24 | 0.68 | 0.78 | 0.42 |
| 0.30 | 0.41 | 0.74 | 0.87 | 0.23 |
| 0.35 | 0.57 | 0.77 | 0.90 | 0.14 |
| 0.40 | 0.68 | 0.78 | 0.90 | 0.15 |
| 0.45 | 0.74 | 0.77 | 0.90 | 0.34 |
| 0.50 | 0.78 | 0.75 | 0.88 | 0.59 |
| 0.55 | 0.81 | 0.74 | 0.86 | 0.78 |
| 0.60 | 0.82 | 0.74 | 0.83 | 0.87 |
| 0.65 | 0.81 | 0.72 | 0.79 | 0.89 |
| 0.70 | 0.79 | 0.69 | 0.73 | 0.88 |
| 0.75 | 0.73 | 0.63 | 0.65 | 0.84 |

| Pair | Mean ELF where the density is least |
| --- | --- |
| Si–F | 0.71 |
| Se–Se | 0.74 |
| Si–Se | 0.89 |
| Fe–Se | 0.29 |

Only the outer shell of Si counts in this ELF, which raises it beside that element even where a bond is ionic. A high value there doesn't show covalent bonding.

Its maxima above 0.6 that lie over 0.45 Å from every nucleus mark bonding pairs, lone pairs, or the closed outer shell of an anion or a cation. One this close to a heavy atom can lie inside its core. In a void with almost no density the function is unreliable. Those over 0.5 Å beyond the nearest atom's covalent radius aren't listed. This is the highest beside each site.

| Nearest site | ELF | Fractional position | Distance (Å) | Next nearest | Its distance (Å) |
| --- | --- | --- | --- | --- | --- |
| Se8 | 0.95 | 0.542 0.062 0.843 | 0.81 | Se1 | 2.63 |
| Se20 | 0.95 | 0.917 0.750 0.429 | 0.91 | Se13 | 2.64 |
| Se13 | 0.94 | 0.875 0.600 0.507 | 0.82 | Se20 | 2.67 |
| Se6 | 0.94 | 0.125 0.250 0.443 | 0.91 | Si6 | 2.73 |
| Se18 | 0.94 | 0.917 0.838 0.050 | 0.87 | Si2 | 2.64 |
| Se3 | 0.94 | 0.125 0.238 0.821 | 0.87 | Si1 | 2.80 |
| Se22 | 0.94 | 0.292 0.600 0.064 | 0.88 | Si8 | 2.81 |
| Se10 | 0.94 | 0.042 0.125 0.529 | 0.82 | Si4 | 2.72 |
| Se23 | 0.94 | 0.750 0.362 0.307 | 0.85 | Si6 | 2.68 |
| Se15 | 0.93 | 0.958 0.875 0.350 | 0.86 | F2 | 2.62 |
| Se11 | 0.93 | 0.333 0.662 0.864 | 0.83 | Si2 | 2.68 |
| Se9 | 0.93 | 0.292 0.588 0.593 | 0.85 | Si3 | 2.73 |
| Se14 | 0.93 | 0.583 0.175 0.286 | 0.86 | Si7 | 2.69 |
| Se1 | 0.93 | 0.708 0.038 0.964 | 0.85 | Se8 | 2.72 |
| Se2 | 0.93 | 0.750 0.550 0.807 | 0.89 | Si3 | 2.82 |
| Se19 | 0.93 | 0.708 0.400 0.193 | 0.85 | Si7 | 2.79 |
| Se17 | 0.93 | 0.417 0.812 0.129 | 0.85 | Si5 | 2.77 |
| Se16 | 0.93 | 0.625 0.250 0.950 | 0.85 | Si8 | 2.67 |
| Se21 | 0.93 | 0.042 0.038 0.100 | 0.83 | Fe4 | 2.69 |
| Se5 | 0.93 | 0.625 0.250 0.607 | 0.83 | Si1 | 2.65 |
| Se4 | 0.93 | 0.375 0.762 0.543 | 0.82 | Si4 | 2.68 |
| Se24 | 0.93 | 0.333 0.588 0.200 | 0.88 | Si5 | 2.67 |
| Se12 | 0.92 | 0.500 0.000 0.736 | 0.79 | Se8 | 2.35 |
| Si8 | 0.91 | 0.542 0.488 0.014 | 0.92 | Se22 | 1.40 |
| Si4 | 0.91 | 0.708 0.000 0.521 | 0.94 | Se10 | 1.39 |
| Se7 | 0.91 | 0.917 0.825 0.686 | 0.87 | Fe3 | 1.79 |
| Si6 | 0.90 | 0.917 0.375 0.443 | 0.96 | Se6 | 1.35 |
| Si2 | 0.90 | 0.458 0.900 0.957 | 1.01 | Se1 | 1.31 |
| Si3 | 0.90 | 0.833 0.688 0.700 | 0.89 | Se7 | 1.36 |
| Si1 | 0.90 | 0.542 0.125 0.707 | 0.97 | Se12 | 1.31 |
| Si7 | 0.90 | 0.625 0.250 0.164 | 0.89 | Se19 | 1.36 |
| Si5 | 0.89 | 0.417 0.812 0.214 | 0.92 | Se17 | 1.34 |
| F1 | 0.86 | 0.792 0.538 0.929 | 0.53 | Si8 | 1.88 |
| F2 | 0.86 | 0.417 0.962 0.429 | 0.54 | Si4 | 1.90 |
| Fe4 | 0.68 | 0.917 0.988 0.200 | 0.46 | Se17 | 2.28 |
| Fe3 | 0.68 | 0.875 0.938 0.621 | 0.47 | Se4 | 2.34 |
| Fe1 | 0.68 | 0.292 0.425 0.693 | 0.47 | Se2 | 2.39 |
| Fe5 | 0.68 | 0.417 0.575 0.329 | 0.45 | Se24 | 2.13 |
| Fe2 | 0.68 | 0.958 0.888 0.843 | 0.49 | Se8 | 2.22 |

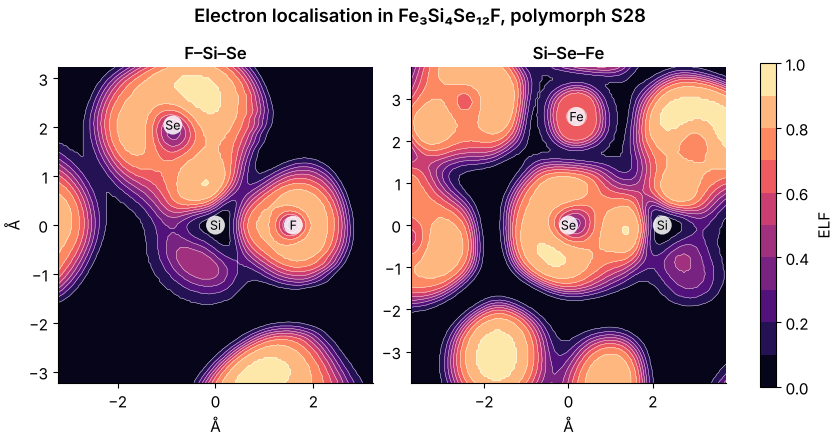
The electron localisation function of the valence electrons in planes through F–Si–Se and Si–Se–Fe. Atoms within 0.35 Å of a plane are labelled, and values inside their cores mean nothing. Any specks or ragged edges where the density is low are numerical noise.

VASP averages an electron's electrostatic energy in the smooth density over a small sphere round each nucleus. Between atoms of one element, a lower energy tends to bind the core electrons more tightly. It isn't a core level, which also feels exchange and correlation, and the true shape of the atom's own shells inside its sphere. So calculated core levels can split by more or less. These are VASP's values in eV, with the atoms in order of atomic number.

```
 average (electrostatic) potential at core
       1-121.2414       2-121.2076       3 -90.6914       4 -90.4169       5 -90.5568
       6 -91.0048       7 -90.5755       8 -90.4044       9 -90.8114      10 -91.1564
      11 -93.1652      12 -93.3506      13 -93.4280      14 -93.3325      15 -93.8416
      16 -93.5200      17 -60.0949      18 -59.1599      19 -59.9459      20 -59.4280
      21 -59.2436      22 -59.5908      23 -59.3103      24 -59.9923      25 -59.8975
      26 -60.0148      27 -59.2461      28 -59.5122      29 -59.9696      30 -59.3532
      31 -59.9904      32 -59.4690      33 -59.2102      34 -59.6085      35 -59.4165
      36 -59.8268      37 -60.1939      38 -60.2320      39 -59.2465      40 -59.2479
```

| Site | Energy at the core (eV) | Below the element's mean (eV) | Madelung potential of the Bader charges (V) | Of the nominal charges (V) |
| --- | --- | --- | --- | --- |
| Fe1 | -93.165 | -0.27 | -7.31 | -15.06 |
| Fe2 | -93.351 | -0.09 | -7.82 | -26.88 |
| Fe3 | -93.428 | -0.01 | -7.95 | -21.28 |
| Fe4 | -93.332 | -0.11 | -7.01 | -13.42 |
| Fe5 | -93.842 | +0.40 | -7.79 | -28.65 |
| Fe6 | -93.520 | +0.08 | -6.64 | -14.81 |
| Si1 | -90.691 | -0.01 | -15.13 | -27.44 |
| Si2 | -90.417 | -0.29 | -15.47 | -33.95 |
| Si3 | -90.557 | -0.15 | -15.49 | -27.75 |
| Si4 | -91.005 | +0.30 | -19.93 | -33.37 |
| Si5 | -90.576 | -0.13 | -15.10 | -27.88 |
| Si6 | -90.404 | -0.30 | -15.59 | -37.04 |
| Si7 | -90.811 | +0.11 | -14.10 | -21.33 |
| Si8 | -91.156 | +0.45 | -20.26 | -28.96 |
| Se1 | -60.095 | +0.46 | +4.34 | +6.77 |
| Se2 | -59.160 | -0.47 | +9.72 | +26.13 |
| Se3 | -59.946 | +0.31 | +10.90 | +22.93 |
| Se4 | -59.428 | -0.21 | +11.14 | +18.43 |
| Se5 | -59.244 | -0.39 | +10.21 | +24.81 |
| Se6 | -59.591 | -0.04 | +9.40 | +15.70 |
| Se7 | -59.310 | -0.32 | +10.42 | +22.90 |
| Se8 | -59.992 | +0.36 | +2.02 | +5.90 |
| Se9 | -59.898 | +0.26 | +11.04 | +21.38 |
| Se10 | -60.015 | +0.38 | +12.54 | +22.75 |
| Se11 | -59.246 | -0.39 | +10.05 | +22.52 |
| Se12 | -59.512 | -0.12 | +10.92 | +22.81 |
| Se13 | -59.970 | +0.34 | +4.73 | +4.71 |
| Se14 | -59.353 | -0.28 | +10.77 | +28.31 |
| Se15 | -59.990 | +0.36 | +11.40 | +24.09 |
| Se16 | -59.469 | -0.16 | +10.74 | +21.81 |
| Se17 | -59.210 | -0.42 | +10.00 | +25.34 |
| Se18 | -59.608 | -0.02 | +9.58 | +18.76 |
| Se19 | -59.416 | -0.22 | +10.28 | +26.53 |
| Se20 | -59.827 | +0.19 | +3.80 | +6.81 |
| Se21 | -60.194 | +0.56 | +12.46 | +28.26 |
| Se22 | -60.232 | +0.60 | +11.85 | +24.50 |
| Se23 | -59.246 | -0.39 | +9.94 | +19.44 |
| Se24 | -59.248 | -0.39 | +8.46 | +18.62 |
| F1 | -121.241 | +0.02 | +12.06 | +19.66 |
| F2 | -121.208 | -0.02 | +12.33 | +14.15 |

The Madelung potentials are Ewald sums over point charges at the other nuclei. A higher one binds electrons more tightly, but it leaves out the atom's own charge and the shapes of its neighbours, so it need not follow small shifts. Their energy, E = ½ Σ qV, is -7.15 eV per atom with the Bader charges and -28.82 with the nominal ones.

## Vibrations at the zone centre, in DFT: polymorph S28 of Fe3Si4Se12F

### The relaxed cell

A calculation with spin can converge on a state that isn't the lowest. With a U, here 4.16 eV on Fe, several fillings of a partly filled shell can each be self-consistent too. So a single point in r²SCAN+rVV10+U came before the relaxation, on a coarse k-mesh and with scf.lower_state_search set to standard. At that setting our DFT code can try other magnetic orders of the same cell and keep a lower one. It doesn't always try any, and no setting proves that a state is the lowest.

That run ended at an energy of -165090.6197 eV, with a net moment of 7.70 μB in its cell. It left the order that it started from, going from parallel moments on 6 Fe to opposed moments (4 Fe up, 2 Fe down). The relaxed cell has a net moment of 7.87 μB, with opposed moments (4 Fe up, 2 Fe down). The table has each atom that was given a starting moment or ended either run with at least 0.3 μB. These moments needn't add up to the cell's.

| Atom | Start (μB) | After the single point (μB) | Relaxed (μB) |
|---|---:|---:|---:|
| Fe1 | 3.38 | 3.55 | 3.60 |
| Fe2 | 3.38 | 3.51 | 3.57 |
| Fe3 | 3.38 | -3.54 | -3.59 |
| Fe4 | 3.38 | -3.55 | -3.59 |
| Fe5 | 3.38 | 3.48 | 3.58 |
| Fe6 | 3.38 | 3.57 | 3.61 |

Frequencies are curvatures of the energy at its minimum, and a low one moves a lot with a small error in the structure. So the cell and the atoms were relaxed again with the settings that give the forces: r²SCAN+rVV10 with a Hubbard U of 4.16 eV on Fe in our DFT code, with projector-augmented waves up to 500 eV and a mesh of 10×3×2 k-points through Γ. All the runs here are without spin–orbit coupling. Our DFT code's steps follow, between which the energy can also shift slightly as the basis follows the cell. The aim was forces under 0.004 eV/Å and stresses under 0.01 GPa.

| Step | Energy above the lowest (meV/atom) | Largest force component (eV/Å) | Pressure (GPa) |
| --- | --- | --- | --- |
| 1 | 9.084 | 0.6870 | 1.079 |
| 2 | 3.946 | 0.4200 | -0.320 |
| 3 | 3.452 | 0.4125 | -0.142 |
| 4 | 1.386 | 0.3007 | 0.013 |
| 5 | 0.152 | 0.1077 | 0.000 |
| 6 | 0.031 | 0.0367 | 0.014 |
| 7 | 0.008 | 0.0142 | 0.013 |
| 8 | 0.001 | 0.0085 | 0.002 |
| 9 | 0.000 | 0.0018 | 0.000 |

The volume went from 24.542 to 25.094 Å³ per atom. The total energy at rest is -4127.2730 eV per atom, which compares only with runs of the same build and settings and the same U. The space group is P1 and the point group 1. The primitive cell that it returned, averaged over that symmetry, has these vectors, as rows in Å. They fix the Cartesian axes x, y and z of every tensor below:

```
 3.5598   0.0002   0.0147
-1.7141  12.8496   0.0005
-0.0556  -3.2308  21.9416
```

| Atom | Fractional coordinates in the primitive cell | Moment (μB) |
| --- | --- | --- |
| F1 | 0.74667 0.49775 0.92874 | 0.00 |
| F2 | 0.46188 0.93312 0.44013 | 0.00 |
| Si1 | 0.60102 0.19891 0.72179 | 0.00 |
| Si2 | 0.40852 0.82338 0.96053 | 0.01 |
| Si3 | 0.80726 0.61728 0.68993 | 0.00 |
| Si4 | 0.47554 0.96208 0.51233 | 0.00 |
| Si5 | 0.39162 0.78405 0.24944 | 0.00 |
| Si6 | 0.72476 0.41358 0.43068 | 0.01 |
| Si7 | 0.58889 0.18073 0.16460 | 0.00 |
| Si8 | 0.72742 0.45945 0.99359 | 0.00 |
| Fe1 | 0.20258 0.40629 0.70363 | 3.60 |
| Fe2 | 0.92050 0.84481 0.83060 | 3.57 |
| Fe3 | 0.96173 0.92683 0.63313 | -3.59 |
| Fe4 | -0.00951 0.98379 0.21248 | -3.59 |
| Fe5 | 0.29538 0.56666 0.34203 | 3.58 |
| Fe6 | 0.15931 0.32159 0.07570 | 3.61 |
| Se1 | 0.49644 0.00272 0.95106 | 0.04 |
| Se2 | 0.75966 0.52334 0.76759 | 0.00 |
| Se3 | 0.12841 0.25730 0.78625 | 0.01 |
| Se4 | 0.40913 0.82360 0.56168 | -0.02 |
| Se5 | 0.64312 0.28530 0.64092 | 0.01 |
| Se6 | 0.18203 0.32521 0.46636 | 0.00 |
| Se7 | 0.90177 0.79185 0.71650 | -0.04 |
| Se8 | 0.49682 1.00089 0.84482 | 0.00 |
| Se9 | 0.28022 0.55975 0.62478 | 0.02 |
| Se10 | 0.02857 0.07279 0.54157 | -0.02 |
| Se11 | 0.36130 0.72449 0.86909 | 0.02 |
| Se12 | 0.50888 0.02143 0.70664 | -0.01 |
| Se13 | 0.79825 0.58601 0.48271 | 0.02 |
| Se14 | 0.55900 0.12408 0.25535 | -0.01 |
| Se15 | 0.92906 0.86298 0.30882 | -0.01 |
| Se16 | 0.64338 0.28527 0.98735 | 0.02 |
| Se17 | 0.42581 0.85249 0.16137 | 0.00 |
| Se18 | 0.89344 0.79332 0.02180 | 0.00 |
| Se19 | 0.67388 0.35496 0.16271 | 0.01 |
| Se20 | 0.85185 0.69018 0.40492 | -0.01 |
| Se21 | 0.05295 0.10476 0.10382 | 0.00 |
| Se22 | 0.26314 0.53477 0.05102 | 0.02 |
| Se23 | 0.72931 0.41725 0.33024 | 0.03 |
| Se24 | 0.31899 0.60984 0.23397 | 0.06 |

The spins are collinear and not all parallel, with 7.9 μB in the cell: opposed moments (4 Fe up, 2 Fe down); started from the lowest order of the magnetic calculations and ended in another.

The U is the same as in the magnetic calculations, where it is calculated by linear response. A U belongs to its program's projectors, so this one is our DFT code's alone.

The tensors are averaged over the crystal's symmetry without its spins, which this order may break slightly.

On the 10×3×2 k-mesh, r²SCAN+rVV10+U gives this structure no gap. The levels are filled as a metal's, with a Gaussian smearing of 0.05 eV, and the frequencies can depend on both that width and the mesh. The response to an electric field wasn't calculated, as that is done here only for gaps above 0.3 eV.

### Displaced cells and force constants

Each atom that symmetry doesn't relate to an earlier one was moved by 0.015 Å, in as many directions as its site's symmetry needs, and in both senses unless symmetry turns one into the other. That takes 240 cells, where there would be 240 without symmetry. Our DFT code returned these energies in eV (at zero smearing) and forces along x, y and z in eV/Å, with the shifts in Å:

```
at rest; energy -165090.919349
F1 -0.00065 0.00027 0.00056
F2 0.00041 0.00019 0.00091
Si1 -0.00010 -0.00027 -0.00101
Si2 -0.00003 -0.00034 -0.00106
Si3 -0.00036 0.00062 0.00029
Si4 -0.00025 -0.00139 -0.00087
Si5 0.00036 0.00021 0.00009
Si6 0.00009 0.00014 -0.00103
Si7 -0.00038 0.00050 0.00005
Si8 0.00003 -0.00180 -0.00131
Fe1 -0.00010 -0.00040 -0.00016
Fe2 -0.00064 -0.00047 -0.00008
Fe3 0.00043 -0.00056 -0.00017
Fe4 -0.00034 0.00014 0.00012
Fe5 0.00048 -0.00019 -0.00098
Fe6 -0.00011 -0.00033 -0.00023
Se1 -0.00011 0.00101 -0.00049
Se2 0.00023 0.00017 0.00017
Se3 -0.00014 0.00003 0.00048
Se4 0.00009 0.00096 0.00009
Se5 0.00005 0.00020 0.00053
Se6 0.00039 -0.00045 -0.00013
Se7 0.00062 -0.00033 -0.00014
Se8 0.00067 -0.00094 0.00031
Se9 -0.00021 -0.00028 -0.00016
Se10 -0.00008 0.00096 0.00006
Se11 -0.00003 0.00025 0.00036
Se12 0.00016 0.00073 0.00030
Se13 -0.00018 0.00090 -0.00019
Se14 -0.00063 -0.00019 0.00012
Se15 0.00005 0.00030 0.00036
Se16 0.00001 0.00122 0.00060
Se17 0.00068 -0.00074 0.00005
Se18 0.00010 0.00004 0.00043
Se19 0.00016 -0.00035 -0.00004
Se20 -0.00053 -0.00024 0.00039
Se21 -0.00010 -0.00001 0.00003
Se22 0.00027 0.00056 0.00032
Se23 0.00017 0.00000 0.00111
Se24 -0.00046 -0.00011 0.00031

F1 moved by 0.01500 0.00000 0.00006; energy -165090.919162
F1 -0.02436 -0.00075 0.00223
F2 0.00041 0.00019 0.00091
Si1 -0.00013 -0.00027 -0.00100
Si2 0.00000 -0.00034 -0.00107
Si3 -0.00037 0.00061 0.00029
Si4 -0.00025 -0.00139 -0.00087
Si5 0.00035 0.00020 0.00010
Si6 0.00009 0.00014 -0.00103
Si7 -0.00036 0.00049 0.00006
Si8 0.01613 -0.00087 -0.00316
Fe1 -0.00010 -0.00040 -0.00016
Fe2 -0.00073 -0.00048 -0.00008
Fe3 0.00042 -0.00056 -0.00017
Fe4 -0.00035 0.00013 0.00012
Fe5 0.00047 -0.00019 -0.00097
Fe6 0.00103 -0.00030 -0.00022
Se1 -0.00014 0.00101 -0.00049
Se2 0.00027 0.00017 0.00017
Se3 -0.00011 0.00003 0.00047
Se4 0.00009 0.00095 0.00009
Se5 0.00005 0.00020 0.00053
Se6 0.00039 -0.00045 -0.00014
Se7 0.00059 -0.00032 -0.00013
Se8 0.00065 -0.00093 0.00031
Se9 -0.00022 -0.00028 -0.00016
Se10 -0.00008 0.00096 0.00006
Se11 0.00045 0.00024 0.00037
Se12 0.00017 0.00072 0.00030
Se13 -0.00018 0.00090 -0.00019
Se14 -0.00070 -0.00019 0.00011
Se15 0.00003 0.00030 0.00036
Se16 -0.00509 0.00126 0.00053
Se17 0.00067 -0.00074 0.00005
Se18 0.00006 0.00004 0.00043
Se19 -0.00009 -0.00034 -0.00006
Se20 -0.00053 -0.00024 0.00039
Se21 -0.00043 -0.00001 0.00002
Se22 0.01222 0.00060 0.00055
Se23 0.00016 0.00000 0.00111
Se24 -0.00049 -0.00010 0.00032

F1 moved by -0.01500 0.00000 -0.00006; energy -165090.919181
F1 0.02304 -0.00060 0.00215
F2 0.00041 0.00019 0.00091
Si1 -0.00006 -0.00027 -0.00100
Si2 -0.00005 -0.00034 -0.00107
Si3 -0.00034 0.00061 0.00029
Si4 -0.00025 -0.00139 -0.00087
Si5 0.00037 0.00021 0.00009
Si6 0.00008 0.00014 -0.00103
Si7 -0.00041 0.00051 0.00005
Si8 -0.01606 -0.00104 -0.00297
Fe1 -0.00010 -0.00040 -0.00016
Fe2 -0.00056 -0.00047 -0.00006
Fe3 0.00043 -0.00056 -0.00017
Fe4 -0.00033 0.00014 0.00013
Fe5 0.00049 -0.00019 -0.00098
Fe6 -0.00125 -0.00032 -0.00023
Se1 -0.00008 0.00101 -0.00049
Se2 0.00019 0.00017 0.00017
Se3 -0.00018 0.00003 0.00047
Se4 0.00010 0.00096 0.00009
Se5 0.00004 0.00020 0.00053
Se6 0.00038 -0.00045 -0.00013
Se7 0.00064 -0.00033 -0.00015
Se8 0.00069 -0.00093 0.00031
Se9 -0.00019 -0.00028 -0.00016
Se10 -0.00008 0.00096 0.00006
Se11 -0.00051 0.00028 0.00035
Se12 0.00015 0.00072 0.00030
Se13 -0.00018 0.00091 -0.00019
Se14 -0.00055 -0.00019 0.00012
Se15 0.00007 0.00030 0.00035
Se16 0.00512 0.00125 0.00057
Se17 0.00068 -0.00074 0.00005
Se18 0.00013 0.00004 0.00043
Se19 0.00040 -0.00035 -0.00003
Se20 -0.00053 -0.00024 0.00038
Se21 0.00023 -0.00001 0.00003
Se22 -0.01169 0.00061 0.00044
Se23 0.00018 0.00000 0.00111
Se24 -0.00043 -0.00011 0.00030

F1 moved by -0.00198 0.01487 0.00000; energy -165090.918416
F1 0.00192 -0.12335 0.17949
F2 0.00041 0.00019 0.00087
Si1 -0.00011 -0.00029 -0.00084
Si2 -0.00003 -0.00333 -0.00084
Si3 -0.00033 -0.00054 0.00019
Si4 -0.00025 -0.00135 -0.00085
Si5 0.00035 0.00002 0.00016
Si6 0.00008 0.00020 -0.00076
Si7 -0.00039 0.00095 0.00164
Si8 -0.00155 0.11421 -0.16815
Fe1 -0.00011 0.00000 0.00005
Fe2 -0.00062 -0.00212 0.00096
Fe3 0.00040 -0.00061 -0.00011
Fe4 -0.00033 -0.00067 0.00050
Fe5 0.00048 0.00007 -0.00091
Fe6 -0.00023 0.00370 0.00341
Se1 -0.00010 0.00190 -0.00099
Se2 0.00024 0.00063 0.00058
Se3 -0.00016 0.00016 0.00025
Se4 0.00013 0.00092 0.00008
Se5 0.00005 0.00016 0.00054
Se6 0.00038 -0.00049 -0.00022
Se7 0.00059 0.00024 -0.00044
Se8 0.00065 0.00017 0.00059
Se9 -0.00020 -0.00001 -0.00050
Se10 -0.00007 0.00096 0.00006
Se11 -0.00011 0.00204 -0.00027
Se12 0.00018 0.00064 0.00022
Se13 -0.00018 0.00078 -0.00025
Se14 -0.00061 0.00003 -0.00051
Se15 0.00006 0.00042 0.00036
Se16 0.00069 0.01282 -0.01732
Se17 0.00067 -0.00055 -0.00012
Se18 0.00011 0.00142 0.00020
Se19 0.00022 -0.00109 -0.00097
Se20 -0.00052 -0.00029 0.00025
Se21 -0.00005 0.00058 -0.00150
Se22 -0.00135 -0.00847 0.00380
Se23 0.00016 -0.00008 0.00101
Se24 -0.00044 0.00000 0.00030

F1 moved by 0.00198 -0.01487 0.00000; energy -165090.918437
F1 -0.00269 0.12403 -0.18465
F2 0.00040 0.00017 0.00095
Si1 -0.00009 -0.00026 -0.00116
Si2 -0.00002 0.00260 -0.00125
Si3 -0.00038 0.00174 0.00038
Si4 -0.00025 -0.00141 -0.00090
Si5 0.00037 0.00045 0.00001
Si6 0.00009 0.00006 -0.00135
Si7 -0.00038 0.00026 -0.00164
Si8 0.00115 -0.11772 0.17166
Fe1 -0.00009 -0.00081 -0.00036
Fe2 -0.00066 0.00114 -0.00109
Fe3 0.00045 -0.00050 -0.00024
Fe4 -0.00035 0.00100 -0.00027
Fe5 0.00048 -0.00049 -0.00105
Fe6 0.00001 -0.00442 -0.00386
Se1 -0.00013 0.00016 -0.00003
Se2 0.00022 -0.00029 -0.00023
Se3 -0.00013 -0.00011 0.00070
Se4 0.00006 0.00099 0.00011
Se5 0.00005 0.00024 0.00053
Se6 0.00039 -0.00040 -0.00004
Se7 0.00065 -0.00088 0.00015
Se8 0.00068 -0.00202 0.00006
Se9 -0.00022 -0.00054 0.00018
Se10 -0.00009 0.00096 0.00007
Se11 0.00005 -0.00151 0.00096
Se12 0.00014 0.00081 0.00037
Se13 -0.00017 0.00105 -0.00011
Se14 -0.00064 -0.00048 0.00080
Se15 0.00005 0.00014 0.00036
Se16 -0.00071 -0.01077 0.01889
Se17 0.00069 -0.00096 0.00024
Se18 0.00008 -0.00130 0.00065
Se19 0.00010 0.00029 0.00092
Se20 -0.00055 -0.00018 0.00054
Se21 -0.00015 -0.00067 0.00160
Se22 0.00187 0.00978 -0.00341
Se23 0.00018 0.00009 0.00123
Se24 -0.00048 -0.00024 0.00029

F1 moved by -0.00004 -0.00219 0.01484; energy -165090.915852
F1 0.00133 0.21061 -0.44929
F2 0.00039 0.00022 0.00112
Si1 -0.00006 -0.00092 -0.00316
Si2 -0.00003 0.00158 0.00180
Si3 -0.00039 0.00373 0.00058
Si4 -0.00025 -0.00163 -0.00106
Si5 0.00043 0.00109 0.00000
Si6 0.00009 0.00012 -0.00139
Si7 -0.00037 0.00193 -0.00088
Si8 -0.00190 -0.19541 0.42904
Fe1 -0.00008 -0.00063 -0.00101
Fe2 -0.00064 0.00099 -0.00133
Fe3 0.00050 -0.00067 -0.00056
Fe4 -0.00034 0.00096 -0.00017
Fe5 0.00049 -0.00023 -0.00116
Fe6 -0.00011 0.00310 -0.00190
Se1 -0.00012 0.00028 -0.00072
Se2 0.00020 -0.00101 -0.00050
Se3 -0.00011 -0.00066 0.00119
Se4 0.00001 0.00118 0.00014
Se5 0.00004 -0.00026 0.00130
Se6 0.00039 -0.00043 0.00000
Se7 0.00070 -0.00151 0.00008
Se8 0.00069 -0.00191 0.00039
Se9 -0.00022 -0.00106 0.00072
Se10 -0.00011 0.00099 0.00007
Se11 -0.00002 -0.00064 -0.00005
Se12 0.00010 0.00172 0.00087
Se13 -0.00015 0.00097 -0.00002
Se14 -0.00059 -0.00116 0.00090
Se15 0.00004 -0.00002 0.00057
Se16 0.00001 -0.00609 0.00317
Se17 0.00066 -0.00109 0.00039
Se18 0.00009 -0.00053 -0.00029
Se19 0.00015 -0.00175 -0.00001
Se20 -0.00063 -0.00008 0.00070
Se21 -0.00010 -0.00093 0.00095
Se22 0.00023 -0.01019 0.01776
Se23 0.00024 -0.00004 0.00125
Se24 -0.00056 -0.00064 0.00051

F1 moved by 0.00004 0.00219 -0.01484; energy -165090.915995
F1 -0.00245 -0.19032 0.41515
F2 0.00042 0.00015 0.00070
Si1 -0.00014 0.00037 0.00119
Si2 -0.00002 -0.00226 -0.00391
Si3 -0.00032 -0.00253 -0.00002
Si4 -0.00025 -0.00113 -0.00069
Si5 0.00030 -0.00062 0.00017
Si6 0.00008 0.00013 -0.00074
Si7 -0.00039 -0.00065 0.00089
Si8 0.00178 0.17195 -0.39678
Fe1 -0.00013 -0.00018 0.00070
Fe2 -0.00064 -0.00195 0.00120
Fe3 0.00035 -0.00044 0.00021
Fe4 -0.00034 -0.00062 0.00040
Fe5 0.00047 -0.00020 -0.00082
Fe6 -0.00010 -0.00366 0.00148
Se1 -0.00010 0.00178 -0.00029
Se2 0.00025 0.00135 0.00086
Se3 -0.00018 0.00073 -0.00025
Se4 0.00018 0.00072 0.00005
Se5 0.00005 0.00068 -0.00025
Se6 0.00038 -0.00046 -0.00025
Se7 0.00054 0.00086 -0.00037
Se8 0.00064 0.00005 0.00026
Se9 -0.00020 0.00051 -0.00105
Se10 -0.00006 0.00093 0.00006
Se11 -0.00004 0.00111 0.00077
Se12 0.00022 -0.00028 -0.00028
Se13 -0.00020 0.00087 -0.00033
Se14 -0.00066 0.00069 -0.00061
Se15 0.00006 0.00059 0.00016
Se16 0.00002 0.00862 -0.00213
Se17 0.00069 -0.00041 -0.00027
Se18 0.00010 0.00059 0.00114
Se19 0.00016 0.00088 -0.00005
Se20 -0.00044 -0.00038 0.00010
Se21 -0.00010 0.00083 -0.00087
Se22 0.00031 0.01125 -0.01663
Se23 0.00010 0.00005 0.00101
Se24 -0.00036 0.00039 0.00008

F2 moved by 0.01500 0.00000 0.00006; energy -165090.919156
F1 -0.00065 0.00027 0.00054
F2 -0.02611 0.00016 0.00226
Si1 -0.00025 -0.00025 -0.00094
Si2 -0.00003 -0.00031 -0.00104
Si3 -0.00031 0.00053 0.00029
Si4 0.01523 -0.00148 -0.00220
Si5 -0.00009 0.00021 0.00009
Si6 0.00007 0.00015 -0.00103
Si7 -0.00038 0.00049 0.00006
Si8 0.00003 -0.00181 -0.00129
Fe1 -0.00024 -0.00040 -0.00016
Fe2 -0.00070 -0.00045 -0.00001
Fe3 0.00123 -0.00036 -0.00013
Fe4 -0.00030 0.00013 0.00013
Fe5 0.00033 -0.00018 -0.00097
Fe6 -0.00011 -0.00033 -0.00022
Se1 -0.00012 0.00099 -0.00049
Se2 0.00015 0.00020 0.00016
Se3 -0.00015 0.00003 0.00047
Se4 -0.00433 0.00094 -0.00011
Se5 0.00079 0.00015 0.00050
Se6 0.00040 -0.00045 -0.00013
Se7 0.00032 -0.00046 -0.00001
Se8 0.00065 -0.00095 0.00030
Se9 -0.00016 -0.00027 -0.00016
Se10 0.01169 0.00113 0.00012
Se11 -0.00001 0.00025 0.00034
Se12 0.00052 0.00069 0.00023
Se13 -0.00010 0.00089 -0.00020
Se14 -0.00060 -0.00019 0.00012
Se15 0.00169 0.00029 0.00033
Se16 0.00001 0.00123 0.00060
Se17 0.00077 -0.00074 0.00005
Se18 0.00011 0.00004 0.00042
Se19 0.00016 -0.00035 -0.00004
Se20 0.00057 -0.00024 0.00039
Se21 -0.00009 -0.00001 0.00002
Se22 0.00027 0.00056 0.00032
Se23 0.00015 0.00000 0.00111
Se24 -0.00039 -0.00011 0.00030

F2 moved by -0.01500 0.00000 -0.00006; energy -165090.919145
F1 -0.00065 0.00026 0.00057
F2 0.02692 0.00035 0.00320
Si1 0.00005 -0.00029 -0.00108
Si2 -0.00002 -0.00036 -0.00108
Si3 -0.00041 0.00070 0.00029
Si4 -0.01572 -0.00166 -0.00325
Si5 0.00082 0.00023 0.00011
Si6 0.00011 0.00011 -0.00104
Si7 -0.00039 0.00050 0.00005
Si8 0.00003 -0.00179 -0.00132
Fe1 0.00003 -0.00040 -0.00015
Fe2 -0.00059 -0.00050 -0.00014
Fe3 -0.00039 -0.00072 -0.00022
Fe4 -0.00037 0.00014 0.00013
Fe5 0.00064 -0.00020 -0.00098
Fe6 -0.00011 -0.00032 -0.00023
Se1 -0.00011 0.00103 -0.00050
Se2 0.00031 0.00013 0.00017
Se3 -0.00014 0.00002 0.00049
Se4 0.00453 0.00096 0.00019
Se5 -0.00069 0.00024 0.00056
Se6 0.00037 -0.00045 -0.00014
Se7 0.00091 -0.00020 -0.00029
Se8 0.00068 -0.00092 0.00032
Se9 -0.00026 -0.00029 -0.00016
Se10 -0.01185 0.00106 0.00027
Se11 -0.00005 0.00025 0.00038
Se12 -0.00020 0.00075 0.00037
Se13 -0.00025 0.00092 -0.00019
Se14 -0.00066 -0.00019 0.00012
Se15 -0.00158 0.00028 0.00033
Se16 0.00002 0.00122 0.00060
Se17 0.00058 -0.00074 0.00004
Se18 0.00009 0.00004 0.00044
Se19 0.00015 -0.00035 -0.00004
Se20 -0.00164 -0.00027 0.00038
Se21 -0.00011 -0.00001 0.00003
Se22 0.00027 0.00056 0.00032
Se23 0.00019 0.00000 0.00112
Se24 -0.00053 -0.00012 0.00031

F2 moved by -0.00198 0.01487 0.00000; energy -165090.919070
F1 -0.00065 0.00028 0.00059
F2 0.00397 -0.03834 -0.04040
Si1 -0.00016 0.00015 -0.00196
Si2 -0.00003 -0.00026 -0.00097
Si3 -0.00034 -0.00007 0.00015
Si4 -0.00224 0.03792 0.03633
Si5 0.00043 0.00025 0.00008
Si6 0.00011 -0.00066 -0.00031
Si7 -0.00039 0.00025 0.00017
Si8 0.00003 -0.00181 -0.00136
Fe1 -0.00007 -0.00128 -0.00063
Fe2 -0.00065 -0.00037 0.00025
Fe3 -0.00027 0.00541 -0.00179
Fe4 -0.00035 0.00040 0.00023
Fe5 0.00046 -0.00056 -0.00153
Fe6 -0.00011 -0.00036 -0.00022
Se1 -0.00011 0.00091 -0.00032
Se2 0.00024 0.00056 0.00030
Se3 -0.00019 -0.00021 0.00074
Se4 0.00123 -0.00212 -0.01408
Se5 -0.00006 0.00119 0.00149
Se6 0.00040 -0.00008 -0.00040
Se7 0.00063 0.00003 -0.00111
Se8 0.00066 -0.00070 -0.00021
Se9 -0.00020 0.00002 -0.00021
Se10 -0.00172 -0.00552 0.01884
Se11 -0.00004 0.00023 0.00027
Se12 0.00021 -0.00034 0.00163
Se13 -0.00026 0.00067 0.00077
Se14 -0.00063 -0.00017 0.00016
Se15 -0.00016 0.00065 0.00061
Se16 0.00002 0.00123 0.00062
Se17 0.00067 -0.00085 0.00019
Se18 0.00009 0.00000 0.00040
Se19 0.00016 -0.00027 -0.00010
Se20 -0.00057 0.00272 0.00024
Se21 -0.00010 0.00006 -0.00007
Se22 0.00027 0.00058 0.00031
Se23 0.00018 0.00078 0.00088
Se24 -0.00049 -0.00030 0.00040

F2 moved by 0.00198 -0.01487 0.00000; energy -165090.919040
F1 -0.00065 0.00026 0.00052
F2 -0.00321 0.03992 0.04527
Si1 -0.00003 -0.00072 -0.00005
Si2 -0.00002 -0.00041 -0.00116
Si3 -0.00038 0.00132 0.00044
Si4 0.00187 -0.04167 -0.04135
Si5 0.00029 0.00018 0.00012
Si6 0.00006 0.00093 -0.00176
Si7 -0.00038 0.00074 -0.00007
Si8 0.00003 -0.00179 -0.00126
Fe1 -0.00013 0.00048 0.00032
Fe2 -0.00064 -0.00057 -0.00040
Fe3 0.00112 -0.00654 0.00147
Fe4 -0.00033 -0.00013 0.00002
Fe5 0.00051 0.00019 -0.00042
Fe6 -0.00011 -0.00030 -0.00023
Se1 -0.00012 0.00111 -0.00067
Se2 0.00021 -0.00023 0.00003
Se3 -0.00010 0.00027 0.00021
Se4 -0.00107 0.00397 0.01443
Se5 0.00015 -0.00081 -0.00045
Se6 0.00037 -0.00082 0.00013
Se7 0.00061 -0.00069 0.00081
Se8 0.00067 -0.00117 0.00083
Se9 -0.00022 -0.00058 -0.00012
Se10 0.00148 0.00739 -0.01863
Se11 -0.00002 0.00027 0.00045
Se12 0.00010 0.00180 -0.00103
Se13 -0.00009 0.00115 -0.00116
Se14 -0.00062 -0.00021 0.00008
Se15 0.00027 -0.00006 0.00013
Se16 0.00001 0.00122 0.00057
Se17 0.00068 -0.00063 -0.00009
Se18 0.00010 0.00008 0.00047
Se19 0.00016 -0.00042 0.00002
Se20 -0.00049 -0.00330 0.00051
Se21 -0.00010 -0.00008 0.00013
Se22 0.00027 0.00055 0.00032
Se23 0.00015 -0.00078 0.00134
Se24 -0.00043 0.00008 0.00021

F2 moved by -0.00004 -0.00219 0.01484; energy -165090.915843
F1 -0.00065 0.00023 0.00076
F2 0.00203 -0.03936 -0.48894
Si1 -0.00011 -0.00075 -0.00107
Si2 -0.00002 0.00016 -0.00155
Si3 -0.00028 0.00013 -0.00086
Si4 -0.00171 0.03934 0.46150
Si5 0.00030 -0.00638 -0.00450
Si6 0.00011 0.00135 -0.00142
Si7 -0.00036 0.00180 -0.00084
Si8 0.00003 -0.00191 -0.00157
Fe1 -0.00009 -0.00122 -0.00093
Fe2 -0.00065 -0.00056 -0.00038
Fe3 0.00107 -0.00186 -0.00330
Fe4 -0.00032 0.00138 -0.00112
Fe5 0.00045 -0.00037 -0.00152
Fe6 -0.00011 -0.00008 -0.00052
Se1 -0.00012 0.00057 0.00010
Se2 0.00025 0.00026 0.00066
Se3 -0.00017 0.00021 0.00069
Se4 -0.00034 -0.00248 0.01590
Se5 0.00000 0.00188 0.00184
Se6 0.00041 -0.00073 0.00023
Se7 0.00046 -0.00068 0.00196
Se8 0.00066 -0.00055 -0.00063
Se9 -0.00022 -0.00052 0.00042
Se10 -0.00022 0.00391 0.01204
Se11 -0.00003 0.00040 0.00084
Se12 0.00004 0.00115 0.00093
Se13 -0.00034 0.00081 0.00111
Se14 -0.00059 -0.00046 0.00060
Se15 0.00000 0.00343 0.00169
Se16 0.00001 0.00124 0.00068
Se17 0.00061 -0.00104 0.00272
Se18 0.00009 -0.00028 0.00059
Se19 0.00015 -0.00092 0.00029
Se20 -0.00027 -0.00229 -0.00077
Se21 -0.00009 -0.00056 0.00053
Se22 0.00027 0.00056 0.00041
Se23 0.00002 0.00040 0.00105
Se24 -0.00032 0.00378 0.00240

F2 moved by 0.00004 0.00219 -0.01484; energy -165090.915979
F1 -0.00065 0.00031 0.00035
F2 -0.00108 0.03446 0.44981
Si1 -0.00009 0.00016 -0.00094
Si2 -0.00003 -0.00082 -0.00056
Si3 -0.00044 0.00102 0.00146
Si4 0.00108 -0.03692 -0.42267
Si5 0.00042 0.00686 0.00474
Si6 0.00007 -0.00110 -0.00067
Si7 -0.00041 -0.00079 0.00093
Si8 0.00003 -0.00170 -0.00105
Fe1 -0.00012 0.00041 0.00063
Fe2 -0.00064 -0.00037 0.00026
Fe3 -0.00022 0.00076 0.00297
Fe4 -0.00036 -0.00112 0.00138
Fe5 0.00051 -0.00004 -0.00047
Fe6 -0.00011 -0.00057 0.00006
Se1 -0.00010 0.00144 -0.00108
Se2 0.00021 0.00010 -0.00034
Se3 -0.00012 -0.00015 0.00026
Se4 0.00053 0.00421 -0.01536
Se5 0.00009 -0.00149 -0.00079
Se6 0.00036 -0.00016 -0.00050
Se7 0.00078 0.00006 -0.00227
Se8 0.00067 -0.00132 0.00123
Se9 -0.00019 -0.00003 -0.00075
Se10 0.00005 -0.00175 -0.01189
Se11 -0.00003 0.00009 -0.00013
Se12 0.00028 0.00032 -0.00033
Se13 -0.00001 0.00101 -0.00145
Se14 -0.00067 0.00007 -0.00035
Se15 0.00010 -0.00287 -0.00097
Se16 0.00001 0.00121 0.00052
Se17 0.00075 -0.00043 -0.00266
Se18 0.00010 0.00036 0.00027
Se19 0.00016 0.00022 -0.00037
Se20 -0.00080 0.00190 0.00155
Se21 -0.00011 0.00054 -0.00047
Se22 0.00027 0.00057 0.00022
Se23 0.00031 -0.00038 0.00119
Se24 -0.00060 -0.00404 -0.00178

Si1 moved by 0.01500 0.00000 0.00006; energy -165090.918389
F1 -0.00068 0.00025 0.00058
F2 0.00026 0.00010 0.00089
Si1 -0.12831 -0.00273 -0.00563
Si2 -0.00003 -0.00042 -0.00113
Si3 -0.00071 0.00090 0.00021
Si4 -0.00036 -0.00131 -0.00114
Si5 0.00036 0.00024 0.00010
Si6 0.00002 0.00006 -0.00101
Si7 -0.00038 0.00049 0.00004
Si8 0.00005 -0.00177 -0.00134
Fe1 0.00123 -0.00040 -0.00006
Fe2 -0.00055 -0.00055 -0.00029
Fe3 -0.00096 -0.00180 0.00073
Fe4 -0.00034 0.00014 0.00012
Fe5 0.00050 -0.00021 -0.00099
Fe6 -0.00009 -0.00032 -0.00024
Se1 -0.00028 0.00110 -0.00048
Se2 -0.00021 -0.00001 0.00022
Se3 0.10362 0.00104 0.00404
Se4 -0.00108 0.00121 0.00056
Se5 0.01236 -0.00024 0.00096
Se6 0.00053 -0.00043 -0.00014
Se7 0.00142 0.00028 -0.00077
Se8 0.00102 -0.00088 0.00027
Se9 0.00088 -0.00037 -0.00014
Se10 -0.00044 0.00133 -0.00010
Se11 -0.00002 0.00026 0.00044
Se12 0.01270 0.00258 0.00068
Se13 -0.00015 0.00097 -0.00013
Se14 -0.00063 -0.00020 0.00013
Se15 0.00005 0.00029 0.00036
Se16 -0.00004 0.00121 0.00061
Se17 0.00068 -0.00075 0.00005
Se18 0.00010 0.00005 0.00046
Se19 0.00016 -0.00035 -0.00004
Se20 -0.00059 -0.00023 0.00040
Se21 -0.00010 -0.00001 0.00004
Se22 0.00026 0.00056 0.00032
Se23 0.00021 0.00003 0.00110
Se24 -0.00046 -0.00012 0.00030

Si1 moved by -0.01500 0.00000 -0.00006; energy -165090.918388
F1 -0.00061 0.00029 0.00052
F2 0.00057 0.00028 0.00093
Si1 0.12801 -0.00031 -0.00308
Si2 -0.00002 -0.00024 -0.00098
Si3 0.00006 0.00030 0.00035
Si4 -0.00013 -0.00148 -0.00058
Si5 0.00036 0.00017 0.00009
Si6 0.00015 0.00022 -0.00105
Si7 -0.00039 0.00051 0.00006
Si8 0.00001 -0.00184 -0.00128
Fe1 -0.00144 -0.00023 -0.00033
Fe2 -0.00075 -0.00038 0.00016
Fe3 0.00170 0.00081 -0.00115
Fe4 -0.00034 0.00013 0.00012
Fe5 0.00047 -0.00017 -0.00097
Fe6 -0.00012 -0.00033 -0.00021
Se1 0.00006 0.00091 -0.00049
Se2 0.00067 0.00031 0.00013
Se3 -0.10399 0.00110 0.00257
Se4 0.00143 0.00066 -0.00041
Se5 -0.01226 -0.00008 0.00103
Se6 0.00025 -0.00047 -0.00013
Se7 -0.00026 -0.00098 0.00055
Se8 0.00029 -0.00099 0.00030
Se9 -0.00128 -0.00019 -0.00018
Se10 0.00033 0.00057 0.00024
Se11 -0.00004 0.00024 0.00027
Se12 -0.01231 -0.00011 0.00013
Se13 -0.00020 0.00083 -0.00025
Se14 -0.00063 -0.00019 0.00011
Se15 0.00005 0.00030 0.00035
Se16 0.00007 0.00124 0.00059
Se17 0.00068 -0.00073 0.00005
Se18 0.00009 0.00002 0.00040
Se19 0.00015 -0.00035 -0.00004
Se20 -0.00047 -0.00026 0.00037
Se21 -0.00010 -0.00001 0.00002
Se22 0.00028 0.00057 0.00032
Se23 0.00012 -0.00002 0.00113
Se24 -0.00045 -0.00009 0.00032

Si1 moved by -0.00198 0.01487 0.00000; energy -165090.917482
F1 -0.00064 0.00028 -0.00017
F2 0.00044 0.00069 0.00060
Si1 0.01605 -0.25419 -0.00022
Si2 -0.00001 0.00151 0.00069
Si3 -0.00016 0.00672 0.00194
Si4 -0.00019 -0.00303 0.00200
Si5 0.00035 0.00032 0.00016
Si6 0.00009 0.00240 -0.00154
Si7 -0.00038 0.00010 -0.00006
Si8 0.00002 -0.00155 -0.00021
Fe1 -0.00034 0.02310 0.00374
Fe2 -0.00070 -0.00050 -0.00187
Fe3 -0.00011 0.00864 0.01236
Fe4 -0.00034 0.00011 0.00011
Fe5 0.00051 0.00028 -0.00069
Fe6 -0.00011 -0.00051 0.00033
Se1 -0.00016 -0.00172 0.00467
Se2 0.00020 -0.00226 0.00107
Se3 -0.01449 0.03304 0.04650
Se4 0.00083 0.00134 -0.00334
Se5 -0.00132 0.05642 -0.06914
Se6 0.00039 -0.00166 -0.00028
Se7 0.00032 -0.00416 -0.00038
Se8 0.00072 0.00464 -0.01231
Se9 -0.00048 -0.00332 -0.00035
Se10 -0.00005 0.00026 -0.00363
Se11 -0.00007 -0.00038 -0.00013
Se12 0.00006 0.13401 0.01774
Se13 -0.00017 0.00071 -0.00041
Se14 -0.00064 -0.00018 0.00021
Se15 0.00006 0.00019 0.00045
Se16 0.00002 0.00116 0.00002
Se17 0.00068 -0.00074 0.00003
Se18 0.00011 -0.00072 0.00012
Se19 0.00016 -0.00006 -0.00022
Se20 -0.00053 -0.00044 0.00021
Se21 -0.00011 0.00021 -0.00003
Se22 0.00027 0.00042 0.00015
Se23 0.00014 -0.00091 0.00159
Se24 -0.00043 -0.00027 0.00030

Si1 moved by 0.00198 -0.01487 0.00000; energy -165090.917341
F1 -0.00065 0.00030 0.00114
F2 0.00036 -0.00020 0.00136
Si1 -0.01547 0.26219 0.00439
Si2 -0.00004 -0.00172 -0.00260
Si3 -0.00057 -0.00437 -0.00176
Si4 -0.00031 -0.00030 -0.00368
Si5 0.00037 0.00006 0.00000
Si6 0.00009 -0.00191 -0.00059
Si7 -0.00039 0.00089 0.00015
Si8 0.00003 -0.00214 -0.00222
Fe1 0.00011 -0.02358 -0.00382
Fe2 -0.00058 0.00010 0.00187
Fe3 0.00100 -0.01026 -0.01319
Fe4 -0.00034 0.00017 0.00012
Fe5 0.00046 -0.00058 -0.00123
Fe6 -0.00011 -0.00015 -0.00076
Se1 -0.00007 0.00344 -0.00563
Se2 0.00025 0.00201 -0.00049
Se3 0.01366 -0.03373 -0.04608
Se4 -0.00070 0.00095 0.00345
Se5 0.00153 -0.05387 0.06634
Se6 0.00038 0.00067 0.00004
Se7 0.00095 0.00306 -0.00008
Se8 0.00062 -0.00686 0.01302
Se9 0.00005 0.00245 0.00014
Se10 -0.00012 0.00179 0.00372
Se11 0.00000 0.00069 0.00076
Se12 -0.00003 -0.14228 -0.01883
Se13 -0.00019 0.00097 0.00003
Se14 -0.00062 -0.00020 0.00004
Se15 0.00005 0.00040 0.00027
Se16 0.00001 0.00131 0.00114
Se17 0.00067 -0.00074 0.00010
Se18 0.00008 0.00068 0.00069
Se19 0.00016 -0.00063 0.00014
Se20 -0.00053 -0.00004 0.00048
Se21 -0.00009 -0.00023 0.00007
Se22 0.00026 0.00072 0.00046
Se23 0.00019 0.00085 0.00072
Se24 -0.00048 0.00007 0.00035

Si1 moved by -0.00004 -0.00219 0.01484; energy -165090.917261
F1 -0.00064 0.00044 -0.00153
F2 0.00047 -0.00079 0.00080
Si1 0.00023 0.03071 -0.26922
Si2 -0.00003 0.00059 -0.00145
Si3 -0.00019 0.00064 -0.00683
Si4 -0.00024 0.00257 -0.00248
Si5 0.00035 -0.00027 0.00013
Si6 0.00009 -0.00017 -0.00073
Si7 -0.00039 0.00021 0.00047
Si8 0.00002 -0.00235 0.00155
Fe1 0.00029 0.00137 -0.02438
Fe2 -0.00067 -0.00007 0.00018
Fe3 0.00016 0.00119 -0.00485
Fe4 -0.00034 -0.00007 0.00025
Fe5 0.00046 -0.00008 -0.00100
Fe6 -0.00011 -0.00069 0.00092
Se1 -0.00009 0.00079 0.00285
Se2 0.00020 -0.00192 0.00483
Se3 -0.00044 0.03399 0.13679
Se4 0.00028 0.00064 0.00403
Se5 -0.00059 -0.06989 0.13278
Se6 0.00040 -0.00030 0.00002
Se7 0.00050 -0.00116 0.00170
Se8 0.00060 -0.00441 -0.00145
Se9 -0.00012 0.00178 0.00217
Se10 0.00009 -0.00020 0.00290
Se11 -0.00002 0.00156 0.00046
Se12 0.00016 0.00306 0.02030
Se13 -0.00022 0.00042 -0.00016
Se14 -0.00063 0.00006 -0.00012
Se15 0.00006 0.00046 0.00024
Se16 0.00001 0.00152 -0.00047
Se17 0.00068 -0.00059 -0.00006
Se18 0.00009 0.00011 0.00043
Se19 0.00016 -0.00015 -0.00043
Se20 -0.00045 -0.00013 0.00021
Se21 -0.00010 0.00023 -0.00035
Se22 0.00027 0.00058 -0.00003
Se23 0.00014 0.00020 0.00110
Se24 -0.00043 0.00013 0.00041

Si1 moved by 0.00004 0.00219 -0.01484; energy -165090.917343
F1 -0.00065 0.00012 0.00258
F2 0.00034 0.00122 0.00109
Si1 -0.00048 -0.04070 0.27182
Si2 -0.00002 -0.00111 -0.00061
Si3 -0.00053 0.00114 0.00730
Si4 -0.00026 -0.00555 0.00073
Si5 0.00037 0.00068 0.00004
Si6 0.00009 0.00053 -0.00137
Si7 -0.00038 0.00083 -0.00039
Si8 0.00004 -0.00131 -0.00411
Fe1 -0.00049 -0.00192 0.02442
Fe2 -0.00061 -0.00070 -0.00031
Fe3 0.00070 -0.00241 0.00454
Fe4 -0.00034 0.00036 -0.00001
Fe5 0.00051 -0.00028 -0.00095
Fe6 -0.00011 0.00003 -0.00136
Se1 -0.00014 0.00113 -0.00379
Se2 0.00027 0.00188 -0.00446
Se3 0.00017 -0.03180 -0.13386
Se4 -0.00010 0.00139 -0.00387
Se5 0.00069 0.07637 -0.13866
Se6 0.00037 -0.00063 -0.00028
Se7 0.00075 0.00029 -0.00205
Se8 0.00074 0.00243 0.00209
Se9 -0.00030 -0.00253 -0.00247
Se10 -0.00026 0.00217 -0.00286
Se11 -0.00004 -0.00110 0.00024
Se12 0.00017 -0.00036 -0.01966
Se13 -0.00014 0.00133 -0.00021
Se14 -0.00062 -0.00045 0.00038
Se15 0.00005 0.00013 0.00048
Se16 0.00002 0.00095 0.00164
Se17 0.00068 -0.00090 0.00018
Se18 0.00010 -0.00006 0.00041
Se19 0.00015 -0.00057 0.00035
Se20 -0.00061 -0.00035 0.00053
Se21 -0.00010 -0.00026 0.00041
Se22 0.00027 0.00055 0.00066
Se23 0.00019 -0.00022 0.00117
Se24 -0.00048 -0.00034 0.00022

Si2 moved by 0.01500 0.00000 0.00006; energy -165090.918242
F1 -0.00062 0.00027 0.00056
F2 0.00040 0.00018 0.00091
Si1 -0.00010 -0.00025 -0.00102
Si2 -0.14759 0.00095 -0.00549
Si3 -0.00010 0.00060 0.00031
Si4 -0.00025 -0.00138 -0.00088
Si5 0.00018 0.00020 0.00011
Si6 0.00009 0.00014 -0.00103
Si7 -0.00039 0.00050 0.00005
Si8 0.00003 -0.00181 -0.00132
Fe1 -0.00032 -0.00039 -0.00016
Fe2 0.00217 -0.00038 -0.00024
Fe3 0.00043 -0.00058 -0.00015
Fe4 -0.00028 0.00014 0.00012
Fe5 0.00049 -0.00019 -0.00098
Fe6 -0.00016 -0.00033 -0.00023
Se1 0.00789 0.00086 -0.00041
Se2 0.00137 0.00014 0.00015
Se3 -0.00020 0.00002 0.00048
Se4 0.00009 0.00095 0.00010
Se5 -0.00009 0.00019 0.00054
Se6 0.00038 -0.00045 -0.00014
Se7 0.00048 -0.00028 -0.00003
Se8 0.00014 -0.00093 0.00030
Se9 0.00001 -0.00028 -0.00016
Se10 -0.00010 0.00096 0.00007
Se11 0.01128 0.00042 0.00109
Se12 0.00007 0.00071 0.00030
Se13 -0.00018 0.00090 -0.00019
Se14 -0.00050 -0.00020 0.00011
Se15 -0.00021 0.00029 0.00037
Se16 0.00004 0.00123 0.00060
Se17 0.00036 -0.00073 0.00007
Se18 0.12603 -0.00137 0.00408
Se19 0.00018 -0.00036 -0.00004
Se20 -0.00054 -0.00024 0.00038
Se21 0.00005 -0.00001 0.00001
Se22 -0.00025 0.00059 0.00032
Se23 0.00017 0.00000 0.00111
Se24 -0.00046 -0.00010 0.00031

Si2 moved by -0.01500 0.00000 -0.00006; energy -165090.918243
F1 -0.00067 0.00028 0.00055
F2 0.00041 0.00019 0.00090
Si1 -0.00010 -0.00030 -0.00100
Si2 0.14757 0.00140 -0.00395
Si3 -0.00062 0.00063 0.00027
Si4 -0.00024 -0.00140 -0.00086
Si5 0.00054 0.00021 0.00008
Si6 0.00009 0.00014 -0.00104
Si7 -0.00038 0.00050 0.00006
Si8 0.00002 -0.00183 -0.00131
Fe1 0.00011 -0.00042 -0.00016
Fe2 -0.00345 -0.00048 0.00002
Fe3 0.00042 -0.00052 -0.00020
Fe4 -0.00039 0.00013 0.00013
Fe5 0.00048 -0.00019 -0.00098
Fe6 -0.00005 -0.00033 -0.00023
Se1 -0.00812 0.00047 -0.00052
Se2 -0.00092 0.00019 0.00019
Se3 -0.00009 0.00003 0.00047
Se4 0.00010 0.00096 0.00009
Se5 0.00018 0.00021 0.00053
Se6 0.00039 -0.00045 -0.00013
Se7 0.00076 -0.00039 -0.00023
Se8 0.00119 -0.00092 0.00036
Se9 -0.00043 -0.00028 -0.00016
Se10 -0.00007 0.00096 0.00006
Se11 -0.01135 0.00044 0.00064
Se12 0.00025 0.00074 0.00028
Se13 -0.00018 0.00090 -0.00019
Se14 -0.00076 -0.00018 0.00012
Se15 0.00031 0.00030 0.00035
Se16 -0.00001 0.00122 0.00060
Se17 0.00099 -0.00076 0.00006
Se18 -0.12586 -0.00132 0.00302
Se19 0.00013 -0.00035 -0.00004
Se20 -0.00053 -0.00024 0.00039
Se21 -0.00025 -0.00001 0.00003
Se22 0.00079 0.00055 0.00033
Se23 0.00017 0.00000 0.00112
Se24 -0.00045 -0.00011 0.00032

Si2 moved by -0.00198 0.01487 0.00000; energy -165090.917746
F1 -0.00066 -0.00267 0.00201
F2 0.00043 0.00025 0.00142
Si1 -0.00021 0.00121 0.00017
Si2 0.01882 -0.18999 0.01021
Si3 -0.00043 -0.00064 0.00020
Si4 -0.00024 -0.00123 -0.00170
Si5 0.00043 0.00482 -0.00060
Si6 0.00009 -0.00017 -0.00113
Si7 -0.00037 0.00029 -0.00097
Si8 0.00003 0.00436 -0.00307
Fe1 -0.00009 -0.00051 -0.00003
Fe2 -0.00066 -0.01178 -0.00015
Fe3 0.00039 -0.00170 0.00001
Fe4 -0.00031 -0.00043 -0.00063
Fe5 0.00050 -0.00040 -0.00102
Fe6 -0.00010 0.00062 -0.00043
Se1 -0.00072 0.10322 0.01172
Se2 0.00009 0.00120 0.00095
Se3 -0.00019 -0.00023 0.00002
Se4 0.00026 0.00104 0.00020
Se5 0.00009 0.00006 0.00026
Se6 0.00039 -0.00034 -0.00010
Se7 0.00069 0.00305 -0.00457
Se8 0.00056 0.00045 -0.02304
Se9 -0.00029 -0.00022 -0.00037
Se10 -0.00001 0.00091 0.00032
Se11 -0.00206 0.05135 0.05322
Se12 0.00021 -0.00045 0.00270
Se13 -0.00011 0.00088 0.00010
Se14 -0.00060 -0.00044 0.00041
Se15 0.00005 -0.00113 0.00206
Se16 0.00002 -0.00009 0.00097
Se17 0.00071 -0.00258 0.00084
Se18 -0.01611 0.04368 -0.05238
Se19 0.00016 0.00010 0.00011
Se20 -0.00069 0.00045 0.00045
Se21 -0.00011 -0.00015 0.00104
Se22 0.00032 -0.00097 -0.00023
Se23 0.00029 -0.00002 0.00113
Se24 -0.00060 -0.00178 -0.00010

Si2 moved by 0.00198 -0.01487 0.00000; energy -165090.918141
F1 -0.00064 0.00325 -0.00097
F2 0.00039 0.00009 0.00041
Si1 -0.00002 -0.00206 -0.00197
Si2 -0.01969 0.18217 -0.00952
Si3 -0.00027 0.00135 0.00021
Si4 -0.00026 -0.00139 -0.00007
Si5 0.00029 -0.00414 0.00074
Si6 0.00009 0.00036 -0.00100
Si7 -0.00039 0.00069 0.00080
Si8 0.00002 -0.00800 0.00059
Fe1 -0.00012 -0.00043 -0.00026
Fe2 -0.00062 0.01251 0.00061
Fe3 0.00040 0.00086 -0.00023
Fe4 -0.00037 0.00082 0.00080
Fe5 0.00047 -0.00006 -0.00098
Fe6 -0.00012 -0.00125 -0.00017
Se1 0.00064 -0.09456 -0.01253
Se2 0.00037 -0.00078 -0.00070
Se3 -0.00011 0.00031 0.00081
Se4 -0.00002 0.00073 -0.00006
Se5 0.00000 0.00054 0.00068
Se6 0.00038 -0.00053 -0.00015
Se7 0.00052 -0.00364 0.00420
Se8 0.00075 -0.00352 0.02300
Se9 -0.00013 -0.00029 0.00003
Se10 -0.00014 0.00096 -0.00022
Se11 0.00192 -0.05126 -0.05432
Se12 0.00016 0.00197 -0.00255
Se13 -0.00024 0.00098 -0.00045
Se14 -0.00065 -0.00007 0.00000
Se15 0.00006 0.00162 -0.00125
Se16 0.00001 0.00248 0.00024
Se17 0.00065 0.00102 -0.00070
Se18 0.01704 -0.04288 0.05299
Se19 0.00015 -0.00077 -0.00015
Se20 -0.00039 -0.00087 0.00039
Se21 -0.00009 0.00013 -0.00092
Se22 0.00022 0.00214 0.00087
Se23 0.00006 0.00004 0.00111
Se24 -0.00033 0.00146 0.00069

Si2 moved by -0.00004 -0.00219 0.01484; energy -165090.916927
F1 -0.00065 0.00095 0.00318
F2 0.00042 0.00027 0.00035
Si1 -0.00016 0.00116 -0.00136
Si2 0.00093 0.04024 -0.32108
Si3 -0.00039 -0.00089 0.00042
Si4 -0.00025 -0.00169 -0.00030
Si5 0.00028 -0.00546 0.00144
Si6 0.00009 0.00050 -0.00091
Si7 -0.00040 0.00127 0.00206
Si8 0.00006 -0.00772 -0.00680
Fe1 -0.00012 0.00022 -0.00020
Fe2 -0.00073 -0.01365 0.01418
Fe3 0.00046 -0.00144 -0.00021
Fe4 -0.00039 0.00040 0.00134
Fe5 0.00046 0.00007 -0.00095
Fe6 -0.00011 -0.00211 0.00004
Se1 -0.00010 -0.00802 0.01798
Se2 0.00025 0.00093 -0.00005
Se3 -0.00017 -0.00030 0.00059
Se4 0.00016 0.00126 0.00007
Se5 0.00006 -0.00044 0.00078
Se6 0.00038 -0.00057 -0.00018
Se7 0.00071 0.00060 -0.00088
Se8 0.00045 -0.01127 0.00687
Se9 -0.00028 -0.00006 -0.00053
Se10 -0.00004 0.00111 0.00016
Se11 -0.00033 0.05606 0.12589
Se12 0.00014 0.00077 0.00247
Se13 -0.00027 0.00094 -0.00047
Se14 -0.00068 0.00016 -0.00056
Se15 0.00009 0.00210 -0.00167
Se16 0.00001 0.00415 0.00131
Se17 0.00068 0.00122 0.00122
Se18 -0.00028 -0.06449 0.15322
Se19 0.00015 -0.00153 -0.00023
Se20 -0.00031 -0.00109 0.00022
Se21 -0.00011 0.00057 -0.00173
Se22 0.00027 0.00348 0.00238
Se23 0.00000 0.00006 0.00113
Se24 -0.00026 0.00222 0.00076

Si2 moved by 0.00004 0.00219 -0.01484; energy -165090.916910
F1 -0.00064 -0.00033 -0.00216
F2 0.00039 0.00010 0.00147
Si1 -0.00004 -0.00164 -0.00069
Si2 -0.00101 -0.03418 0.32324
Si3 -0.00033 0.00201 0.00019
Si4 -0.00025 -0.00106 -0.00145
Si5 0.00044 0.00576 -0.00121
Si6 0.00009 -0.00026 -0.00125
Si7 -0.00036 -0.00003 -0.00203
Si8 0.00000 0.00390 0.00426
Fe1 -0.00009 -0.00104 -0.00012
Fe2 -0.00055 0.01324 -0.01472
Fe3 0.00040 0.00037 -0.00014
Fe4 -0.00029 -0.00007 -0.00109
Fe5 0.00051 -0.00050 -0.00106
Fe6 -0.00010 0.00145 -0.00048
Se1 -0.00012 0.00959 -0.01848
Se2 0.00020 -0.00056 0.00035
Se3 -0.00011 0.00034 0.00038
Se4 0.00003 0.00063 0.00013
Se5 0.00004 0.00080 0.00030
Se6 0.00039 -0.00032 -0.00007
Se7 0.00054 -0.00128 0.00075
Se8 0.00089 0.00930 -0.00658
Se9 -0.00015 -0.00048 0.00020
Se10 -0.00012 0.00081 -0.00003
Se11 0.00029 -0.06019 -0.13224
Se12 0.00018 0.00067 -0.00188
Se13 -0.00008 0.00092 0.00011
Se14 -0.00057 -0.00062 0.00084
Se15 0.00001 -0.00148 0.00237
Se16 0.00002 -0.00162 -0.00014
Se17 0.00067 -0.00267 -0.00119
Se18 0.00048 0.06248 -0.14942
Se19 0.00017 0.00070 0.00018
Se20 -0.00076 0.00063 0.00060
Se21 -0.00009 -0.00068 0.00179
Se22 0.00027 -0.00226 -0.00176
Se23 0.00033 -0.00004 0.00114
Se24 -0.00066 -0.00239 -0.00013

Si3 moved by 0.01500 0.00000 0.00006; energy -165090.918461
F1 -0.00066 0.00029 0.00053
F2 0.00046 0.00021 0.00099
Si1 -0.00050 -0.00011 -0.00083
Si2 0.00024 -0.00036 -0.00108
Si3 -0.11807 -0.00030 0.00250
Si4 -0.00018 -0.00130 -0.00085
Si5 0.00036 0.00015 0.00009
Si6 0.00005 0.00019 -0.00104
Si7 -0.00037 0.00050 0.00007
Si8 0.00003 -0.00184 -0.00127
Fe1 0.00110 -0.00054 0.00003
Fe2 -0.00103 -0.00062 -0.00013
Fe3 0.00113 0.00063 -0.00086
Fe4 -0.00034 0.00013 0.00013
Fe5 0.00047 -0.00017 -0.00098
Fe6 -0.00011 -0.00034 -0.00020
Se1 -0.00073 0.00103 -0.00049
Se2 0.01223 0.00064 -0.00063
Se3 0.00090 -0.00004 0.00042
Se4 0.00075 0.00066 0.00001
Se5 -0.00068 0.00017 0.00055
Se6 0.00054 -0.00046 -0.00012
Se7 0.00409 0.00096 0.00145
Se8 0.00064 -0.00099 0.00019
Se9 0.09774 -0.00139 -0.00235
Se10 -0.00001 0.00073 0.00013
Se11 0.00178 0.00025 0.00023
Se12 0.00019 0.00052 0.00004
Se13 0.00023 0.00084 -0.00016
Se14 -0.00063 -0.00018 0.00011
Se15 0.00007 0.00031 0.00034
Se16 0.00001 0.00124 0.00059
Se17 0.00068 -0.00073 0.00005
Se18 0.00038 0.00004 0.00043
Se19 0.00015 -0.00035 -0.00005
Se20 -0.00078 -0.00025 0.00034
Se21 -0.00012 -0.00001 0.00002
Se22 0.00027 0.00057 0.00032
Se23 0.00020 -0.00001 0.00114
Se24 -0.00046 -0.00008 0.00034

Si3 moved by -0.01500 0.00000 -0.00006; energy -165090.918472
F1 -0.00063 0.00025 0.00059
F2 0.00036 0.00016 0.00083
Si1 0.00027 -0.00043 -0.00116
Si2 -0.00028 -0.00028 -0.00102
Si3 0.11743 0.00411 0.00480
Si4 -0.00032 -0.00148 -0.00089
Si5 0.00036 0.00026 0.00010
Si6 0.00012 0.00009 -0.00103
Si7 -0.00040 0.00050 0.00002
Si8 0.00002 -0.00177 -0.00135
Fe1 -0.00130 -0.00043 -0.00028
Fe2 -0.00028 -0.00027 0.00000
Fe3 -0.00031 -0.00173 0.00054
Fe4 -0.00034 0.00015 0.00012
Fe5 0.00050 -0.00021 -0.00098
Fe6 -0.00011 -0.00032 -0.00025
Se1 0.00049 0.00097 -0.00049
Se2 -0.01176 0.00043 0.00005
Se3 -0.00121 0.00010 0.00052
Se4 -0.00051 0.00124 0.00017
Se5 0.00077 0.00027 0.00050
Se6 0.00023 -0.00044 -0.00014
Se7 -0.00300 -0.00284 -0.00217
Se8 0.00068 -0.00090 0.00044
Se9 -0.09810 -0.00117 -0.00352
Se10 -0.00014 0.00118 0.00001
Se11 -0.00179 0.00025 0.00051
Se12 0.00015 0.00094 0.00054
Se13 -0.00059 0.00097 -0.00019
Se14 -0.00062 -0.00020 0.00014
Se15 0.00004 0.00028 0.00037
Se16 0.00002 0.00121 0.00061
Se17 0.00067 -0.00075 0.00005
Se18 -0.00018 0.00003 0.00043
Se19 0.00016 -0.00035 -0.00004
Se20 -0.00028 -0.00024 0.00044
Se21 -0.00008 -0.00001 0.00004
Se22 0.00027 0.00055 0.00032
Se23 0.00014 0.00001 0.00109
Se24 -0.00045 -0.00013 0.00029

Si3 moved by -0.00198 0.01487 0.00000; energy -165090.917514
F1 -0.00066 -0.00073 0.00321
F2 0.00032 -0.00047 0.00074
Si1 0.00021 0.00462 -0.00012
Si2 -0.00007 -0.00056 -0.00200
Si3 0.01269 -0.24976 -0.01534
Si4 -0.00025 0.00162 -0.00134
Si5 0.00037 0.00087 0.00029
Si6 0.00009 -0.00152 -0.00076
Si7 -0.00038 0.00063 -0.00021
Si8 0.00004 0.00000 -0.00416
Fe1 -0.00038 0.02217 0.00372
Fe2 -0.00062 -0.00092 0.00796
Fe3 0.00052 0.00380 -0.00107
Fe4 -0.00034 0.00018 0.00018
Fe5 0.00058 -0.00115 -0.00143
Fe6 -0.00011 -0.00006 -0.00075
Se1 0.00000 0.00194 -0.00023
Se2 -0.00084 0.05708 -0.06758
Se3 -0.00027 -0.00278 0.00003
Se4 -0.00035 -0.00155 0.00114
Se5 0.00001 -0.00105 0.00066
Se6 0.00033 0.00005 -0.00041
Se7 0.00323 0.13941 0.03316
Se8 0.00069 -0.00045 -0.00138
Se9 -0.01351 0.02729 0.04193
Se10 -0.00025 0.00083 0.00047
Se11 -0.00038 -0.00140 -0.00079
Se12 -0.00007 -0.00070 -0.00107
Se13 -0.00010 0.00337 0.00077
Se14 -0.00061 -0.00036 0.00027
Se15 0.00004 0.00046 0.00011
Se16 0.00002 0.00066 0.00114
Se17 0.00066 -0.00084 -0.00001
Se18 0.00005 0.00024 0.00055
Se19 0.00015 -0.00043 0.00007
Se20 -0.00076 -0.00057 0.00090
Se21 -0.00009 -0.00011 0.00021
Se22 0.00027 0.00023 0.00070
Se23 0.00025 0.00037 0.00050
Se24 -0.00050 -0.00037 -0.00009

Si3 moved by 0.00198 -0.01487 0.00000; energy -165090.917454
F1 -0.00063 0.00155 -0.00272
F2 0.00050 0.00096 0.00186
Si1 -0.00048 -0.00659 -0.00114
Si2 0.00002 0.00135 0.00112
Si3 -0.01418 0.24372 0.00735
Si4 -0.00024 -0.00429 -0.00125
Si5 0.00034 -0.00096 -0.00020
Si6 0.00009 0.00261 -0.00147
Si7 -0.00039 0.00045 0.00044
Si8 0.00001 -0.00419 0.00227
Fe1 0.00020 -0.02358 -0.00459
Fe2 -0.00066 0.00171 -0.00742
Fe3 0.00027 -0.00446 0.00036
Fe4 -0.00034 0.00007 0.00007
Fe5 0.00037 0.00112 -0.00044
Fe6 -0.00011 -0.00069 0.00053
Se1 -0.00021 -0.00077 -0.00053
Se2 0.00116 -0.05975 0.07277
Se3 -0.00005 0.00314 0.00068
Se4 0.00062 0.00338 -0.00066
Se5 0.00009 0.00245 0.00014
Se6 0.00045 -0.00121 0.00026
Se7 -0.00169 -0.13075 -0.03043
Se8 0.00063 -0.00252 0.00208
Se9 0.01365 -0.02726 -0.04143
Se10 0.00011 0.00093 -0.00036
Se11 0.00030 0.00126 0.00063
Se12 0.00046 0.00268 0.00110
Se13 -0.00030 -0.00237 -0.00120
Se14 -0.00065 0.00005 -0.00011
Se15 0.00007 0.00025 0.00054
Se16 0.00001 0.00201 -0.00014
Se17 0.00069 -0.00055 0.00011
Se18 0.00014 -0.00049 -0.00004
Se19 0.00016 -0.00031 -0.00019
Se20 -0.00023 0.00013 -0.00055
Se21 -0.00011 0.00009 -0.00025
Se22 0.00027 0.00100 -0.00013
Se23 0.00004 -0.00053 0.00203
Se24 -0.00039 0.00037 0.00089

Si3 moved by -0.00004 -0.00219 0.01484; energy -165090.917311
F1 -0.00064 0.00036 0.00036
F2 0.00042 0.00017 -0.00016
Si1 -0.00018 0.00045 -0.00780
Si2 -0.00001 -0.00015 -0.00068
Si3 0.00027 0.03037 -0.27077
Si4 -0.00026 -0.00123 0.00069
Si5 0.00037 0.00059 0.00052
Si6 0.00007 -0.00267 -0.00014
Si7 -0.00038 0.00043 0.00000
Si8 0.00003 -0.00203 -0.00100
Fe1 0.00032 0.00389 -0.02323
Fe2 -0.00054 0.00298 -0.00413
Fe3 0.00014 0.00084 -0.00468
Fe4 -0.00034 0.00012 0.00032
Fe5 0.00057 -0.00148 -0.00147
Fe6 -0.00011 -0.00038 -0.00018
Se1 -0.00011 0.00125 -0.00090
Se2 -0.00084 -0.08109 0.13143
Se3 -0.00016 0.00187 0.00265
Se4 0.00015 -0.00062 0.00154
Se5 0.00007 -0.00220 0.00602
Se6 0.00036 0.00051 -0.00106
Se7 0.00058 0.01452 0.03174
Se8 0.00067 0.00029 0.00204
Se9 -0.00024 0.02881 0.12943
Se10 -0.00001 0.00171 0.00008
Se11 0.00004 0.00017 0.00231
Se12 0.00024 -0.00166 0.00199
Se13 -0.00003 0.00362 0.00290
Se14 -0.00062 -0.00026 0.00015
Se15 0.00005 0.00056 -0.00005
Se16 0.00001 0.00129 0.00056
Se17 0.00067 -0.00066 -0.00028
Se18 0.00012 -0.00017 0.00022
Se19 0.00016 -0.00028 -0.00010
Se20 -0.00080 -0.00091 0.00161
Se21 -0.00010 0.00006 0.00001
Se22 0.00027 0.00062 0.00027
Se23 0.00029 0.00059 -0.00004
Se24 -0.00051 -0.00027 -0.00019

Si3 moved by 0.00004 0.00219 -0.01484; energy -165090.917332
F1 -0.00065 0.00021 0.00066
F2 0.00039 0.00024 0.00203
Si1 -0.00001 -0.00158 0.00595
Si2 -0.00005 -0.00040 -0.00137
Si3 -0.00091 -0.01966 0.26810
Si4 -0.00023 -0.00168 -0.00244
Si5 0.00035 -0.00018 -0.00034
Si6 0.00010 0.00302 -0.00192
Si7 -0.00039 0.00058 0.00010
Si8 0.00003 -0.00163 -0.00151
Fe1 -0.00054 -0.00494 0.02254
Fe2 -0.00074 -0.00368 0.00405
Fe3 0.00073 -0.00192 0.00430
Fe4 -0.00034 0.00016 -0.00008
Fe5 0.00039 0.00116 -0.00045
Fe6 -0.00011 -0.00028 -0.00025
Se1 -0.00011 0.00064 -0.00007
Se2 0.00127 0.07534 -0.12489
Se3 -0.00013 -0.00164 -0.00174
Se4 0.00002 0.00259 -0.00139
Se5 0.00001 0.00302 -0.00498
Se6 0.00041 -0.00144 0.00079
Se7 0.00068 -0.01643 -0.03261
Se8 0.00066 -0.00227 -0.00145
Se9 -0.00020 -0.03155 -0.13198
Se10 -0.00017 0.00023 0.00001
Se11 -0.00010 0.00030 -0.00156
Se12 0.00007 0.00331 -0.00137
Se13 -0.00033 -0.00189 -0.00322
Se14 -0.00064 -0.00012 0.00009
Se15 0.00006 0.00003 0.00076
Se16 0.00002 0.00118 0.00061
Se17 0.00068 -0.00083 0.00039
Se18 0.00007 0.00021 0.00061
Se19 0.00016 -0.00042 0.00001
Se20 -0.00026 0.00043 -0.00091
Se21 -0.00010 -0.00008 0.00004
Se22 0.00027 0.00052 0.00035
Se23 0.00004 -0.00061 0.00230
Se24 -0.00041 0.00006 0.00081

Si4 moved by 0.01500 0.00000 0.00006; energy -165090.918250
F1 -0.00065 0.00027 0.00056
F2 0.01588 0.00062 0.00345
Si1 -0.00020 -0.00020 -0.00100
Si2 -0.00003 -0.00033 -0.00106
Si3 -0.00029 0.00062 0.00028
Si4 -0.14635 -0.00567 -0.00421
Si5 0.00034 0.00023 0.00011
Si6 0.00008 0.00013 -0.00102
Si7 -0.00038 0.00050 0.00005
Si8 0.00003 -0.00180 -0.00131
Fe1 0.00005 -0.00039 -0.00015
Fe2 -0.00051 -0.00047 -0.00006
Fe3 0.00100 0.00051 -0.00067
Fe4 -0.00034 0.00014 0.00013
Fe5 0.00053 -0.00019 -0.00097
Fe6 -0.00011 -0.00033 -0.00023
Se1 -0.00006 0.00100 -0.00050
Se2 0.00032 0.00019 0.00016
Se3 -0.00033 0.00001 0.00047
Se4 0.01468 0.00064 -0.00063
Se5 -0.00102 0.00023 0.00059
Se6 0.00055 -0.00047 -0.00013
Se7 0.00127 -0.00046 -0.00007
Se8 0.00062 -0.00094 0.00032
Se9 -0.00037 -0.00029 -0.00015
Se10 0.11623 0.00413 0.00192
Se11 -0.00011 0.00025 0.00037
Se12 -0.00039 0.00067 0.00023
Se13 -0.00025 0.00090 -0.00020
Se14 -0.00063 -0.00019 0.00012
Se15 0.00014 0.00029 0.00036
Se16 0.00002 0.00122 0.00060
Se17 0.00069 -0.00074 0.00005
Se18 0.00009 0.00004 0.00043
Se19 0.00016 -0.00035 -0.00004
Se20 -0.00054 -0.00021 0.00042
Se21 -0.00010 -0.00001 0.00003
Se22 0.00027 0.00056 0.00032
Se23 0.00018 0.00000 0.00111
Se24 -0.00046 -0.00012 0.00030

Si4 moved by -0.01500 0.00000 -0.00006; energy -165090.918258
F1 -0.00065 0.00027 0.00056
F2 -0.01507 0.00030 0.00245
Si1 0.00003 -0.00032 -0.00102
Si2 -0.00002 -0.00035 -0.00107
Si3 -0.00043 0.00061 0.00030
Si4 0.14586 -0.00474 -0.00378
Si5 0.00039 0.00022 0.00010
Si6 0.00010 0.00014 -0.00104
Si7 -0.00038 0.00050 0.00005
Si8 0.00003 -0.00180 -0.00131
Fe1 -0.00026 -0.00041 -0.00016
Fe2 -0.00077 -0.00048 -0.00010
Fe3 -0.00012 -0.00180 0.00050
Fe4 -0.00034 0.00013 0.00012
Fe5 0.00044 -0.00018 -0.00099
Fe6 -0.00011 -0.00033 -0.00023
Se1 -0.00017 0.00102 -0.00050
Se2 0.00014 0.00014 0.00017
Se3 0.00005 0.00004 0.00048
Se4 -0.01453 0.00249 0.00020
Se5 0.00111 0.00017 0.00050
Se6 0.00022 -0.00044 -0.00013
Se7 -0.00002 -0.00017 -0.00023
Se8 0.00071 -0.00093 0.00031
Se9 -0.00005 -0.00027 -0.00017
Se10 -0.11641 0.00375 0.00080
Se11 0.00005 0.00025 0.00036
Se12 0.00070 0.00080 0.00033
Se13 -0.00010 0.00091 -0.00017
Se14 -0.00063 -0.00019 0.00012
Se15 -0.00004 0.00029 0.00036
Se16 0.00001 0.00122 0.00060
Se17 0.00067 -0.00074 0.00005
Se18 0.00011 0.00004 0.00043
Se19 0.00016 -0.00035 -0.00004
Se20 -0.00053 -0.00025 0.00036
Se21 -0.00010 -0.00001 0.00003
Se22 0.00027 0.00056 0.00032
Se23 0.00016 0.00001 0.00112
Se24 -0.00046 -0.00011 0.00031

Si4 moved by -0.00198 0.01487 0.00000; energy -165090.916844
F1 -0.00064 0.00030 0.00031
F2 -0.00180 0.04043 0.04677
Si1 0.00000 -0.00183 0.00286
Si2 -0.00001 -0.00023 -0.00134
Si3 -0.00029 0.00349 0.00094
Si4 0.01977 -0.32854 -0.03647
Si5 0.00033 -0.00150 -0.00077
Si6 0.00006 0.00474 -0.00383
Si7 -0.00038 0.00122 -0.00025
Si8 0.00003 -0.00193 -0.00099
Fe1 -0.00015 0.00197 0.00137
Fe2 -0.00064 -0.00067 -0.00144
Fe3 0.00180 -0.02790 0.00139
Fe4 -0.00033 -0.00009 -0.00026
Fe5 0.00055 0.00108 -0.00030
Fe6 -0.00011 -0.00025 -0.00020
Se1 -0.00014 0.00116 -0.00104
Se2 0.00021 -0.00116 -0.00031
Se3 -0.00006 0.00098 -0.00051
Se4 -0.00254 0.15921 -0.05254
Se5 0.00015 -0.00142 -0.00149
Se6 0.00040 -0.00156 0.00093
Se7 0.00053 -0.00306 0.00336
Se8 0.00067 -0.00203 0.00221
Se9 -0.00025 -0.00042 -0.00063
Se10 -0.01664 0.15374 0.04219
Se11 0.00002 0.00046 0.00059
Se12 -0.00005 0.00522 -0.00611
Se13 -0.00016 0.00052 -0.00034
Se14 -0.00063 -0.00028 0.00018
Se15 0.00003 0.00060 0.00044
Se16 0.00001 0.00127 0.00048
Se17 0.00066 -0.00056 0.00044
Se18 0.00010 0.00004 0.00053
Se19 0.00015 -0.00061 0.00012
Se20 -0.00050 -0.00144 0.00007
Se21 -0.00010 -0.00025 0.00026
Se22 0.00027 0.00056 0.00032
Se23 0.00005 -0.00204 0.00228
Se24 -0.00035 0.00077 0.00077

Si4 moved by 0.00198 -0.01487 0.00000; energy -165090.916915
F1 -0.00065 0.00024 0.00080
F2 0.00248 -0.03913 -0.04150
Si1 -0.00018 0.00094 -0.00487
Si2 -0.00004 -0.00038 -0.00073
Si3 -0.00044 -0.00239 -0.00039
Si4 -0.01825 0.33078 0.02382
Si5 0.00040 0.00195 0.00097
Si6 0.00012 -0.00445 0.00175
Si7 -0.00039 -0.00021 0.00034
Si8 0.00003 -0.00169 -0.00163
Fe1 -0.00005 -0.00283 -0.00169
Fe2 -0.00064 -0.00021 0.00137
Fe3 -0.00089 0.02718 -0.00131
Fe4 -0.00035 0.00036 0.00051
Fe5 0.00042 -0.00146 -0.00167
Fe6 -0.00011 -0.00041 -0.00026
Se1 -0.00008 0.00082 0.00010
Se2 0.00025 0.00151 0.00064
Se3 -0.00021 -0.00087 0.00144
Se4 0.00249 -0.16558 0.05776
Se5 -0.00007 0.00189 0.00250
Se6 0.00037 0.00063 -0.00118
Se7 0.00073 0.00248 -0.00386
Se8 0.00067 0.00018 -0.00171
Se9 -0.00017 -0.00013 0.00032
Se10 0.01474 -0.14977 -0.03981
Se11 -0.00009 0.00000 0.00010
Se12 0.00036 -0.00360 0.00670
Se13 -0.00019 0.00123 -0.00001
Se14 -0.00062 -0.00010 0.00006
Se15 0.00007 -0.00002 0.00030
Se16 0.00002 0.00118 0.00072
Se17 0.00069 -0.00092 -0.00034
Se18 0.00009 0.00002 0.00032
Se19 0.00016 -0.00009 -0.00020
Se20 -0.00056 0.00101 0.00068
Se21 -0.00010 0.00022 -0.00020
Se22 0.00027 0.00057 0.00032
Se23 0.00028 0.00206 -0.00003
Se24 -0.00057 -0.00101 -0.00014

Si4 moved by -0.00004 -0.00219 0.01484; energy -165090.915256
F1 -0.00065 0.00029 0.00042
F2 -0.00089 0.03041 0.42180
Si1 -0.00040 0.00257 -0.00276
Si2 -0.00004 -0.00112 -0.00054
Si3 -0.00035 -0.00004 0.00177
Si4 0.00223 0.02207 -0.54008
Si5 0.00044 0.00791 0.00575
Si6 0.00007 -0.00318 -0.00023
Si7 -0.00041 -0.00125 0.00120
Si8 0.00003 -0.00161 -0.00113
Fe1 -0.00009 -0.00088 -0.00033
Fe2 -0.00069 -0.00052 0.00087
Fe3 -0.00007 0.00191 0.01822
Fe4 -0.00037 -0.00118 0.00179
Fe5 0.00053 0.00009 -0.00011
Fe6 -0.00011 -0.00062 0.00009
Se1 -0.00007 0.00161 -0.00123
Se2 0.00021 0.00095 -0.00022
Se3 -0.00029 -0.00100 0.00069
Se4 -0.00058 -0.08871 0.05163
Se5 0.00001 0.00093 0.00215
Se6 0.00031 0.00031 -0.00070
Se7 0.00045 0.00109 -0.00114
Se8 0.00061 -0.00118 0.00126
Se9 -0.00008 0.00008 -0.00067
Se10 0.00004 0.03306 0.04228
Se11 -0.00007 0.00005 -0.00009
Se12 0.00071 -0.00183 0.00197
Se13 0.00007 0.00192 -0.00279
Se14 -0.00066 0.00018 -0.00057
Se15 0.00010 -0.00229 0.00229
Se16 0.00001 0.00118 0.00056
Se17 0.00075 -0.00053 -0.00302
Se18 0.00009 0.00046 0.00027
Se19 0.00016 0.00040 -0.00045
Se20 -0.00086 0.00254 0.00245
Se21 -0.00011 0.00071 -0.00065
Se22 0.00027 0.00056 0.00021
Se23 0.00033 -0.00057 0.00147
Se24 -0.00065 -0.00476 -0.00244

Si4 moved by 0.00004 0.00219 -0.01484; energy -165090.915108
F1 -0.00065 0.00025 0.00071
F2 0.00183 -0.03528 -0.46083
Si1 0.00017 -0.00347 0.00075
Si2 -0.00001 0.00053 -0.00155
Si3 -0.00036 0.00089 -0.00117
Si4 -0.00284 -0.01498 0.57927
Si5 0.00028 -0.00753 -0.00560
Si6 0.00011 0.00338 -0.00188
Si7 -0.00035 0.00230 -0.00115
Si8 0.00003 -0.00201 -0.00151
Fe1 -0.00012 -0.00002 0.00001
Fe2 -0.00060 -0.00036 -0.00087
Fe3 0.00084 -0.00272 -0.01824
Fe4 -0.00031 0.00147 -0.00156
Fe5 0.00043 -0.00053 -0.00191
Fe6 -0.00011 -0.00002 -0.00056
Se1 -0.00015 0.00035 0.00030
Se2 0.00025 -0.00051 0.00051
Se3 -0.00001 0.00113 0.00024
Se4 0.00083 0.08641 -0.05048
Se5 0.00009 -0.00049 -0.00110
Se6 0.00046 -0.00119 0.00044
Se7 0.00077 -0.00163 0.00070
Se8 0.00072 -0.00062 -0.00082
Se9 -0.00033 -0.00058 0.00036
Se10 -0.00019 -0.03185 -0.04361
Se11 0.00000 0.00041 0.00079
Se12 -0.00036 0.00351 -0.00124
Se13 -0.00042 -0.00005 0.00245
Se14 -0.00059 -0.00059 0.00085
Se15 0.00001 0.00291 -0.00147
Se16 0.00002 0.00128 0.00065
Se17 0.00060 -0.00095 0.00313
Se18 0.00010 -0.00041 0.00058
Se19 0.00015 -0.00112 0.00039
Se20 -0.00020 -0.00289 -0.00161
Se21 -0.00009 -0.00075 0.00073
Se22 0.00027 0.00057 0.00043
Se23 0.00000 0.00060 0.00077
Se24 -0.00027 0.00456 0.00308

Si5 moved by 0.01500 0.00000 0.00006; energy -165090.918488
F1 -0.00066 0.00025 0.00062
F2 -0.00005 0.00019 0.00084
Si1 -0.00010 -0.00028 -0.00102
Si2 -0.00021 -0.00029 -0.00114
Si3 -0.00036 0.00063 0.00030
Si4 -0.00027 -0.00143 -0.00078
Si5 -0.11468 0.00181 -0.00281
Si6 0.00014 0.00050 -0.00024
Si7 -0.00081 0.00047 0.00009
Si8 0.00004 -0.00184 -0.00137
Fe1 -0.00010 -0.00039 -0.00015
Fe2 -0.00064 -0.00044 -0.00009
Fe3 0.00043 -0.00057 -0.00015
Fe4 0.00074 0.00004 0.00054
Fe5 0.00129 0.00005 0.00058
Fe6 -0.00009 -0.00031 -0.00031
Se1 -0.00008 0.00097 -0.00046
Se2 0.00024 0.00016 0.00017
Se3 -0.00014 0.00003 0.00047
Se4 0.00010 0.00097 0.00006
Se5 0.00004 0.00019 0.00054
Se6 0.00050 -0.00052 -0.00035
Se7 0.00062 -0.00033 -0.00015
Se8 0.00066 -0.00095 0.00028
Se9 -0.00020 -0.00027 -0.00018
Se10 -0.00011 0.00098 0.00005
Se11 0.00013 0.00024 0.00039
Se12 0.00016 0.00073 0.00031
Se13 -0.00008 0.00044 -0.00023
Se14 -0.00159 -0.00010 0.00013
Se15 0.09370 0.00179 0.00291
Se16 0.00003 0.00125 0.00061
Se17 0.01274 -0.00151 0.00034
Se18 0.00080 0.00002 0.00045
Se19 0.00022 -0.00036 -0.00004
Se20 -0.00061 -0.00046 -0.00013
Se21 0.00040 -0.00005 0.00006
Se22 0.00025 0.00060 0.00032
Se23 0.00031 -0.00018 0.00067
Se24 0.00724 -0.00203 -0.00114

Si5 moved by -0.01500 0.00000 -0.00006; energy -165090.918484
F1 -0.00064 0.00028 0.00049
F2 0.00086 0.00018 0.00099
Si1 -0.00010 -0.00026 -0.00100
Si2 0.00015 -0.00038 -0.00099
Si3 -0.00036 0.00060 0.00028
Si4 -0.00022 -0.00135 -0.00097
Si5 0.11548 -0.00527 -0.00291
Si6 0.00004 -0.00022 -0.00180
Si7 0.00005 0.00053 -0.00002
Si8 0.00002 -0.00176 -0.00125
Fe1 -0.00010 -0.00042 -0.00016
Fe2 -0.00064 -0.00050 -0.00006
Fe3 0.00043 -0.00054 -0.00019
Fe4 -0.00143 0.00037 -0.00041
Fe5 -0.00033 -0.00040 -0.00256
Fe6 -0.00012 -0.00034 -0.00015
Se1 -0.00014 0.00104 -0.00053
Se2 0.00022 0.00017 0.00017
Se3 -0.00015 0.00002 0.00048
Se4 0.00009 0.00094 0.00014
Se5 0.00005 0.00021 0.00053
Se6 0.00028 -0.00038 0.00008
Se7 0.00062 -0.00032 -0.00014
Se8 0.00067 -0.00092 0.00034
Se9 -0.00022 -0.00029 -0.00014
Se10 -0.00006 0.00094 0.00008
Se11 -0.00019 0.00026 0.00033
Se12 0.00016 0.00072 0.00029
Se13 -0.00027 0.00139 -0.00016
Se14 0.00032 -0.00031 0.00013
Se15 -0.09360 0.00177 0.00258
Se16 0.00000 0.00120 0.00059
Se17 -0.01139 -0.00051 0.00072
Se18 -0.00061 0.00005 0.00043
Se19 0.00009 -0.00033 -0.00003
Se20 -0.00046 -0.00010 0.00092
Se21 -0.00060 0.00004 0.00001
Se22 0.00028 0.00053 0.00032
Se23 0.00003 0.00017 0.00156
Se24 -0.00822 0.00317 0.00200

Si5 moved by -0.00198 0.01487 0.00000; energy -165090.917230
F1 -0.00065 0.00008 0.00137
F2 0.00048 0.00021 -0.00579
Si1 -0.00006 -0.00014 -0.00146
Si2 0.00001 0.00430 -0.00611
Si3 -0.00042 0.00159 0.00091
Si4 -0.00027 -0.00313 0.00670
Si5 0.01954 -0.26412 -0.02083
Si6 0.00015 0.00247 -0.00034
Si7 -0.00042 0.00912 -0.00620
Si8 0.00004 -0.00253 -0.00281
Fe1 -0.00010 -0.00017 -0.00007
Fe2 -0.00065 0.00212 -0.00101
Fe3 0.00044 -0.00102 0.00069
Fe4 -0.00065 0.02269 -0.00359
Fe5 0.00016 0.00522 -0.00351
Fe6 -0.00011 0.00148 -0.00184
Se1 -0.00012 -0.00131 0.00159
Se2 0.00021 0.00023 0.00003
Se3 -0.00012 0.00002 0.00057
Se4 0.00006 0.00193 -0.00122
Se5 0.00005 -0.00032 0.00063
Se6 0.00050 -0.00092 0.00011
Se7 0.00070 -0.00088 -0.00004
Se8 0.00070 -0.00202 -0.00143
Se9 -0.00020 -0.00043 -0.00050
Se10 -0.00009 0.00180 -0.00114
Se11 -0.00007 -0.00100 0.00418
Se12 0.00012 0.00076 0.00064
Se13 -0.00026 0.00193 -0.00095
Se14 -0.00083 -0.00363 0.00427
Se15 -0.01238 0.05232 0.05497
Se16 0.00003 0.00157 0.00097
Se17 -0.00052 0.03736 -0.05595
Se18 0.00001 -0.00278 0.00097
Se19 0.00005 -0.00396 0.00213
Se20 -0.00078 -0.01022 0.00219
Se21 -0.00036 -0.00403 0.00217
Se22 0.00027 0.00011 0.00101
Se23 0.00043 -0.00099 0.00163
Se24 -0.00492 0.15629 0.02704

Si5 moved by 0.00198 -0.01487 0.00000; energy -165090.917418
F1 -0.00064 0.00049 -0.00022
F2 0.00033 0.00013 0.00739
Si1 -0.00013 -0.00042 -0.00057
Si2 -0.00006 -0.00464 0.00372
Si3 -0.00031 -0.00022 -0.00011
Si4 -0.00023 0.00029 -0.00817
Si5 -0.01811 0.27406 0.02534
Si6 -0.00001 -0.00264 -0.00242
Si7 -0.00033 -0.00663 0.00510
Si8 0.00002 -0.00144 0.00011
Fe1 -0.00011 -0.00067 -0.00020
Fe2 -0.00063 -0.00282 0.00087
Fe3 0.00041 -0.00010 -0.00086
Fe4 -0.00005 -0.02209 0.00392
Fe5 0.00093 -0.00610 0.00147
Fe6 -0.00011 -0.00196 0.00121
Se1 -0.00011 0.00315 -0.00244
Se2 0.00024 0.00015 0.00020
Se3 -0.00017 0.00003 0.00037
Se4 0.00012 0.00001 0.00127
Se5 0.00005 0.00070 0.00042
Se6 0.00026 0.00015 -0.00025
Se7 0.00054 0.00014 -0.00033
Se8 0.00063 0.00001 0.00196
Se9 -0.00021 -0.00018 0.00012
Se10 -0.00008 0.00017 0.00123
Se11 0.00000 0.00140 -0.00329
Se12 0.00020 0.00069 -0.00008
Se13 0.00000 0.00036 0.00081
Se14 -0.00042 0.00250 -0.00343
Se15 0.01168 -0.05188 -0.05349
Se16 0.00000 0.00107 0.00023
Se17 0.00194 -0.03733 0.05321
Se18 0.00018 0.00271 -0.00008
Se19 0.00026 0.00262 -0.00190
Se20 -0.00049 0.01023 -0.00125
Se21 0.00017 0.00354 -0.00175
Se22 0.00027 0.00106 -0.00033
Se23 0.00001 0.00106 0.00070
Se24 0.00396 -0.16761 -0.02851

Si5 moved by -0.00004 -0.00219 0.01484; energy -165090.917509
F1 -0.00064 0.00036 0.00040
F2 0.00041 0.00016 -0.00281
Si1 -0.00010 -0.00022 -0.00090
Si2 -0.00001 -0.00157 0.00078
Si3 -0.00036 0.00076 0.00072
Si4 -0.00027 -0.00203 0.00367
Si5 0.00119 0.01215 -0.24855
Si6 0.00009 -0.00055 -0.00391
Si7 -0.00027 -0.00366 -0.00137
Si8 0.00002 -0.00192 -0.00081
Fe1 -0.00011 -0.00043 -0.00001
Fe2 -0.00064 -0.00121 0.00028
Fe3 0.00038 -0.00064 0.00050
Fe4 0.00042 -0.00431 -0.02112
Fe5 0.00040 -0.00633 -0.00134
Fe6 -0.00011 -0.00167 -0.00043
Se1 -0.00011 0.00183 -0.00129
Se2 0.00023 0.00023 -0.00009
Se3 -0.00014 0.00000 0.00040
Se4 0.00011 0.00137 -0.00081
Se5 0.00005 0.00011 0.00035
Se6 0.00037 -0.00023 0.00086
Se7 0.00063 -0.00028 -0.00058
Se8 0.00066 -0.00068 0.00108
Se9 -0.00022 -0.00034 -0.00043
Se10 -0.00008 0.00134 -0.00065
Se11 -0.00004 0.00055 -0.00089
Se12 0.00018 0.00067 -0.00008
Se13 -0.00024 0.00246 -0.00001
Se14 -0.00029 0.00127 0.00341
Se15 -0.00080 0.04522 0.10536
Se16 0.00000 0.00113 0.00048
Se17 -0.00043 -0.05717 0.13480
Se18 0.00002 0.00066 0.00142
Se19 0.00020 0.00100 0.00060
Se20 -0.00035 -0.00421 0.00443
Se21 0.00002 0.00365 0.00031
Se22 0.00028 0.00123 0.00030
Se23 0.00039 0.00006 0.00307
Se24 -0.00085 0.01125 0.02281

Si5 moved by 0.00004 0.00219 -0.01484; energy -165090.917402
F1 -0.00065 0.00015 0.00079
F2 0.00040 0.00021 0.00449
Si1 -0.00010 -0.00033 -0.00115
Si2 -0.00004 0.00109 -0.00312
Si3 -0.00036 0.00055 -0.00006
Si4 -0.00023 -0.00079 -0.00524
Si5 -0.00053 -0.02111 0.25595
Si6 0.00007 0.00081 0.00177
Si7 -0.00047 0.00533 0.00086
Si8 0.00004 -0.00174 -0.00192
Fe1 -0.00010 -0.00037 -0.00030
Fe2 -0.00065 0.00039 -0.00047
Fe3 0.00048 -0.00049 -0.00079
Fe4 -0.00103 0.00484 0.02169
Fe5 0.00061 0.00590 -0.00053
Fe6 -0.00011 0.00111 -0.00013
Se1 -0.00012 0.00007 0.00041
Se2 0.00023 0.00011 0.00039
Se3 -0.00014 0.00006 0.00055
Se4 0.00008 0.00057 0.00094
Se5 0.00004 0.00027 0.00073
Se6 0.00039 -0.00066 -0.00112
Se7 0.00061 -0.00042 0.00029
Se8 0.00067 -0.00124 -0.00055
Se9 -0.00020 -0.00024 0.00009
Se10 -0.00009 0.00061 0.00075
Se11 -0.00002 -0.00010 0.00176
Se12 0.00013 0.00078 0.00070
Se13 -0.00011 -0.00060 -0.00032
Se14 -0.00092 -0.00213 -0.00289
Se15 0.00088 -0.04245 -0.10394
Se16 0.00002 0.00135 0.00073
Se17 0.00175 0.06126 -0.14303
Se18 0.00017 -0.00067 -0.00056
Se19 0.00012 -0.00194 -0.00054
Se20 -0.00073 0.00370 -0.00367
Se21 -0.00021 -0.00391 -0.00008
Se22 0.00026 -0.00011 0.00037
Se23 -0.00006 -0.00002 -0.00086
Se24 -0.00010 -0.00981 -0.02202

Si6 moved by 0.01500 0.00000 0.00006; energy -165090.918286
F1 -0.00064 0.00026 0.00056
F2 0.00039 0.00021 0.00093
Si1 -0.00016 -0.00028 -0.00101
Si2 -0.00003 -0.00034 -0.00106
Si3 -0.00039 0.00062 0.00029
Si4 -0.00026 -0.00144 -0.00089
Si5 0.00041 0.00030 0.00011
Si6 -0.14182 0.00364 -0.00246
Si7 -0.00039 0.00045 0.00009
Si8 0.00002 -0.00179 -0.00131
Fe1 -0.00010 -0.00040 -0.00016
Fe2 -0.00064 -0.00047 -0.00007
Fe3 0.00034 -0.00052 -0.00021
Fe4 -0.00031 0.00011 0.00014
Fe5 0.00292 -0.00052 -0.00109
Fe6 -0.00002 -0.00032 -0.00023
Se1 -0.00011 0.00100 -0.00049
Se2 0.00029 0.00017 0.00016
Se3 -0.00019 0.00003 0.00047
Se4 0.00054 0.00095 0.00010
Se5 0.00009 0.00020 0.00054
Se6 0.11951 -0.00294 0.00203
Se7 0.00062 -0.00035 -0.00013
Se8 0.00067 -0.00094 0.00030
Se9 0.00000 -0.00028 -0.00017
Se10 0.00022 0.00095 0.00008
Se11 -0.00003 0.00025 0.00036
Se12 0.00016 0.00073 0.00029
Se13 0.00708 -0.00043 -0.00112
Se14 -0.00072 -0.00015 0.00011
Se15 0.00007 0.00029 0.00033
Se16 0.00005 0.00122 0.00062
Se17 0.00064 -0.00077 0.00006
Se18 0.00010 0.00004 0.00043
Se19 -0.00023 -0.00032 0.00002
Se20 -0.00095 -0.00014 0.00043
Se21 -0.00012 0.00001 0.00002
Se22 0.00028 0.00056 0.00032
Se23 0.01295 0.00060 0.00124
Se24 -0.00023 -0.00020 0.00035

Si6 moved by -0.01500 0.00000 -0.00006; energy -165090.918284
F1 -0.00065 0.00027 0.00055
F2 0.00043 0.00016 0.00089
Si1 -0.00003 -0.00027 -0.00101
Si2 -0.00002 -0.00034 -0.00106
Si3 -0.00032 0.00062 0.00031
Si4 -0.00024 -0.00135 -0.00085
Si5 0.00031 0.00012 0.00009
Si6 0.14201 0.00310 -0.00385
Si7 -0.00037 0.00057 0.00000
Si8 0.00003 -0.00182 -0.00131
Fe1 -0.00010 -0.00041 -0.00015
Fe2 -0.00064 -0.00047 -0.00008
Fe3 0.00051 -0.00060 -0.00014
Fe4 -0.00037 0.00016 0.00011
Fe5 -0.00198 0.00023 -0.00089
Fe6 -0.00019 -0.00033 -0.00022
Se1 -0.00011 0.00101 -0.00050
Se2 0.00017 0.00017 0.00016
Se3 -0.00010 0.00002 0.00048
Se4 -0.00035 0.00096 0.00008
Se5 0.00000 0.00019 0.00053
Se6 -0.11876 -0.00364 0.00124
Se7 0.00061 -0.00031 -0.00016
Se8 0.00067 -0.00094 0.00031
Se9 -0.00042 -0.00028 -0.00017
Se10 -0.00038 0.00099 0.00004
Se11 -0.00003 0.00025 0.00037
Se12 0.00016 0.00073 0.00031
Se13 -0.00741 0.00165 0.00040
Se14 -0.00054 -0.00023 0.00014
Se15 0.00004 0.00031 0.00037
Se16 -0.00002 0.00123 0.00058
Se17 0.00071 -0.00071 0.00004
Se18 0.00010 0.00004 0.00043
Se19 0.00054 -0.00038 -0.00011
Se20 -0.00013 -0.00032 0.00039
Se21 -0.00008 -0.00003 0.00005
Se22 0.00025 0.00056 0.00031
Se23 -0.01260 -0.00089 0.00202
Se24 -0.00068 -0.00003 0.00029

Si6 moved by -0.00198 0.01487 0.00000; energy -165090.917597
F1 -0.00065 0.00034 0.00055
F2 0.00042 -0.00060 0.00203
Si1 -0.00017 0.00186 -0.00103
Si2 -0.00003 -0.00061 -0.00071
Si3 -0.00029 -0.00146 -0.00288
Si4 -0.00024 0.00321 -0.00349
Si5 0.00072 0.00278 -0.00020
Si6 0.01806 -0.24127 0.06499
Si7 -0.00039 -0.00171 0.00100
Si8 0.00003 -0.00189 -0.00135
Fe1 -0.00008 -0.00138 -0.00164
Fe2 -0.00065 -0.00074 0.00015
Fe3 0.00033 0.00062 -0.00157
Fe4 -0.00036 0.00108 0.00041
Fe5 -0.00114 0.00627 -0.00637
Fe6 -0.00012 -0.00062 -0.00014
Se1 -0.00011 0.00122 -0.00057
Se2 0.00022 0.00003 0.00113
Se3 -0.00019 -0.00059 0.00144
Se4 0.00020 -0.00173 0.00126
Se5 0.00004 0.00026 0.00044
Se6 -0.01373 0.12442 -0.06232
Se7 0.00048 0.00137 0.00127
Se8 0.00065 -0.00059 0.00015
Se9 -0.00021 -0.00067 0.00131
Se10 -0.00003 -0.00012 0.00028
Se11 -0.00003 0.00049 0.00014
Se12 0.00022 -0.00021 0.00069
Se13 -0.00305 0.06871 0.04351
Se14 -0.00058 0.00077 -0.00019
Se15 0.00009 -0.00101 0.00046
Se16 0.00001 0.00130 0.00071
Se17 0.00067 -0.00131 0.00009
Se18 0.00009 0.00012 0.00034
Se19 0.00024 0.00010 -0.00009
Se20 0.00043 0.01623 -0.01258
Se21 -0.00010 0.00062 -0.00080
Se22 0.00027 0.00064 0.00028
Se23 -0.00005 0.02303 -0.02555
Se24 -0.00099 0.00102 -0.00117

Si6 moved by 0.00198 -0.01487 0.00000; energy -165090.917503
F1 -0.00065 0.00020 0.00054
F2 0.00039 0.00099 -0.00019
Si1 -0.00003 -0.00244 -0.00096
Si2 -0.00002 -0.00008 -0.00138
Si3 -0.00042 0.00266 0.00342
Si4 -0.00026 -0.00600 0.00173
Si5 0.00002 -0.00244 0.00039
Si6 -0.01947 0.23860 -0.07313
Si7 -0.00038 0.00271 -0.00089
Si8 0.00003 -0.00173 -0.00125
Fe1 -0.00012 0.00057 0.00131
Fe2 -0.00063 -0.00021 -0.00029
Fe3 0.00052 -0.00173 0.00119
Fe4 -0.00032 -0.00083 -0.00017
Fe5 0.00213 -0.00654 0.00440
Fe6 -0.00009 -0.00003 -0.00030
Se1 -0.00012 0.00080 -0.00043
Se2 0.00023 0.00029 -0.00078
Se3 -0.00010 0.00065 -0.00048
Se4 -0.00001 0.00365 -0.00105
Se5 0.00005 0.00018 0.00058
Se6 0.01603 -0.12677 0.06453
Se7 0.00076 -0.00201 -0.00154
Se8 0.00068 -0.00128 0.00047
Se9 -0.00021 0.00009 -0.00164
Se10 -0.00014 0.00207 -0.00016
Se11 -0.00003 0.00002 0.00056
Se12 0.00010 0.00167 -0.00008
Se13 0.00272 -0.06242 -0.04063
Se14 -0.00067 -0.00114 0.00044
Se15 0.00002 0.00160 0.00027
Se16 0.00002 0.00115 0.00049
Se17 0.00067 -0.00013 0.00000
Se18 0.00010 -0.00003 0.00052
Se19 0.00007 -0.00079 0.00002
Se20 -0.00154 -0.01633 0.01304
Se21 -0.00010 -0.00064 0.00086
Se22 0.00027 0.00048 0.00035
Se23 0.00046 -0.02355 0.02840
Se24 0.00005 -0.00127 0.00185

Si6 moved by -0.00004 -0.00219 0.01484; energy -165090.917300
F1 -0.00064 0.00060 0.00019
F2 0.00041 0.00101 0.00055
Si1 -0.00007 -0.00106 -0.00072
Si2 -0.00002 -0.00044 -0.00084
Si3 -0.00037 0.00125 0.00170
Si4 -0.00024 -0.00481 -0.00016
Si5 0.00110 0.00072 -0.00256
Si6 0.00211 0.10385 -0.26242
Si7 -0.00037 0.00115 0.00078
Si8 0.00002 -0.00312 -0.00096
Fe1 -0.00011 -0.00007 0.00055
Fe2 -0.00064 -0.00058 -0.00002
Fe3 0.00045 -0.00140 0.00053
Fe4 -0.00029 0.00167 -0.00059
Fe5 0.00003 -0.01391 0.00095
Fe6 -0.00012 -0.00032 -0.00044
Se1 -0.00011 0.00121 -0.00076
Se2 0.00023 0.00029 -0.00026
Se3 -0.00012 0.00026 0.00003
Se4 0.00008 0.00247 -0.00033
Se5 0.00004 0.00011 0.00050
Se6 0.00055 -0.08833 0.06951
Se7 0.00067 -0.00118 -0.00082
Se8 0.00067 -0.00103 0.00070
Se9 -0.00022 0.00028 -0.00093
Se10 -0.00013 0.00193 -0.00016
Se11 -0.00003 0.00018 0.00024
Se12 0.00014 0.00114 -0.00009
Se13 -0.00182 0.02423 0.04766
Se14 -0.00055 -0.00128 -0.00027
Se15 -0.00008 -0.00176 0.00270
Se16 0.00001 0.00195 0.00056
Se17 0.00055 -0.00184 0.00143
Se18 0.00009 0.00005 0.00030
Se19 0.00030 -0.00006 0.00100
Se20 0.00109 -0.00631 -0.01238
Se21 -0.00009 -0.00029 0.00019
Se22 0.00028 0.00090 0.00036
Se23 -0.00123 -0.01942 0.15664
Se24 -0.00158 0.00199 -0.00234

Si6 moved by 0.00004 0.00219 -0.01484; energy -165090.917200
F1 -0.00065 0.00003 0.00077
F2 0.00040 -0.00066 0.00141
Si1 -0.00013 0.00051 -0.00123
Si2 -0.00003 -0.00038 -0.00108
Si3 -0.00034 -0.00005 -0.00111
Si4 -0.00026 0.00211 -0.00174
Si5 -0.00035 -0.00091 0.00268
Si6 -0.00210 -0.10510 0.27327
Si7 -0.00040 0.00006 -0.00072
Si8 0.00003 -0.00074 -0.00151
Fe1 -0.00009 -0.00076 -0.00086
Fe2 -0.00065 -0.00047 -0.00008
Fe3 0.00040 0.00031 -0.00089
Fe4 -0.00039 -0.00148 0.00077
Fe5 0.00109 0.01451 -0.00321
Fe6 -0.00010 -0.00034 0.00004
Se1 -0.00011 0.00093 -0.00034
Se2 0.00023 0.00005 0.00058
Se3 -0.00017 -0.00021 0.00091
Se4 0.00012 -0.00059 0.00054
Se5 0.00005 0.00032 0.00053
Se6 0.00022 0.08617 -0.07061
Se7 0.00056 0.00054 0.00052
Se8 0.00066 -0.00080 0.00003
Se9 -0.00019 -0.00083 0.00061
Se10 -0.00004 -0.00004 0.00031
Se11 -0.00003 0.00035 0.00036
Se12 0.00018 0.00031 0.00066
Se13 0.00155 -0.02224 -0.04780
Se14 -0.00071 0.00095 0.00053
Se15 0.00021 0.00240 -0.00187
Se16 0.00002 0.00064 0.00059
Se17 0.00077 0.00053 -0.00131
Se18 0.00011 0.00009 0.00051
Se19 0.00001 -0.00071 -0.00103
Se20 -0.00231 0.00622 0.01273
Se21 -0.00011 0.00020 -0.00012
Se22 0.00026 0.00026 0.00028
Se23 0.00168 0.02100 -0.16649
Se24 0.00058 -0.00219 0.00335

Si7 moved by 0.01500 0.00000 0.00006; energy -165090.918457
F1 -0.00062 0.00027 0.00056
F2 0.00041 0.00018 0.00093
Si1 -0.00010 -0.00027 -0.00101
Si2 -0.00003 -0.00033 -0.00107
Si3 -0.00034 0.00062 0.00029
Si4 -0.00025 -0.00138 -0.00090
Si5 -0.00006 0.00008 0.00017
Si6 0.00008 0.00013 -0.00102
Si7 -0.11856 0.00216 0.00246
Si8 -0.00022 -0.00181 -0.00131
Fe1 -0.00010 -0.00040 -0.00016
Fe2 -0.00065 -0.00047 -0.00009
Fe3 0.00043 -0.00056 -0.00018
Fe4 0.00097 0.00014 0.00024
Fe5 0.00051 -0.00019 -0.00097
Fe6 0.00065 -0.00033 -0.00026
Se1 0.00017 0.00099 -0.00050
Se2 0.00023 0.00017 0.00017
Se3 -0.00015 0.00003 0.00048
Se4 0.00009 0.00095 0.00010
Se5 0.00004 0.00020 0.00054
Se6 0.00039 -0.00045 -0.00014
Se7 0.00060 -0.00033 -0.00013
Se8 0.00045 -0.00093 0.00031
Se9 -0.00020 -0.00028 -0.00016
Se10 -0.00008 0.00096 0.00007
Se11 -0.00002 0.00025 0.00037
Se12 0.00017 0.00073 0.00031
Se13 -0.00021 0.00089 -0.00018
Se14 0.01553 -0.00021 -0.00093
Se15 -0.00003 0.00019 0.00051
Se16 -0.00111 0.00122 0.00059
Se17 -0.00135 -0.00051 0.00017
Se18 0.00017 0.00003 0.00043
Se19 0.01427 -0.00066 0.00013
Se20 -0.00047 -0.00021 0.00037
Se21 0.08918 -0.00137 -0.00191
Se22 0.00082 0.00055 0.00032
Se23 0.00009 0.00001 0.00111
Se24 -0.00072 -0.00005 0.00027

Si7 moved by -0.01500 0.00000 -0.00006; energy -165090.918470
F1 -0.00067 0.00026 0.00055
F2 0.00040 0.00019 0.00089
Si1 -0.00010 -0.00028 -0.00101
Si2 -0.00002 -0.00034 -0.00105
Si3 -0.00037 0.00061 0.00029
Si4 -0.00025 -0.00139 -0.00085
Si5 0.00080 0.00032 0.00002
Si6 0.00010 0.00014 -0.00105
Si7 0.11773 0.00233 0.00347
Si8 0.00027 -0.00178 -0.00130
Fe1 -0.00010 -0.00040 -0.00016
Fe2 -0.00063 -0.00047 -0.00007
Fe3 0.00043 -0.00055 -0.00017
Fe4 -0.00171 0.00002 0.00010
Fe5 0.00046 -0.00019 -0.00099
Fe6 -0.00087 -0.00019 -0.00027
Se1 -0.00040 0.00104 -0.00049
Se2 0.00023 0.00017 0.00017
Se3 -0.00014 0.00003 0.00048
Se4 0.00009 0.00096 0.00009
Se5 0.00005 0.00020 0.00053
Se6 0.00038 -0.00045 -0.00013
Se7 0.00064 -0.00033 -0.00015
Se8 0.00088 -0.00095 0.00032
Se9 -0.00021 -0.00028 -0.00016
Se10 -0.00008 0.00096 0.00006
Se11 -0.00004 0.00025 0.00035
Se12 0.00015 0.00073 0.00029
Se13 -0.00014 0.00092 -0.00019
Se14 -0.01694 0.00029 0.00005
Se15 0.00023 0.00039 0.00021
Se16 0.00115 0.00121 0.00063
Se17 0.00288 -0.00094 -0.00007
Se18 0.00004 0.00005 0.00044
Se19 -0.01398 -0.00122 -0.00024
Se20 -0.00060 -0.00027 0.00040
Se21 -0.08942 -0.00145 -0.00277
Se22 -0.00028 0.00058 0.00031
Se23 0.00024 -0.00001 0.00112
Se24 -0.00017 -0.00017 0.00034

Si7 moved by -0.00198 0.01487 0.00000; energy -165090.917157
F1 -0.00066 0.00116 0.00139
F2 0.00040 -0.00008 0.00224
Si1 -0.00011 -0.00059 -0.00114
Si2 -0.00003 -0.00082 -0.00006
Si3 -0.00035 0.00054 0.00017
Si4 -0.00024 -0.00056 -0.00265
Si5 0.00042 0.00840 -0.00316
Si6 0.00003 -0.00231 -0.00151
Si7 0.01468 -0.27064 0.00450
Si8 0.00009 -0.00559 -0.00512
Fe1 -0.00010 -0.00046 -0.00023
Fe2 -0.00065 -0.00094 0.00013
Fe3 0.00040 -0.00028 -0.00037
Fe4 -0.00040 0.02213 -0.00369
Fe5 0.00051 -0.00081 -0.00062
Fe6 -0.00024 -0.00981 -0.02005
Se1 -0.00015 0.00239 -0.00112
Se2 0.00024 0.00014 0.00013
Se3 -0.00015 0.00009 0.00050
Se4 0.00012 0.00057 0.00038
Se5 0.00005 0.00036 0.00059
Se6 0.00037 0.00057 -0.00051
Se7 0.00060 -0.00034 -0.00018
Se8 0.00069 -0.00135 0.00142
Se9 -0.00019 -0.00032 -0.00007
Se10 -0.00008 0.00060 0.00034
Se11 -0.00003 0.00022 -0.00052
Se12 0.00018 0.00094 -0.00007
Se13 0.00001 0.00102 -0.00021
Se14 -0.00265 0.03401 -0.05292
Se15 -0.00008 -0.00357 0.00198
Se16 0.00011 0.00503 0.00323
Se17 0.00106 -0.00440 0.00255
Se18 0.00009 0.00048 0.00070
Se19 -0.00136 0.16757 0.01533
Se20 -0.00092 0.00194 0.00051
Se21 -0.01171 0.05606 0.05268
Se22 0.00014 0.00076 0.00323
Se23 0.00060 0.00099 0.00242
Se24 -0.00070 -0.00309 -0.00022

Si7 moved by 0.00198 -0.01487 0.00000; energy -165090.917457
F1 -0.00063 0.00049 -0.00132
F2 0.00041 0.00041 -0.00026
Si1 -0.00010 0.00021 -0.00039
Si2 -0.00003 -0.00041 -0.00126
Si3 -0.00035 0.00034 0.00029
Si4 -0.00026 -0.00198 0.00067
Si5 0.00035 -0.00722 0.00351
Si6 0.00015 0.00216 -0.00182
Si7 -0.01636 0.26565 -0.00783
Si8 -0.00003 -0.00255 0.00329
Fe1 -0.00011 -0.00055 -0.00003
Fe2 -0.00064 -0.00052 0.00006
Fe3 0.00042 -0.00071 0.00005
Fe4 -0.00027 -0.02057 0.00363
Fe5 0.00047 -0.00056 -0.00161
Fe6 0.00001 0.00936 0.01897
Se1 -0.00007 0.00038 -0.00053
Se2 0.00023 0.00026 0.00023
Se3 -0.00015 -0.00011 0.00034
Se4 0.00010 0.00121 -0.00013
Se5 0.00005 0.00026 0.00022
Se6 0.00041 -0.00128 0.00055
Se7 0.00061 -0.00018 -0.00017
Se8 0.00063 -0.00028 -0.00004
Se9 -0.00022 -0.00018 -0.00027
Se10 -0.00008 0.00125 -0.00018
Se11 -0.00003 0.00031 0.00080
Se12 0.00016 0.00035 0.00040
Se13 -0.00032 0.00143 0.00017
Se14 0.00136 -0.03643 0.05629
Se15 0.00017 0.00386 -0.00107
Se16 -0.00010 -0.00017 -0.00243
Se17 0.00030 0.00252 -0.00225
Se18 0.00010 -0.00029 -0.00036
Se19 0.00185 -0.16009 -0.01429
Se20 -0.00025 -0.00218 0.00089
Se21 0.01232 -0.05712 -0.05230
Se22 0.00038 0.00125 -0.00253
Se23 -0.00016 -0.00076 0.00037
Se24 -0.00034 0.00243 0.00032

Si7 moved by -0.00004 -0.00219 0.01484; energy -165090.917345
F1 -0.00064 0.00200 -0.00041
F2 0.00042 0.00034 -0.00016
Si1 -0.00011 -0.00030 -0.00048
Si2 -0.00004 -0.00122 0.00083
Si3 -0.00033 0.00024 0.00020
Si4 -0.00026 -0.00177 0.00052
Si5 0.00043 -0.00686 -0.00120
Si6 0.00014 0.00134 -0.00039
Si7 0.00062 0.05117 -0.28086
Si8 0.00002 -0.00613 -0.00149
Fe1 -0.00011 -0.00058 -0.00004
Fe2 -0.00065 -0.00123 0.00036
Fe3 0.00037 -0.00047 0.00011
Fe4 0.00003 -0.01053 -0.01974
Fe5 0.00045 0.00053 -0.00183
Fe6 -0.00019 -0.01765 0.00996
Se1 -0.00012 0.00290 -0.00075
Se2 0.00023 0.00022 0.00016
Se3 -0.00015 -0.00001 0.00031
Se4 0.00012 0.00108 -0.00018
Se5 0.00005 0.00048 0.00018
Se6 0.00040 -0.00107 0.00011
Se7 0.00059 -0.00020 -0.00032
Se8 0.00064 -0.00106 0.00209
Se9 -0.00021 -0.00018 -0.00029
Se10 -0.00008 0.00115 -0.00020
Se11 -0.00002 0.00026 -0.00027
Se12 0.00020 0.00072 -0.00042
Se13 -0.00030 0.00066 -0.00051
Se14 -0.00197 -0.05755 0.16330
Se15 0.00027 0.00553 0.00035
Se16 0.00002 0.00396 0.00150
Se17 0.00072 0.00329 0.00313
Se18 0.00012 -0.00022 -0.00134
Se19 0.00007 -0.01469 0.01612
Se20 -0.00025 -0.00214 0.00044
Se21 -0.00042 0.04412 0.10718
Se22 0.00029 0.00155 0.00098
Se23 -0.00012 0.00015 0.00091
Se24 -0.00025 0.00217 0.00211

Si7 moved by 0.00004 0.00219 -0.01484; energy -165090.917137
F1 -0.00066 -0.00118 0.00127
F2 0.00040 0.00002 0.00194
Si1 -0.00009 -0.00021 -0.00142
Si2 -0.00001 0.00050 -0.00283
Si3 -0.00038 0.00093 0.00039
Si4 -0.00024 -0.00098 -0.00222
Si5 0.00029 0.00669 0.00174
Si6 0.00004 -0.00122 -0.00214
Si7 -0.00127 -0.04017 0.27144
Si8 0.00004 0.00130 -0.00094
Fe1 -0.00010 -0.00029 -0.00025
Fe2 -0.00063 0.00023 -0.00042
Fe3 0.00047 -0.00062 -0.00042
Fe4 -0.00072 0.01085 0.01967
Fe5 0.00053 -0.00121 -0.00029
Fe6 -0.00003 0.01719 -0.01052
Se1 -0.00011 -0.00074 -0.00035
Se2 0.00023 0.00014 0.00016
Se3 -0.00014 0.00005 0.00062
Se4 0.00007 0.00081 0.00035
Se5 0.00004 -0.00003 0.00081
Se6 0.00037 0.00022 -0.00027
Se7 0.00065 -0.00044 0.00000
Se8 0.00069 -0.00079 -0.00131
Se9 -0.00020 -0.00038 -0.00005
Se10 -0.00009 0.00076 0.00032
Se11 -0.00005 0.00022 0.00094
Se12 0.00012 0.00070 0.00094
Se13 -0.00004 0.00142 0.00024
Se14 0.00070 0.05119 -0.15293
Se15 -0.00020 -0.00472 0.00033
Se16 0.00001 -0.00085 -0.00044
Se17 0.00060 -0.00445 -0.00311
Se18 0.00007 0.00028 0.00205
Se19 0.00024 0.01225 -0.01561
Se20 -0.00084 0.00169 0.00056
Se21 0.00023 -0.04675 -0.10787
Se22 0.00025 -0.00019 -0.00031
Se23 0.00048 -0.00007 0.00152
Se24 -0.00069 -0.00216 -0.00160

Si8 moved by 0.01500 0.00000 0.00006; energy -165090.918272
F1 0.01544 -0.00051 0.00240
F2 0.00041 0.00018 0.00091
Si1 -0.00008 -0.00027 -0.00100
Si2 -0.00002 -0.00035 -0.00106
Si3 -0.00035 0.00061 0.00029
Si4 -0.00025 -0.00139 -0.00087
Si5 0.00037 0.00021 0.00008
Si6 0.00008 0.00014 -0.00104
Si7 -0.00063 0.00050 0.00003
Si8 -0.14370 -0.00335 -0.00645
Fe1 -0.00010 -0.00040 -0.00016
Fe2 -0.00063 -0.00048 -0.00008
Fe3 0.00043 -0.00056 -0.00017
Fe4 -0.00032 0.00014 0.00012
Fe5 0.00051 -0.00019 -0.00098
Fe6 0.00070 -0.00050 -0.00016
Se1 -0.00009 0.00103 -0.00050
Se2 0.00023 0.00017 0.00017
Se3 -0.00016 0.00003 0.00047
Se4 0.00009 0.00095 0.00009
Se5 0.00004 0.00020 0.00053
Se6 0.00039 -0.00045 -0.00013
Se7 0.00061 -0.00033 -0.00014
Se8 0.00064 -0.00093 0.00031
Se9 -0.00021 -0.00028 -0.00016
Se10 -0.00008 0.00096 0.00006
Se11 0.00000 0.00026 0.00036
Se12 0.00016 0.00072 0.00030
Se13 -0.00017 0.00091 -0.00018
Se14 -0.00050 -0.00019 0.00013
Se15 0.00010 0.00029 0.00035
Se16 0.01467 0.00196 0.00073
Se17 0.00074 -0.00075 0.00005
Se18 -0.00031 0.00006 0.00042
Se19 0.00020 -0.00033 -0.00004
Se20 -0.00053 -0.00024 0.00038
Se21 0.00073 -0.00002 0.00005
Se22 0.11185 0.00228 0.00344
Se23 0.00017 0.00000 0.00112
Se24 -0.00040 -0.00011 0.00030

Si8 moved by -0.01500 0.00000 -0.00006; energy -165090.918271
F1 -0.01675 -0.00066 0.00259
F2 0.00041 0.00019 0.00091
Si1 -0.00012 -0.00027 -0.00100
Si2 -0.00003 -0.00034 -0.00107
Si3 -0.00036 0.00061 0.00029
Si4 -0.00025 -0.00139 -0.00087
Si5 0.00035 0.00020 0.00010
Si6 0.00009 0.00014 -0.00102
Si7 -0.00014 0.00048 0.00005
Si8 0.14379 -0.00329 -0.00551
Fe1 -0.00010 -0.00040 -0.00016
Fe2 -0.00065 -0.00048 -0.00007
Fe3 0.00043 -0.00056 -0.00017
Fe4 -0.00035 0.00013 0.00012
Fe5 0.00046 -0.00019 -0.00097
Fe6 -0.00092 -0.00031 -0.00020
Se1 -0.00014 0.00101 -0.00049
Se2 0.00023 0.00017 0.00017
Se3 -0.00013 0.00003 0.00048
Se4 0.00009 0.00095 0.00009
Se5 0.00005 0.00020 0.00053
Se6 0.00038 -0.00045 -0.00014
Se7 0.00062 -0.00032 -0.00014
Se8 0.00069 -0.00093 0.00031
Se9 -0.00021 -0.00028 -0.00016
Se10 -0.00008 0.00096 0.00006
Se11 -0.00006 0.00025 0.00036
Se12 0.00016 0.00072 0.00030
Se13 -0.00018 0.00090 -0.00019
Se14 -0.00075 -0.00018 0.00011
Se15 0.00001 0.00029 0.00036
Se16 -0.01463 0.00179 0.00052
Se17 0.00062 -0.00073 0.00006
Se18 0.00050 0.00003 0.00044
Se19 0.00011 -0.00032 -0.00006
Se20 -0.00053 -0.00024 0.00038
Se21 -0.00093 -0.00001 0.00002
Se22 -0.11133 0.00240 0.00254
Se23 0.00016 0.00000 0.00111
Se24 -0.00052 -0.00011 0.00031

Si8 moved by -0.00198 0.01487 0.00000; energy -165090.916700
F1 -0.00179 0.11639 -0.16921
F2 0.00040 0.00016 0.00088
Si1 -0.00007 0.00007 -0.00133
Si2 0.00000 0.00571 -0.00575
Si3 -0.00039 0.00258 0.00035
Si4 -0.00025 -0.00143 -0.00079
Si5 0.00034 0.00013 -0.00012
Si6 0.00011 -0.00004 -0.00253
Si7 -0.00034 0.00081 -0.00452
Si8 0.01901 -0.35865 0.09813
Fe1 -0.00009 -0.00117 -0.00063
Fe2 -0.00066 0.00265 -0.00169
Fe3 0.00047 -0.00050 -0.00033
Fe4 -0.00036 0.00204 -0.00073
Fe5 0.00049 -0.00173 -0.00116
Fe6 -0.00022 -0.01348 -0.02145
Se1 -0.00012 0.00081 0.00119
Se2 0.00020 -0.00028 -0.00057
Se3 -0.00012 -0.00068 0.00090
Se4 0.00004 0.00103 0.00013
Se5 0.00005 0.00027 0.00042
Se6 0.00038 -0.00031 0.00023
Se7 0.00068 -0.00139 0.00045
Se8 0.00071 -0.00306 -0.00026
Se9 -0.00022 -0.00074 0.00044
Se10 -0.00010 0.00098 0.00006
Se11 -0.00004 -0.00179 0.00199
Se12 0.00012 0.00089 0.00067
Se13 -0.00017 0.00155 -0.00002
Se14 -0.00067 -0.00035 0.00134
Se15 0.00004 0.00010 0.00015
Se16 -0.00208 0.17565 0.03259
Se17 0.00070 -0.00106 0.00025
Se18 0.00011 -0.00245 0.00295
Se19 0.00005 0.00208 0.00211
Se20 -0.00047 -0.00024 0.00082
Se21 -0.00025 -0.00171 0.00333
Se22 -0.01522 0.07653 0.05976
Se23 0.00014 0.00058 0.00188
Se24 -0.00042 0.00007 0.00007

Si8 moved by 0.00198 -0.01487 0.00000; energy -165090.916533
F1 0.00093 -0.11558 0.16361
F2 0.00042 0.00018 0.00108
Si1 -0.00013 -0.00053 -0.00040
Si2 -0.00006 -0.00666 0.00404
Si3 -0.00032 -0.00160 0.00013
Si4 -0.00025 -0.00119 -0.00114
Si5 0.00042 0.00117 0.00023
Si6 0.00007 0.00011 -0.00017
Si7 -0.00041 0.00376 0.00342
Si8 -0.01818 0.36673 -0.09386
Fe1 -0.00012 0.00026 0.00034
Fe2 -0.00063 -0.00387 0.00173
Fe3 0.00036 -0.00053 -0.00002
Fe4 -0.00033 -0.00090 0.00081
Fe5 0.00048 0.00082 -0.00089
Fe6 0.00001 0.01307 0.02174
Se1 -0.00010 0.00158 -0.00254
Se2 0.00026 0.00065 0.00095
Se3 -0.00018 0.00071 -0.00001
Se4 0.00017 0.00079 0.00011
Se5 0.00005 0.00026 0.00050
Se6 0.00039 -0.00049 -0.00034
Se7 0.00054 0.00083 -0.00076
Se8 0.00062 0.00130 0.00131
Se9 -0.00019 0.00022 -0.00077
Se10 -0.00006 0.00089 0.00009
Se11 -0.00002 0.00226 -0.00152
Se12 0.00021 0.00048 -0.00024
Se13 -0.00015 0.00057 -0.00016
Se14 -0.00056 -0.00108 -0.00046
Se15 0.00005 0.00017 0.00074
Se16 0.00188 -0.18459 -0.03313
Se17 0.00065 -0.00080 0.00007
Se18 0.00008 0.00249 -0.00236
Se19 0.00026 -0.00481 -0.00186
Se20 -0.00065 -0.00008 0.00028
Se21 0.00007 0.00064 -0.00286
Se22 0.01473 -0.07601 -0.05851
Se23 0.00026 -0.00046 0.00063
Se24 -0.00058 -0.00078 0.00018

Si8 moved by -0.00004 -0.00219 0.01484; energy -165090.915107
F1 -0.00240 -0.17702 0.39543
F2 0.00042 0.00014 0.00066
Si1 -0.00015 0.00067 0.00204
Si2 -0.00001 -0.00310 -0.00609
Si3 -0.00031 -0.00288 0.00004
Si4 -0.00025 -0.00105 -0.00067
Si5 0.00031 -0.00115 0.00045
Si6 0.00008 0.00008 -0.00065
Si7 -0.00039 -0.00326 -0.00035
Si8 0.00212 0.13635 -0.54072
Fe1 -0.00013 -0.00043 0.00090
Fe2 -0.00064 -0.00219 0.00138
Fe3 0.00033 -0.00037 0.00035
Fe4 -0.00034 -0.00025 0.00007
Fe5 0.00048 0.00001 -0.00091
Fe6 -0.00019 -0.02101 0.00746
Se1 -0.00010 0.00141 0.00046
Se2 0.00025 0.00105 0.00156
Se3 -0.00019 0.00079 -0.00071
Se4 0.00020 0.00066 0.00005
Se5 0.00006 0.00095 -0.00065
Se6 0.00038 -0.00044 -0.00028
Se7 0.00052 0.00105 -0.00043
Se8 0.00064 -0.00007 -0.00015
Se9 -0.00020 0.00062 -0.00110
Se10 -0.00005 0.00091 0.00007
Se11 -0.00003 0.00125 0.00139
Se12 0.00023 -0.00069 -0.00050
Se13 -0.00020 0.00088 -0.00037
Se14 -0.00068 0.00123 -0.00035
Se15 0.00008 0.00077 0.00003
Se16 -0.00003 -0.00326 0.02226
Se17 0.00072 -0.00049 -0.00033
Se18 0.00011 0.00088 0.00269
Se19 0.00019 0.00236 0.00163
Se20 -0.00044 -0.00046 0.00017
Se21 -0.00008 0.00085 0.00082
Se22 -0.00006 0.06453 0.11226
Se23 0.00010 0.00005 0.00103
Se24 -0.00034 0.00065 0.00103

Si8 moved by 0.00004 0.00219 -0.01484; energy -165090.915003
F1 0.00128 0.19735 -0.42935
F2 0.00039 0.00023 0.00117
Si1 -0.00005 -0.00124 -0.00405
Si2 -0.00004 0.00237 0.00407
Si3 -0.00040 0.00415 0.00051
Si4 -0.00025 -0.00172 -0.00109
Si5 0.00042 0.00167 -0.00028
Si6 0.00009 0.00016 -0.00152
Si7 -0.00038 0.00467 0.00028
Si8 -0.00226 -0.16294 0.57280
Fe1 -0.00008 -0.00040 -0.00122
Fe2 -0.00064 0.00121 -0.00151
Fe3 0.00052 -0.00073 -0.00070
Fe4 -0.00034 0.00063 0.00015
Fe5 0.00049 -0.00046 -0.00107
Fe6 -0.00002 0.02040 -0.00798
Se1 -0.00012 0.00068 -0.00150
Se2 0.00021 -0.00075 -0.00118
Se3 -0.00010 -0.00073 0.00169
Se4 -0.00001 0.00125 0.00014
Se5 0.00003 -0.00053 0.00171
Se6 0.00039 -0.00044 0.00004
Se7 0.00071 -0.00172 0.00014
Se8 0.00069 -0.00178 0.00083
Se9 -0.00022 -0.00119 0.00079
Se10 -0.00011 0.00101 0.00006
Se11 -0.00003 -0.00079 -0.00071
Se12 0.00009 0.00216 0.00109
Se13 -0.00014 0.00098 0.00003
Se14 -0.00057 -0.00173 0.00068
Se15 0.00002 -0.00022 0.00071
Se16 0.00006 0.00684 -0.02129
Se17 0.00064 -0.00103 0.00047
Se18 0.00008 -0.00083 -0.00187
Se19 0.00012 -0.00331 -0.00165
Se20 -0.00063 0.00001 0.00065
Se21 -0.00012 -0.00099 -0.00070
Se22 0.00061 -0.06129 -0.11111
Se23 0.00024 -0.00003 0.00125
Se24 -0.00058 -0.00092 -0.00045

Fe1 moved by 0.01500 0.00000 0.00006; energy -165090.918767
F1 -0.00065 0.00025 0.00059
F2 0.00027 0.00019 0.00090
Si1 0.00124 -0.00020 -0.00078
Si2 -0.00024 -0.00035 -0.00108
Si3 0.00084 0.00042 0.00063
Si4 -0.00010 -0.00139 -0.00084
Si5 0.00036 0.00022 0.00009
Si6 0.00009 0.00013 -0.00103
Si7 -0.00038 0.00050 0.00004
Si8 0.00003 -0.00178 -0.00134
Fe1 -0.07764 0.00060 0.00068
Fe2 -0.00065 -0.00051 -0.00008
Fe3 0.00041 -0.00060 -0.00015
Fe4 -0.00034 0.00014 0.00012
Fe5 0.00048 -0.00020 -0.00098
Fe6 -0.00011 -0.00032 -0.00024
Se1 -0.00005 0.00104 -0.00051
Se2 0.03405 0.00053 0.00042
Se3 0.00402 0.00010 0.00042
Se4 0.00003 0.00097 0.00009
Se5 0.03206 -0.00144 -0.00099
Se6 0.00040 -0.00045 -0.00014
Se7 0.00110 -0.00014 -0.00021
Se8 0.00068 -0.00092 0.00034
Se9 0.00384 -0.00020 -0.00015
Se10 -0.00043 0.00099 0.00007
Se11 0.00019 0.00023 0.00035
Se12 0.00102 0.00081 0.00024
Se13 -0.00022 0.00092 -0.00019
Se14 -0.00063 -0.00020 0.00012
Se15 0.00005 0.00029 0.00036
Se16 0.00002 0.00122 0.00061
Se17 0.00068 -0.00075 0.00006
Se18 0.00004 0.00004 0.00044
Se19 0.00016 -0.00035 -0.00004
Se20 -0.00050 -0.00024 0.00040
Se21 -0.00010 -0.00001 0.00003
Se22 0.00027 0.00056 0.00032
Se23 0.00016 0.00000 0.00111
Se24 -0.00046 -0.00011 0.00031

Fe1 moved by -0.01500 0.00000 -0.00006; energy -165090.918770
F1 -0.00065 0.00027 0.00055
F2 0.00054 0.00017 0.00088
Si1 -0.00143 -0.00015 -0.00136
Si2 0.00019 -0.00033 -0.00104
Si3 -0.00156 0.00065 -0.00001
Si4 -0.00040 -0.00134 -0.00087
Si5 0.00036 0.00021 0.00010
Si6 0.00009 0.00010 -0.00102
Si7 -0.00038 0.00050 0.00005
Si8 0.00003 -0.00181 -0.00131
Fe1 0.07745 -0.00146 -0.00115
Fe2 -0.00063 -0.00046 -0.00010
Fe3 0.00044 -0.00049 -0.00018
Fe4 -0.00034 0.00014 0.00012
Fe5 0.00049 -0.00020 -0.00098
Fe6 -0.00011 -0.00033 -0.00023
Se1 -0.00018 0.00099 -0.00048
Se2 -0.03364 0.00153 0.00162
Se3 -0.00430 -0.00005 0.00052
Se4 0.00016 0.00091 0.00010
Se5 -0.03193 0.00014 0.00056
Se6 0.00037 -0.00043 -0.00014
Se7 0.00013 -0.00044 -0.00005
Se8 0.00065 -0.00092 0.00025
Se9 -0.00427 -0.00036 -0.00013
Se10 0.00026 0.00094 0.00008
Se11 -0.00025 0.00024 0.00036
Se12 -0.00069 0.00055 0.00036
Se13 -0.00013 0.00092 -0.00018
Se14 -0.00063 -0.00019 0.00012
Se15 0.00006 0.00029 0.00035
Se16 0.00001 0.00122 0.00060
Se17 0.00068 -0.00074 0.00005
Se18 0.00015 0.00003 0.00043
Se19 0.00016 -0.00035 -0.00004
Se20 -0.00057 -0.00024 0.00039
Se21 -0.00010 -0.00001 0.00003
Se22 0.00027 0.00056 0.00032
Se23 0.00017 0.00001 0.00110
Se24 -0.00046 -0.00011 0.00031

Fe1 moved by -0.00198 0.01487 0.00000; energy -165090.918644
F1 -0.00065 0.00068 0.00038
F2 0.00042 -0.00069 -0.00003
Si1 -0.00036 0.02283 0.00407
Si2 0.00001 -0.00038 -0.00044
Si3 -0.00062 0.02371 0.00802
Si4 -0.00026 0.00099 -0.00095
Si5 0.00038 0.00046 0.00010
Si6 0.00009 -0.00082 -0.00084
Si7 -0.00038 0.00055 -0.00009
Si8 0.00003 -0.00252 -0.00141
Fe1 0.01131 -0.09681 -0.03354
Fe2 -0.00066 0.00005 -0.00008
Fe3 0.00024 0.00159 0.00085
Fe4 -0.00034 0.00029 0.00008
Fe5 0.00043 -0.00026 -0.00092
Fe6 -0.00011 -0.00028 -0.00064
Se1 -0.00015 0.00024 -0.00078
Se2 -0.00502 0.02558 0.02018
Se3 -0.00056 0.00194 -0.00587
Se4 0.00016 -0.00005 0.00038
Se5 -0.00485 0.02561 0.01899
Se6 0.00038 0.00014 0.00020
Se7 0.00065 -0.00461 -0.00220
Se8 0.00068 -0.00065 -0.00123
Se9 -0.00046 0.00305 -0.00838
Se10 -0.00004 0.00037 0.00098
Se11 -0.00004 0.00069 0.00087
Se12 0.00015 -0.00294 -0.00132
Se13 -0.00019 0.00045 -0.00076
Se14 -0.00063 -0.00028 0.00022
Se15 0.00005 0.00007 0.00052
Se16 0.00001 0.00135 0.00100
Se17 0.00068 -0.00080 0.00006
Se18 0.00011 -0.00017 0.00017
Se19 0.00015 -0.00039 0.00011
Se20 -0.00049 0.00011 0.00062
Se21 -0.00010 -0.00007 0.00014
Se22 0.00027 0.00075 0.00032
Se23 0.00018 0.00039 0.00093
Se24 -0.00049 -0.00020 0.00028

Fe1 moved by 0.00198 -0.01487 0.00000; energy -165090.918597
F1 -0.00065 -0.00014 0.00071
F2 0.00039 0.00107 0.00186
Si1 0.00020 -0.02385 -0.00598
Si2 -0.00006 -0.00029 -0.00170
Si3 -0.00013 -0.02208 -0.00745
Si4 -0.00024 -0.00383 -0.00079
Si5 0.00034 -0.00005 0.00008
Si6 0.00009 0.00114 -0.00124
Si7 -0.00038 0.00046 0.00019
Si8 0.00003 -0.00109 -0.00117
Fe1 -0.01152 0.09609 0.03332
Fe2 -0.00062 -0.00098 -0.00004
Fe3 0.00062 -0.00273 -0.00124
Fe4 -0.00034 -0.00002 0.00016
Fe5 0.00053 -0.00011 -0.00103
Fe6 -0.00011 -0.00037 0.00019
Se1 -0.00008 0.00176 -0.00020
Se2 0.00507 -0.02481 -0.01892
Se3 0.00024 -0.00239 0.00730
Se4 0.00002 0.00200 -0.00020
Se5 0.00535 -0.02573 -0.01898
Se6 0.00039 -0.00106 -0.00047
Se7 0.00060 0.00389 0.00189
Se8 0.00065 -0.00125 0.00187
Se9 0.00009 -0.00304 0.00751
Se10 -0.00013 0.00156 -0.00086
Se11 -0.00002 -0.00016 -0.00013
Se12 0.00016 0.00446 0.00192
Se13 -0.00016 0.00133 0.00040
Se14 -0.00063 -0.00010 0.00002
Se15 0.00005 0.00052 0.00020
Se16 0.00002 0.00110 0.00019
Se17 0.00067 -0.00068 0.00005
Se18 0.00008 0.00024 0.00070
Se19 0.00016 -0.00031 -0.00019
Se20 -0.00058 -0.00059 0.00014
Se21 -0.00010 0.00005 -0.00008
Se22 0.00027 0.00038 0.00032
Se23 0.00015 -0.00040 0.00131
Se24 -0.00042 -0.00001 0.00034

Fe1 moved by -0.00004 -0.00219 0.01484; energy -165090.918922
F1 -0.00064 0.00041 -0.00026
F2 0.00040 -0.00016 0.00020
Si1 0.00015 0.00012 -0.02561
Si2 -0.00002 -0.00021 -0.00118
Si3 -0.00010 0.00145 -0.02312
Si4 -0.00025 -0.00021 -0.00081
Si5 0.00036 0.00024 0.00025
Si6 0.00008 -0.00118 -0.00058
Si7 -0.00038 0.00039 0.00016
Si8 0.00002 -0.00219 -0.00029
Fe1 0.00109 -0.01950 -0.05893
Fe2 -0.00064 -0.00014 -0.00085
Fe3 0.00043 -0.00037 -0.00172
Fe4 -0.00034 0.00009 0.00022
Fe5 0.00049 -0.00062 -0.00112
Fe6 -0.00011 -0.00044 0.00008
Se1 -0.00012 0.00077 0.00019
Se2 -0.00044 0.01293 0.03581
Se3 -0.00020 -0.00295 0.01533
Se4 0.00008 0.00024 0.00089
Se5 -0.00078 0.01102 0.03504
Se6 0.00039 0.00011 -0.00052
Se7 0.00055 -0.00090 0.00445
Se8 0.00067 -0.00090 -0.00034
Se9 -0.00021 -0.00305 0.01392
Se10 -0.00010 0.00096 0.00086
Se11 -0.00003 0.00102 0.00102
Se12 0.00009 0.00017 0.00427
Se13 -0.00014 0.00164 0.00017
Se14 -0.00063 -0.00015 0.00006
Se15 0.00005 0.00036 0.00025
Se16 0.00002 0.00137 0.00032
Se17 0.00068 -0.00068 -0.00009
Se18 0.00010 0.00000 0.00034
Se19 0.00016 -0.00027 -0.00016
Se20 -0.00059 -0.00033 0.00085
Se21 -0.00010 0.00007 -0.00008
Se22 0.00027 0.00062 0.00019
Se23 0.00020 0.00036 0.00065
Se24 -0.00047 -0.00010 0.00016

Fe1 moved by 0.00004 0.00219 -0.01484; energy -165090.918947
F1 -0.00065 0.00012 0.00135
F2 0.00041 0.00053 0.00162
Si1 -0.00034 -0.00065 0.02356
Si2 -0.00003 -0.00046 -0.00095
Si3 -0.00061 -0.00021 0.02371
Si4 -0.00025 -0.00256 -0.00094
Si5 0.00036 0.00017 -0.00006
Si6 0.00010 0.00149 -0.00149
Si7 -0.00038 0.00061 -0.00006
Si8 0.00003 -0.00142 -0.00230
Fe1 -0.00130 0.01861 0.05853
Fe2 -0.00065 -0.00079 0.00071
Fe3 0.00043 -0.00075 0.00136
Fe4 -0.00034 0.00018 0.00003
Fe5 0.00047 0.00025 -0.00083
Fe6 -0.00011 -0.00021 -0.00053
Se1 -0.00011 0.00124 -0.00117
Se2 0.00088 -0.01194 -0.03519
Se3 -0.00009 0.00245 -0.01396
Se4 0.00011 0.00167 -0.00070
Se5 0.00089 -0.01122 -0.03418
Se6 0.00038 -0.00102 0.00026
Se7 0.00068 0.00019 -0.00475
Se8 0.00066 -0.00098 0.00097
Se9 -0.00021 0.00305 -0.01462
Se10 -0.00007 0.00096 -0.00073
Se11 -0.00004 -0.00052 -0.00029
Se12 0.00023 0.00132 -0.00366
Se13 -0.00021 0.00015 -0.00054
Se14 -0.00063 -0.00024 0.00018
Se15 0.00005 0.00023 0.00046
Se16 0.00001 0.00109 0.00087
Se17 0.00068 -0.00081 0.00020
Se18 0.00009 0.00007 0.00053
Se19 0.00015 -0.00043 0.00007
Se20 -0.00048 -0.00015 -0.00009
Se21 -0.00010 -0.00009 0.00014
Se22 0.00027 0.00051 0.00045
Se23 0.00013 -0.00037 0.00159
Se24 -0.00044 -0.00011 0.00046

Fe2 moved by 0.01500 0.00000 0.00006; energy -165090.918803
F1 -0.00073 0.00028 0.00056
F2 0.00035 0.00017 0.00089
Si1 0.00000 -0.00033 -0.00105
Si2 0.00278 -0.00004 -0.00108
Si3 -0.00073 0.00063 0.00039
Si4 -0.00012 -0.00138 -0.00090
Si5 0.00036 0.00020 0.00010
Si6 0.00009 0.00012 -0.00103
Si7 -0.00039 0.00049 0.00003
Si8 0.00004 -0.00181 -0.00132
Fe1 -0.00011 -0.00042 -0.00016
Fe2 -0.07210 0.00196 -0.00082
Fe3 0.00093 -0.00078 -0.00005
Fe4 -0.00034 0.00015 0.00012
Fe5 0.00048 -0.00019 -0.00098
Fe6 -0.00011 -0.00033 -0.00023
Se1 0.00023 0.00105 -0.00024
Se2 0.00036 0.00015 0.00016
Se3 -0.00018 0.00005 0.00048
Se4 0.00004 0.00101 0.00017
Se5 0.00003 0.00022 0.00053
Se6 0.00038 -0.00044 -0.00014
Se7 0.00022 -0.00038 -0.00093
Se8 0.02489 -0.00133 0.00036
Se9 0.00009 -0.00026 -0.00017
Se10 -0.00016 0.00101 0.00004
Se11 0.04488 -0.00192 0.00147
Se12 0.00024 0.00079 0.00034
Se13 -0.00017 0.00092 -0.00018
Se14 -0.00063 -0.00020 0.00013
Se15 0.00005 0.00030 0.00035
Se16 0.00004 0.00122 0.00060
Se17 0.00068 -0.00074 0.00005
Se18 -0.00092 -0.00005 0.00036
Se19 0.00015 -0.00034 -0.00004
Se20 -0.00053 -0.00024 0.00039
Se21 -0.00009 0.00000 0.00004
Se22 0.00028 0.00057 0.00032
Se23 0.00017 0.00001 0.00111
Se24 -0.00046 -0.00011 0.00031

Fe2 moved by -0.01500 0.00000 -0.00006; energy -165090.918824
F1 -0.00056 0.00025 0.00057
F2 0.00046 0.00020 0.00091
Si1 -0.00020 -0.00022 -0.00098
Si2 -0.00283 -0.00075 -0.00113
Si3 0.00002 0.00063 0.00022
Si4 -0.00038 -0.00141 -0.00082
Si5 0.00036 0.00023 0.00009
Si6 0.00009 0.00014 -0.00103
Si7 -0.00037 0.00051 0.00006
Si8 0.00002 -0.00177 -0.00132
Fe1 -0.00009 -0.00038 -0.00016
Fe2 0.07083 -0.00235 -0.00138
Fe3 -0.00007 -0.00034 -0.00030
Fe4 -0.00034 0.00013 0.00012
Fe5 0.00049 -0.00019 -0.00098
Fe6 -0.00010 -0.00032 -0.00023
Se1 -0.00047 0.00105 -0.00068
Se2 0.00010 0.00018 0.00017
Se3 -0.00011 0.00001 0.00048
Se4 0.00015 0.00091 0.00001
Se5 0.00006 0.00018 0.00054
Se6 0.00039 -0.00045 -0.00013
Se7 0.00100 -0.00027 0.00094
Se8 -0.02358 0.00122 0.00061
Se9 -0.00050 -0.00030 -0.00015
Se10 -0.00001 0.00092 0.00008
Se11 -0.04494 0.00005 0.00062
Se12 0.00008 0.00069 0.00026
Se13 -0.00018 0.00090 -0.00019
Se14 -0.00063 -0.00019 0.00012
Se15 0.00006 0.00029 0.00037
Se16 -0.00001 0.00122 0.00060
Se17 0.00068 -0.00075 0.00007
Se18 0.00111 0.00015 0.00055
Se19 0.00016 -0.00035 -0.00004
Se20 -0.00054 -0.00024 0.00039
Se21 -0.00011 -0.00002 0.00003
Se22 0.00025 0.00055 0.00032
Se23 0.00017 0.00000 0.00111
Se24 -0.00046 -0.00011 0.00031

Fe2 moved by -0.00198 0.01487 0.00000; energy -165090.918573
F1 -0.00064 -0.00136 0.00177
F2 0.00044 0.00027 0.00083
Si1 -0.00021 -0.00074 -0.00065
Si2 -0.00029 -0.01158 -0.01609
Si3 -0.00046 -0.00092 0.00331
Si4 -0.00026 -0.00156 -0.00098
Si5 0.00040 0.00283 -0.00037
Si6 0.00009 -0.00016 -0.00114
Si7 -0.00038 0.00028 -0.00084
Si8 0.00003 0.00149 -0.00249
Fe1 -0.00013 0.00004 0.00024
Fe2 0.01084 -0.07741 0.01984
Fe3 0.00024 -0.00208 0.00019
Fe4 -0.00032 0.00017 -0.00033
Fe5 0.00050 -0.00043 -0.00102
Fe6 -0.00011 0.00022 -0.00089
Se1 -0.00002 -0.00105 0.01451
Se2 0.00028 0.00047 0.00000
Se3 -0.00020 -0.00028 0.00060
Se4 0.00027 0.00128 -0.00045
Se5 0.00007 0.00036 0.00033
Se6 0.00039 -0.00035 -0.00010
Se7 0.00076 0.00481 0.00033
Se8 -0.00400 0.03063 -0.00990
Se9 -0.00038 0.00073 -0.00043
Se10 0.00000 0.00095 0.00006
Se11 -0.00678 0.05190 -0.01380
Se12 0.00033 0.00145 -0.00248
Se13 -0.00013 0.00117 0.00000
Se14 -0.00060 -0.00050 0.00063
Se15 0.00003 -0.00054 0.00120
Se16 0.00001 -0.00010 0.00075
Se17 0.00066 -0.00155 0.00082
Se18 0.00015 0.00303 0.00429
Se19 0.00016 -0.00017 0.00010
Se20 -0.00065 0.00011 0.00057
Se21 -0.00008 -0.00015 0.00025
Se22 0.00026 -0.00017 0.00027
Se23 0.00025 0.00001 0.00106
Se24 -0.00055 -0.00110 0.00002

Fe2 moved by 0.00198 -0.01487 0.00000; energy -165090.918943
F1 -0.00065 0.00189 -0.00069
F2 0.00038 0.00007 0.00098
Si1 -0.00001 -0.00021 -0.00115
Si2 0.00023 0.01280 0.01438
Si3 -0.00019 0.00179 -0.00298
Si4 -0.00024 -0.00109 -0.00075
Si5 0.00033 -0.00211 0.00049
Si6 0.00009 0.00036 -0.00097
Si7 -0.00039 0.00069 0.00067
Si8 0.00002 -0.00503 -0.00004
Fe1 -0.00008 -0.00101 -0.00056
Fe2 -0.01219 0.07780 -0.02111
Fe3 0.00054 0.00124 -0.00041
Fe4 -0.00036 0.00023 0.00050
Fe5 0.00047 -0.00002 -0.00097
Fe6 -0.00011 -0.00084 0.00029
Se1 -0.00020 0.00202 -0.01506
Se2 0.00019 -0.00007 0.00028
Se3 -0.00011 0.00039 0.00023
Se4 -0.00004 0.00052 0.00057
Se5 0.00002 0.00029 0.00061
Se6 0.00038 -0.00051 -0.00016
Se7 0.00035 -0.00540 -0.00037
Se8 0.00471 -0.03184 0.01076
Se9 -0.00001 -0.00129 0.00008
Se10 -0.00015 0.00091 0.00003
Se11 0.00741 -0.05357 0.01540
Se12 0.00003 0.00016 0.00252
Se13 -0.00022 0.00070 -0.00035
Se14 -0.00065 0.00000 -0.00021
Se15 0.00007 0.00102 -0.00040
Se16 0.00002 0.00243 0.00047
Se17 0.00070 -0.00003 -0.00064
Se18 0.00004 -0.00344 -0.00352
Se19 0.00015 -0.00050 -0.00013
Se20 -0.00043 -0.00054 0.00027
Se21 -0.00012 0.00014 -0.00014
Se22 0.00027 0.00129 0.00035
Se23 0.00010 0.00001 0.00116
Se24 -0.00038 0.00076 0.00056

Fe2 moved by -0.00004 -0.00219 0.01484; energy -165090.918564
F1 -0.00065 0.00153 -0.00074
F2 0.00046 0.00050 0.00065
Si1 -0.00031 -0.00211 -0.00107
Si2 -0.00025 0.00109 0.01568
Si3 -0.00040 0.00836 -0.00321
Si4 -0.00023 -0.00273 -0.00022
Si5 0.00034 -0.00109 0.00039
Si6 0.00009 0.00040 -0.00096
Si7 -0.00039 0.00058 0.00054
Si8 0.00002 -0.00400 0.00007
Fe1 -0.00009 -0.00050 -0.00100
Fe2 -0.00014 0.03247 -0.08888
Fe3 0.00029 -0.00197 -0.00088
Fe4 -0.00035 0.00008 0.00038
Fe5 0.00047 -0.00002 -0.00088
Fe6 -0.00011 -0.00076 0.00041
Se1 0.00030 -0.00065 0.00814
Se2 0.00015 -0.00091 0.00120
Se3 -0.00023 0.00044 0.00078
Se4 0.00040 0.00174 -0.00046
Se5 0.00010 0.00113 0.00075
Se6 0.00039 -0.00057 -0.00020
Se7 -0.00011 -0.00040 0.05237
Se8 0.00060 -0.00781 -0.00028
Se9 -0.00023 -0.00347 0.00007
Se10 0.00005 0.00111 -0.00002
Se11 0.00003 -0.02578 0.01455
Se12 0.00036 0.00049 0.00228
Se13 -0.00021 0.00088 -0.00020
Se14 -0.00064 -0.00001 -0.00017
Se15 0.00006 0.00071 -0.00007
Se16 0.00002 0.00192 0.00036
Se17 0.00068 -0.00034 -0.00038
Se18 -0.00008 -0.00080 -0.00049
Se19 0.00016 -0.00038 -0.00018
Se20 -0.00047 -0.00048 0.00027
Se21 -0.00009 0.00006 -0.00030
Se22 0.00027 0.00098 0.00019
Se23 0.00013 -0.00007 0.00112
Se24 -0.00041 0.00038 0.00041

Fe2 moved by 0.00004 0.00219 -0.01484; energy -165090.918716
F1 -0.00064 -0.00100 0.00184
F2 0.00035 -0.00013 0.00117
Si1 0.00011 0.00157 -0.00093
Si2 0.00018 -0.00171 -0.01759
Si3 -0.00035 -0.00735 0.00365
Si4 -0.00026 0.00001 -0.00157
Si5 0.00038 0.00154 -0.00021
Si6 0.00008 -0.00013 -0.00111
Si7 -0.00037 0.00045 -0.00048
Si8 0.00004 0.00039 -0.00268
Fe1 -0.00012 -0.00032 0.00068
Fe2 -0.00118 -0.03134 0.09263
Fe3 0.00055 0.00086 0.00057
Fe4 -0.00033 0.00022 -0.00014
Fe5 0.00049 -0.00037 -0.00109
Fe6 -0.00011 0.00012 -0.00088
Se1 -0.00046 0.00244 -0.00910
Se2 0.00030 0.00131 -0.00086
Se3 -0.00006 -0.00039 0.00015
Se4 -0.00020 0.00013 0.00065
Se5 -0.00001 -0.00074 0.00031
Se6 0.00038 -0.00032 -0.00006
Se7 0.00144 -0.00084 -0.05654
Se8 0.00074 0.00560 0.00084
Se9 -0.00022 0.00292 -0.00038
Se10 -0.00021 0.00080 0.00016
Se11 -0.00013 0.02549 -0.01383
Se12 -0.00002 0.00099 -0.00177
Se13 -0.00015 0.00092 -0.00017
Se14 -0.00062 -0.00040 0.00043
Se15 0.00004 -0.00013 0.00079
Se16 0.00001 0.00053 0.00084
Se17 0.00067 -0.00116 0.00050
Se18 0.00024 0.00082 0.00141
Se19 0.00015 -0.00034 0.00010
Se20 -0.00060 0.00001 0.00051
Se21 -0.00011 -0.00010 0.00037
Se22 0.00027 0.00014 0.00044
Se23 0.00021 0.00008 0.00112
Se24 -0.00051 -0.00061 0.00020

Fe3 moved by 0.01500 0.00000 0.00006; energy -165090.918769
F1 -0.00065 0.00024 0.00063
F2 0.00123 -0.00043 0.00145
Si1 -0.00150 -0.00102 -0.00138
Si2 -0.00002 -0.00034 -0.00103
Si3 0.00040 0.00081 0.00001
Si4 0.00034 0.00002 -0.00097
Si5 0.00036 0.00023 0.00005
Si6 0.00001 0.00001 -0.00102
Si7 -0.00038 0.00049 0.00000
Si8 0.00003 -0.00174 -0.00140
Fe1 -0.00012 -0.00061 -0.00019
Fe2 -0.00015 -0.00056 -0.00020
Fe3 -0.07906 0.00000 0.00325
Fe4 -0.00034 0.00017 0.00010
Fe5 0.00056 -0.00020 -0.00101
Fe6 -0.00011 -0.00031 -0.00027
Se1 0.00009 0.00095 -0.00010
Se2 -0.00010 0.00025 0.00013
Se3 -0.00174 0.00036 0.00064
Se4 0.03334 -0.00098 -0.00274
Se5 -0.00017 0.00070 0.00028
Se6 0.00031 -0.00038 -0.00015
Se7 0.00142 0.00047 -0.00018
Se8 0.00035 -0.00058 -0.00043
Se9 -0.00035 -0.00028 -0.00017
Se10 0.00352 0.00112 -0.00008
Se11 -0.00014 0.00023 0.00044
Se12 0.04343 -0.00003 0.00058
Se13 -0.00003 0.00095 -0.00006
Se14 -0.00063 -0.00021 0.00016
Se15 0.00005 0.00029 0.00036
Se16 0.00002 0.00119 0.00064
Se17 0.00068 -0.00076 0.00008
Se18 0.00009 0.00001 0.00044
Se19 0.00015 -0.00034 -0.00002
Se20 -0.00079 -0.00021 0.00033
Se21 -0.00010 -0.00001 0.00006
Se22 0.00027 0.00055 0.00033
Se23 0.00021 0.00006 0.00112
Se24 -0.00047 -0.00011 0.00033

Fe3 moved by -0.01500 0.00000 -0.00006; energy -165090.918739
F1 -0.00064 0.00029 0.00049
F2 -0.00038 0.00076 0.00035
Si1 0.00114 0.00035 -0.00059
Si2 -0.00003 -0.00033 -0.00109
Si3 -0.00103 0.00036 0.00058
Si4 -0.00078 -0.00283 -0.00062
Si5 0.00036 0.00020 0.00014
Si6 0.00017 0.00024 -0.00104
Si7 -0.00038 0.00051 0.00010
Si8 0.00003 -0.00185 -0.00123
Fe1 -0.00009 -0.00024 -0.00013
Fe2 -0.00116 -0.00039 0.00010
Fe3 0.07970 -0.00091 -0.00372
Fe4 -0.00034 0.00011 0.00015
Fe5 0.00041 -0.00019 -0.00094
Fe6 -0.00011 -0.00034 -0.00019
Se1 -0.00031 0.00105 -0.00085
Se2 0.00055 0.00010 0.00020
Se3 0.00138 -0.00025 0.00032
Se4 -0.03283 0.00158 0.00078
Se5 0.00028 -0.00025 0.00076
Se6 0.00047 -0.00051 -0.00012
Se7 -0.00035 -0.00101 -0.00011
Se8 0.00095 -0.00125 0.00096
Se9 -0.00004 -0.00027 -0.00014
Se10 -0.00360 0.00074 0.00021
Se11 0.00007 0.00026 0.00028
Se12 -0.04307 0.00269 0.00212
Se13 -0.00033 0.00091 -0.00031
Se14 -0.00063 -0.00017 0.00009
Se15 0.00005 0.00029 0.00035
Se16 0.00001 0.00125 0.00057
Se17 0.00068 -0.00072 0.00002
Se18 0.00011 0.00006 0.00042
Se19 0.00016 -0.00036 -0.00006
Se20 -0.00027 -0.00028 0.00046
Se21 -0.00010 -0.00001 0.00000
Se22 0.00027 0.00057 0.00031
Se23 0.00012 -0.00005 0.00109
Se24 -0.00045 -0.00011 0.00028

Fe3 moved by -0.00198 0.01487 0.00000; energy -165090.918939
F1 -0.00065 0.00022 0.00043
F2 0.00050 0.00625 0.00042
Si1 -0.00129 0.00908 0.00224
Si2 -0.00005 -0.00159 -0.00216
Si3 0.00069 0.00483 0.00236
Si4 0.00075 -0.02896 -0.00251
Si5 0.00035 -0.00025 -0.00005
Si6 0.00014 0.00133 -0.00172
Si7 -0.00039 0.00072 0.00016
Si8 0.00003 -0.00179 -0.00112
Fe1 -0.00016 0.00178 0.00037
Fe2 -0.00091 -0.00212 -0.00173
Fe3 0.01143 -0.04708 -0.03146
Fe4 -0.00033 0.00000 0.00008
Fe5 0.00047 0.00015 -0.00079
Fe6 -0.00011 -0.00031 -0.00012
Se1 -0.00003 0.00244 -0.00287
Se2 0.00008 -0.00251 0.00047
Se3 -0.00062 -0.00183 -0.00009
Se4 -0.00390 0.03253 0.01786
Se5 0.00019 -0.00245 0.00060
Se6 0.00041 -0.00088 0.00016
Se7 -0.00089 0.00870 -0.00811
Se8 0.00037 -0.00355 0.00652
Se9 0.00017 -0.00153 -0.00005
Se10 0.00035 0.01137 0.00322
Se11 -0.00012 0.00078 0.00146
Se12 -0.00605 0.01335 0.01264
Se13 -0.00025 0.00114 0.00004
Se14 -0.00063 -0.00014 0.00001
Se15 0.00005 0.00040 0.00033
Se16 0.00001 0.00127 0.00048
Se17 0.00067 -0.00067 0.00012
Se18 0.00007 0.00054 0.00078
Se19 0.00016 -0.00046 -0.00005
Se20 -0.00039 -0.00078 0.00002
Se21 -0.00009 -0.00008 -0.00001
Se22 0.00027 0.00055 0.00031
Se23 0.00011 -0.00056 0.00136
Se24 -0.00042 0.00011 0.00039

Fe3 moved by 0.00198 -0.01487 0.00000; energy -165090.919047
F1 -0.00065 0.00031 0.00070
F2 0.00035 -0.00591 0.00143
Si1 0.00095 -0.00968 -0.00418
Si2 0.00000 0.00097 0.00004
Si3 -0.00145 -0.00364 -0.00174
Si4 -0.00140 0.02619 0.00087
Si5 0.00037 0.00068 0.00022
Si6 0.00003 -0.00107 -0.00035
Si7 -0.00038 0.00028 -0.00007
Si8 0.00003 -0.00180 -0.00151
Fe1 -0.00005 -0.00259 -0.00066
Fe2 -0.00036 0.00122 0.00156
Fe3 -0.01077 0.04597 0.03074
Fe4 -0.00034 0.00028 0.00016
Fe5 0.00050 -0.00053 -0.00117
Fe6 -0.00011 -0.00034 -0.00035
Se1 -0.00019 -0.00044 0.00192
Se2 0.00038 0.00278 -0.00014
Se3 0.00027 0.00194 0.00106
Se4 0.00479 -0.03060 -0.01818
Se5 -0.00007 0.00286 0.00043
Se6 0.00037 -0.00002 -0.00043
Se7 0.00211 -0.00975 0.00819
Se8 0.00095 0.00169 -0.00596
Se9 -0.00060 0.00099 -0.00028
Se10 -0.00050 -0.00915 -0.00336
Se11 0.00006 -0.00030 -0.00074
Se12 0.00618 -0.01178 -0.01146
Se13 -0.00011 0.00068 -0.00039
Se14 -0.00063 -0.00025 0.00024
Se15 0.00005 0.00018 0.00039
Se16 0.00002 0.00117 0.00073
Se17 0.00068 -0.00082 0.00000
Se18 0.00012 -0.00048 0.00008
Se19 0.00015 -0.00024 -0.00003
Se20 -0.00067 0.00030 0.00075
Se21 -0.00011 0.00007 0.00008
Se22 0.00027 0.00057 0.00033
Se23 0.00023 0.00057 0.00087
Se24 -0.00049 -0.00033 0.00023

Fe3 moved by -0.00004 -0.00219 0.01484; energy -165090.918598
F1 -0.00064 0.00033 0.00021
F2 0.00045 -0.00232 -0.00237
Si1 0.00104 0.01115 -0.00428
Si2 0.00000 -0.00002 -0.00093
Si3 -0.00123 -0.00082 -0.00459
Si4 -0.00108 0.00405 0.01753
Si5 0.00038 0.00107 0.00087
Si6 0.00005 -0.00141 -0.00042
Si7 -0.00039 0.00026 0.00026
Si8 0.00003 -0.00196 -0.00084
Fe1 -0.00007 0.00032 -0.00161
Fe2 -0.00048 0.00009 -0.00050
Fe3 0.00441 -0.02399 -0.09794
Fe4 -0.00034 0.00006 0.00042
Fe5 0.00053 -0.00120 -0.00101
Fe6 -0.00011 -0.00043 -0.00001
Se1 -0.00019 0.00099 -0.00028
Se2 0.00038 0.00310 0.00068
Se3 0.00024 -0.00422 0.00033
Se4 -0.00282 0.01652 0.03407
Se5 -0.00012 -0.00200 0.00312
Se6 0.00037 -0.00025 -0.00050
Se7 0.00212 -0.01502 0.01849
Se8 0.00085 -0.00204 0.00173
Se9 -0.00058 -0.00007 0.00115
Se10 0.00033 -0.00214 -0.00198
Se11 0.00011 0.00015 0.00007
Se12 -0.00274 0.01597 0.03647
Se13 -0.00001 0.00337 -0.00053
Se14 -0.00062 -0.00017 0.00002
Se15 0.00005 0.00006 0.00034
Se16 0.00002 0.00131 0.00042
Se17 0.00068 -0.00064 -0.00045
Se18 0.00012 0.00005 0.00034
Se19 0.00016 -0.00023 -0.00020
Se20 -0.00078 -0.00025 0.00216
Se21 -0.00010 0.00011 -0.00015
Se22 0.00027 0.00059 0.00025
Se23 0.00029 0.00021 -0.00003
Se24 -0.00053 -0.00059 -0.00031

Fe3 moved by 0.00004 0.00219 -0.01484; energy -165090.918698
F1 -0.00065 0.00019 0.00092
F2 0.00038 0.00268 0.00426
Si1 -0.00122 -0.01185 0.00225
Si2 -0.00005 -0.00065 -0.00122
Si3 0.00046 0.00205 0.00521
Si4 0.00057 -0.00652 -0.01979
Si5 0.00034 -0.00064 -0.00070
Si6 0.00013 0.00170 -0.00164
Si7 -0.00038 0.00075 -0.00018
Si8 0.00003 -0.00164 -0.00179
Fe1 -0.00013 -0.00113 0.00132
Fe2 -0.00079 -0.00105 0.00036
Fe3 -0.00355 0.02342 0.09787
Fe4 -0.00034 0.00023 -0.00018
Fe5 0.00044 0.00083 -0.00094
Fe6 -0.00011 -0.00022 -0.00046
Se1 -0.00003 0.00102 -0.00069
Se2 0.00008 -0.00275 -0.00037
Se3 -0.00053 0.00430 0.00062
Se4 0.00303 -0.01584 -0.03470
Se5 0.00021 0.00237 -0.00209
Se6 0.00040 -0.00066 0.00024
Se7 -0.00076 0.01360 -0.01829
Se8 0.00049 0.00020 -0.00117
Se9 0.00014 -0.00047 -0.00149
Se10 -0.00045 0.00433 0.00188
Se11 -0.00018 0.00034 0.00069
Se12 0.00292 -0.01349 -0.03510
Se13 -0.00035 -0.00161 0.00017
Se14 -0.00063 -0.00022 0.00023
Se15 0.00005 0.00053 0.00038
Se16 0.00001 0.00114 0.00078
Se17 0.00067 -0.00086 0.00057
Se18 0.00007 0.00002 0.00053
Se19 0.00016 -0.00047 0.00012
Se20 -0.00028 -0.00022 -0.00143
Se21 -0.00010 -0.00014 0.00022
Se22 0.00027 0.00053 0.00039
Se23 0.00005 -0.00020 0.00227
Se24 -0.00038 0.00038 0.00093

Fe4 moved by 0.01500 0.00000 0.00006; energy -165090.918739
F1 -0.00066 0.00028 0.00055
F2 0.00044 0.00018 0.00093
Si1 -0.00010 -0.00027 -0.00101
Si2 0.00003 -0.00031 -0.00109
Si3 -0.00036 0.00061 0.00029
Si4 -0.00025 -0.00137 -0.00090
Si5 0.00147 0.00006 0.00078
Si6 0.00012 0.00012 -0.00098
Si7 0.00091 0.00058 0.00048
Si8 0.00004 -0.00182 -0.00130
Fe1 -0.00010 -0.00040 -0.00016
Fe2 -0.00064 -0.00046 -0.00008
Fe3 0.00043 -0.00055 -0.00018
Fe4 -0.08116 0.00156 0.00109
Fe5 0.00044 -0.00017 -0.00094
Fe6 -0.00018 -0.00035 -0.00016
Se1 -0.00016 0.00100 -0.00049
Se2 0.00022 0.00017 0.00017
Se3 -0.00014 0.00003 0.00048
Se4 0.00009 0.00095 0.00010
Se5 0.00005 0.00020 0.00053
Se6 0.00038 -0.00044 -0.00015
Se7 0.00062 -0.00033 -0.00014
Se8 0.00068 -0.00095 0.00031
Se9 -0.00021 -0.00028 -0.00016
Se10 -0.00008 0.00095 0.00007
Se11 -0.00011 0.00024 0.00039
Se12 0.00016 0.00073 0.00030
Se13 -0.00032 0.00087 -0.00016
Se14 0.03538 -0.00030 0.00010
Se15 0.00266 0.00029 0.00037
Se16 -0.00005 0.00125 0.00059
Se17 0.03648 -0.00255 -0.00140
Se18 -0.00004 0.00002 0.00041
Se19 0.00116 -0.00018 -0.00019
Se20 -0.00028 -0.00017 0.00034
Se21 0.00270 0.00011 -0.00019
Se22 0.00029 0.00056 0.00030
Se23 0.00025 0.00000 0.00105
Se24 -0.00015 0.00014 0.00006

Fe4 moved by -0.01500 0.00000 -0.00006; energy -165090.918750
F1 -0.00064 0.00027 0.00055
F2 0.00037 0.00019 0.00090
Si1 -0.00010 -0.00027 -0.00101
Si2 -0.00008 -0.00038 -0.00102
Si3 -0.00036 0.00061 0.00028
Si4 -0.00025 -0.00139 -0.00086
Si5 -0.00070 0.00040 -0.00044
Si6 0.00006 0.00015 -0.00108
Si7 -0.00177 0.00039 -0.00014
Si8 0.00001 -0.00179 -0.00130
Fe1 -0.00010 -0.00040 -0.00016
Fe2 -0.00064 -0.00050 -0.00007
Fe3 0.00043 -0.00056 -0.00018
Fe4 0.08031 -0.00151 -0.00033
Fe5 0.00052 -0.00022 -0.00102
Fe6 -0.00005 -0.00034 -0.00025
Se1 -0.00006 0.00103 -0.00051
Se2 0.00023 0.00017 0.00017
Se3 -0.00014 0.00003 0.00048
Se4 0.00009 0.00096 0.00010
Se5 0.00004 0.00020 0.00053
Se6 0.00039 -0.00046 -0.00012
Se7 0.00062 -0.00032 -0.00014
Se8 0.00065 -0.00092 0.00032
Se9 -0.00020 -0.00028 -0.00016
Se10 -0.00009 0.00096 0.00006
Se11 0.00005 0.00026 0.00032
Se12 0.00016 0.00073 0.00030
Se13 -0.00003 0.00094 -0.00021
Se14 -0.03696 0.00197 0.00110
Se15 -0.00235 0.00033 0.00026
Se16 0.00009 0.00122 0.00060
Se17 -0.03473 -0.00103 -0.00006
Se18 0.00026 0.00006 0.00044
Se19 -0.00087 -0.00042 0.00004
Se20 -0.00080 -0.00028 0.00042
Se21 -0.00300 -0.00004 0.00016
Se22 0.00024 0.00056 0.00033
Se23 0.00009 0.00001 0.00117
Se24 -0.00071 -0.00033 0.00052

Fe4 moved by -0.00198 0.01487 0.00000; energy -165090.918468
F1 -0.00065 -0.00053 0.00119
F2 0.00039 0.00045 0.00219
Si1 -0.00009 -0.00029 -0.00121
Si2 -0.00003 -0.00098 -0.00090
Si3 -0.00037 0.00066 0.00028
Si4 -0.00024 -0.00161 -0.00222
Si5 0.00008 0.02249 -0.00128
Si6 0.00005 0.00107 0.00061
Si7 -0.00047 0.02226 -0.00771
Si8 0.00003 -0.00050 -0.00151
Fe1 -0.00010 -0.00026 -0.00018
Fe2 -0.00063 -0.00051 -0.00014
Fe3 0.00045 -0.00069 -0.00027
Fe4 0.01203 -0.10846 -0.03227
Fe5 0.00056 0.00109 -0.00053
Fe6 -0.00009 0.00371 -0.00213
Se1 -0.00010 0.00044 -0.00007
Se2 0.00023 0.00010 0.00018
Se3 -0.00014 0.00005 0.00052
Se4 0.00008 0.00095 0.00027
Se5 0.00004 0.00008 0.00069
Se6 0.00039 -0.00111 -0.00052
Se7 0.00063 -0.00028 -0.00015
Se8 0.00066 -0.00063 -0.00040
Se9 -0.00020 -0.00026 -0.00009
Se10 -0.00009 0.00101 0.00028
Se11 -0.00002 0.00057 -0.00020
Se12 0.00014 0.00073 0.00059
Se13 -0.00003 -0.00147 0.00007
Se14 -0.00649 0.03844 0.02286
Se15 -0.00005 0.00036 -0.00426
Se16 0.00001 -0.00020 0.00079
Se17 -0.00504 0.03465 0.02210
Se18 0.00011 0.00092 0.00134
Se19 0.00007 -0.00438 0.00126
Se20 -0.00083 0.00260 -0.00150
Se21 -0.00021 -0.00634 0.00178
Se22 0.00026 0.00009 0.00077
Se23 0.00030 -0.00048 0.00102
Se24 -0.00061 -0.00374 -0.00126

Fe4 moved by 0.00198 -0.01487 0.00000; energy -165090.918587
F1 -0.00064 0.00114 -0.00015
F2 0.00042 -0.00008 -0.00038
Si1 -0.00010 -0.00024 -0.00078
Si2 -0.00002 0.00028 -0.00119
Si3 -0.00035 0.00055 0.00030
Si4 -0.00025 -0.00116 0.00049
Si5 0.00068 -0.02232 0.00149
Si6 0.00013 -0.00083 -0.00280
Si7 -0.00030 -0.02050 0.00754
Si8 0.00002 -0.00341 -0.00106
Fe1 -0.00010 -0.00056 -0.00013
Fe2 -0.00065 -0.00045 0.00001
Fe3 0.00040 -0.00041 -0.00006
Fe4 -0.01265 0.10862 0.03218
Fe5 0.00042 -0.00156 -0.00146
Fe6 -0.00012 -0.00432 0.00165
Se1 -0.00013 0.00161 -0.00094
Se2 0.00023 0.00024 0.00015
Se3 -0.00015 0.00000 0.00043
Se4 0.00011 0.00096 -0.00009
Se5 0.00005 0.00033 0.00036
Se6 0.00038 0.00023 0.00028
Se7 0.00061 -0.00037 -0.00015
Se8 0.00067 -0.00123 0.00105
Se9 -0.00022 -0.00030 -0.00023
Se10 -0.00008 0.00091 -0.00015
Se11 -0.00004 -0.00006 0.00090
Se12 0.00018 0.00071 -0.00001
Se13 -0.00032 0.00334 -0.00040
Se14 0.00471 -0.03744 -0.02138
Se15 0.00007 -0.00009 0.00546
Se16 0.00002 0.00280 0.00038
Se17 0.00691 -0.03724 -0.02311
Se18 0.00008 -0.00084 -0.00050
Se19 0.00025 0.00342 -0.00125
Se20 -0.00024 -0.00304 0.00231
Se21 0.00005 0.00620 -0.00175
Se22 0.00028 0.00109 -0.00013
Se23 0.00005 0.00050 0.00126
Se24 -0.00033 0.00356 0.00184

Fe4 moved by -0.00004 -0.00219 0.01484; energy -165090.919090
F1 -0.00065 0.00078 0.00022
F2 0.00041 0.00026 -0.00052
Si1 -0.00010 -0.00027 -0.00085
Si2 -0.00004 -0.00096 0.00002
Si3 -0.00035 0.00066 0.00050
Si4 -0.00026 -0.00174 0.00095
Si5 0.00093 -0.00671 -0.02171
Si6 0.00011 0.00029 -0.00193
Si7 -0.00027 -0.00628 -0.01898
Si8 0.00003 -0.00279 -0.00142
Fe1 -0.00011 -0.00047 -0.00007
Fe2 -0.00064 -0.00088 0.00013
Fe3 0.00040 -0.00058 0.00013
Fe4 0.00051 -0.01552 -0.04176
Fe5 0.00041 -0.00061 -0.00114
Fe6 -0.00013 -0.00508 -0.00001
Se1 -0.00012 0.00161 -0.00094
Se2 0.00023 0.00022 0.00004
Se3 -0.00015 0.00002 0.00041
Se4 0.00010 0.00115 -0.00026
Se5 0.00005 0.00023 0.00039
Se6 0.00040 -0.00044 0.00019
Se7 0.00062 -0.00033 -0.00034
Se8 0.00066 -0.00086 0.00098
Se9 -0.00021 -0.00030 -0.00033
Se10 -0.00008 0.00116 -0.00024
Se11 -0.00002 0.00034 -0.00014
Se12 0.00018 0.00071 0.00002
Se13 -0.00025 0.00236 -0.00084
Se14 -0.00164 0.01049 0.02485
Se15 0.00012 0.00069 0.01470
Se16 0.00003 0.00243 0.00052
Se17 0.00036 0.01322 0.02873
Se18 0.00013 0.00011 0.00029
Se19 0.00006 0.00045 0.00361
Se20 -0.00044 -0.00345 0.00222
Se21 -0.00034 0.00762 0.00585
Se22 0.00027 0.00099 0.00045
Se23 0.00019 0.00017 0.00155
Se24 -0.00042 0.00135 0.00473

Fe4 moved by 0.00004 0.00219 -0.01484; energy -165090.919025
F1 -0.00065 -0.00024 0.00088
F2 0.00040 0.00012 0.00233
Si1 -0.00010 -0.00027 -0.00117
Si2 -0.00001 0.00030 -0.00216
Si3 -0.00036 0.00057 0.00008
Si4 -0.00024 -0.00104 -0.00268
Si5 -0.00024 0.00720 0.02180
Si6 0.00007 -0.00002 -0.00015
Si7 -0.00054 0.00727 0.01929
Si8 0.00002 -0.00084 -0.00119
Fe1 -0.00010 -0.00034 -0.00025
Fe2 -0.00064 -0.00005 -0.00028
Fe3 0.00045 -0.00054 -0.00048
Fe4 -0.00121 0.01668 0.04158
Fe5 0.00056 0.00022 -0.00081
Fe6 -0.00009 0.00448 -0.00045
Se1 -0.00011 0.00040 -0.00004
Se2 0.00023 0.00012 0.00029
Se3 -0.00014 0.00004 0.00055
Se4 0.00008 0.00076 0.00045
Se5 0.00004 0.00017 0.00068
Se6 0.00037 -0.00045 -0.00045
Se7 0.00062 -0.00033 0.00006
Se8 0.00067 -0.00102 -0.00036
Se9 -0.00021 -0.00026 0.00001
Se10 -0.00009 0.00077 0.00037
Se11 -0.00004 0.00016 0.00086
Se12 0.00014 0.00074 0.00058
Se13 -0.00010 -0.00055 0.00048
Se14 0.00040 -0.01077 -0.02486
Se15 0.00000 -0.00083 -0.01323
Se16 0.00000 0.00003 0.00068
Se17 0.00104 -0.01509 -0.02850
Se18 0.00006 -0.00004 0.00058
Se19 0.00026 -0.00119 -0.00371
Se20 -0.00063 0.00298 -0.00145
Se21 0.00015 -0.00756 -0.00606
Se22 0.00027 0.00014 0.00019
Se23 0.00015 -0.00017 0.00068
Se24 -0.00049 -0.00154 -0.00412

Fe5 moved by 0.01500 0.00000 0.00006; energy -165090.918842
F1 -0.00066 0.00027 0.00056
F2 0.00025 0.00014 0.00087
Si1 -0.00008 -0.00024 -0.00103
Si2 -0.00002 -0.00032 -0.00108
Si3 -0.00037 0.00072 0.00039
Si4 -0.00021 -0.00131 -0.00080
Si5 0.00118 -0.00007 -0.00006
Si6 0.00254 -0.00122 -0.00176
Si7 -0.00036 0.00053 0.00002
Si8 0.00005 -0.00180 -0.00131
Fe1 -0.00011 -0.00045 -0.00016
Fe2 -0.00064 -0.00046 -0.00008
Fe3 0.00050 -0.00056 -0.00013
Fe4 -0.00038 0.00021 0.00006
Fe5 -0.06798 -0.00786 -0.00616
Fe6 -0.00010 -0.00033 -0.00022
Se1 -0.00012 0.00100 -0.00049
Se2 0.00022 0.00020 0.00010
Se3 -0.00014 0.00002 0.00049
Se4 -0.00023 0.00095 0.00004
Se5 0.00004 0.00018 0.00053
Se6 -0.00066 -0.00037 0.00054
Se7 0.00062 -0.00035 -0.00018
Se8 0.00067 -0.00095 0.00030
Se9 -0.00023 -0.00033 -0.00023
Se10 -0.00010 0.00096 0.00005
Se11 -0.00003 0.00024 0.00038
Se12 0.00016 0.00071 0.00030
Se13 -0.00128 0.00172 -0.00119
Se14 -0.00051 -0.00026 0.00013
Se15 -0.00023 0.00042 0.00049
Se16 0.00002 0.00123 0.00060
Se17 0.00023 -0.00073 0.00010
Se18 0.00009 0.00003 0.00043
Se19 0.00011 -0.00034 -0.00001
Se20 0.02813 0.00335 0.00478
Se21 -0.00010 -0.00001 0.00003
Se22 0.00023 0.00056 0.00032
Se23 0.03926 0.00387 0.00287
Se24 0.00023 0.00066 0.00050

Fe5 moved by -0.01500 0.00000 -0.00006; energy -165090.918830
F1 -0.00064 0.00027 0.00055
F2 0.00056 0.00023 0.00095
Si1 -0.00011 -0.00030 -0.00099
Si2 -0.00003 -0.00035 -0.00104
Si3 -0.00034 0.00051 0.00018
Si4 -0.00029 -0.00146 -0.00094
Si5 -0.00045 0.00050 0.00024
Si6 -0.00236 0.00146 -0.00033
Si7 -0.00041 0.00048 0.00009
Si8 0.00000 -0.00182 -0.00130
Fe1 -0.00010 -0.00035 -0.00016
Fe2 -0.00064 -0.00049 -0.00007
Fe3 0.00035 -0.00055 -0.00022
Fe4 -0.00030 0.00007 0.00019
Fe5 0.06891 0.00872 0.00258
Fe6 -0.00012 -0.00032 -0.00024
Se1 -0.00011 0.00102 -0.00050
Se2 0.00024 0.00013 0.00023
Se3 -0.00015 0.00003 0.00046
Se4 0.00042 0.00096 0.00015
Se5 0.00005 0.00021 0.00053
Se6 0.00142 -0.00055 -0.00078
Se7 0.00061 -0.00030 -0.00010
Se8 0.00066 -0.00092 0.00032
Se9 -0.00019 -0.00023 -0.00009
Se10 -0.00007 0.00096 0.00008
Se11 -0.00003 0.00026 0.00035
Se12 0.00016 0.00074 0.00030
Se13 0.00098 0.00004 0.00084
Se14 -0.00075 -0.00012 0.00011
Se15 0.00034 0.00017 0.00021
Se16 0.00001 0.00123 0.00060
Se17 0.00113 -0.00078 0.00002
Se18 0.00010 0.00005 0.00043
Se19 0.00021 -0.00036 -0.00007
Se20 -0.02910 -0.00238 -0.00251
Se21 -0.00010 -0.00001 0.00003
Se22 0.00030 0.00056 0.00032
Se23 -0.03899 -0.00632 -0.00087
Se24 -0.00119 -0.00101 0.00044

Fe5 moved by -0.00198 0.01487 0.00000; energy -165090.918765
F1 -0.00064 0.00057 0.00055
F2 0.00044 -0.00018 0.00070
Si1 -0.00012 0.00015 -0.00083
Si2 -0.00003 -0.00053 -0.00077
Si3 -0.00033 -0.00055 -0.00122
Si4 -0.00026 -0.00014 -0.00039
Si5 0.00052 0.00595 -0.00522
Si6 -0.00053 0.00672 -0.01374
Si7 -0.00039 0.00051 0.00086
Si8 0.00002 -0.00319 -0.00124
Fe1 -0.00010 -0.00047 -0.00060
Fe2 -0.00064 -0.00070 0.00008
Fe3 0.00042 -0.00021 -0.00115
Fe4 -0.00031 0.00147 -0.00011
Fe5 0.00125 -0.08555 0.00835
Fe6 -0.00011 -0.00071 0.00004
Se1 -0.00011 0.00123 -0.00064
Se2 0.00023 0.00000 0.00078
Se3 -0.00016 -0.00011 0.00066
Se4 0.00019 0.00045 0.00036
Se5 0.00005 0.00031 0.00053
Se6 0.00036 -0.00086 0.00269
Se7 0.00056 0.00030 0.00036
Se8 0.00066 -0.00073 0.00038
Se9 -0.00020 -0.00002 -0.00005
Se10 -0.00007 0.00063 -0.00004
Se11 -0.00003 0.00034 0.00019
Se12 0.00017 0.00056 0.00047
Se13 -0.00018 -0.00678 0.00398
Se14 -0.00060 -0.00055 -0.00007
Se15 -0.00018 -0.00025 0.00018
Se16 0.00002 0.00204 0.00042
Se17 0.00083 -0.00141 0.00045
Se18 0.00009 0.00009 0.00032
Se19 0.00024 -0.00032 -0.00044
Se20 -0.00093 0.02588 0.00953
Se21 -0.00009 -0.00002 -0.00018
Se22 0.00028 0.00112 0.00019
Se23 0.00068 0.04631 0.01037
Se24 -0.00100 0.00862 -0.01580

Fe5 moved by 0.00198 -0.01487 0.00000; energy -165090.918644
F1 -0.00065 0.00001 0.00050
F2 0.00037 0.00056 0.00113
Si1 -0.00007 -0.00070 -0.00116
Si2 -0.00002 -0.00017 -0.00130
Si3 -0.00038 0.00175 0.00179
Si4 -0.00024 -0.00266 -0.00137
Si5 0.00025 -0.00556 0.00532
Si6 0.00074 -0.00635 0.01259
Si7 -0.00038 0.00071 -0.00085
Si8 0.00003 -0.00062 -0.00134
Fe1 -0.00011 -0.00034 0.00030
Fe2 -0.00064 -0.00027 -0.00021
Fe3 0.00043 -0.00090 0.00080
Fe4 -0.00037 -0.00117 0.00032
Fe5 -0.00037 0.08787 -0.01036
Fe6 -0.00011 0.00007 -0.00052
Se1 -0.00012 0.00082 -0.00038
Se2 0.00023 0.00034 -0.00045
Se3 -0.00013 0.00016 0.00028
Se4 0.00001 0.00146 -0.00017
Se5 0.00004 0.00010 0.00052
Se6 0.00041 -0.00014 -0.00311
Se7 0.00067 -0.00095 -0.00065
Se8 0.00067 -0.00113 0.00028
Se9 -0.00021 -0.00053 -0.00028
Se10 -0.00010 0.00130 0.00017
Se11 -0.00003 0.00016 0.00051
Se12 0.00015 0.00089 0.00011
Se13 -0.00014 0.00831 -0.00451
Se14 -0.00065 0.00013 0.00036
Se15 0.00029 0.00085 0.00055
Se16 0.00001 0.00052 0.00076
Se17 0.00051 -0.00012 -0.00029
Se18 0.00010 -0.00001 0.00052
Se19 0.00008 -0.00049 0.00043
Se20 -0.00049 -0.02600 -0.00819
Se21 -0.00011 -0.00007 0.00028
Se22 0.00026 0.00005 0.00046
Se23 0.00007 -0.04887 -0.00897
Se24 -0.00004 -0.00903 0.01610

Fe5 moved by -0.00004 -0.00219 0.01484; energy -165090.918732
F1 -0.00064 0.00031 0.00035
F2 0.00041 -0.00031 0.00041
Si1 -0.00011 -0.00006 -0.00100
Si2 -0.00002 -0.00039 -0.00098
Si3 -0.00035 0.00025 -0.00010
Si4 -0.00024 -0.00086 -0.00005
Si5 0.00182 -0.00302 0.00012
Si6 -0.00001 -0.00629 0.00182
Si7 -0.00037 0.00099 -0.00074
Si8 0.00002 -0.00173 -0.00121
Fe1 -0.00010 -0.00034 -0.00024
Fe2 -0.00064 -0.00050 0.00002
Fe3 0.00039 -0.00042 -0.00007
Fe4 -0.00030 0.00036 0.00005
Fe5 -0.00217 0.02012 -0.07970
Fe6 -0.00010 -0.00024 -0.00033
Se1 -0.00011 0.00108 -0.00057
Se2 0.00022 0.00010 0.00037
Se3 -0.00015 -0.00004 0.00051
Se4 0.00017 0.00043 -0.00048
Se5 0.00005 0.00016 0.00051
Se6 0.00070 -0.00072 0.00150
Se7 0.00061 -0.00008 -0.00013
Se8 0.00067 -0.00091 0.00039
Se9 -0.00022 -0.00010 -0.00036
Se10 -0.00008 0.00093 -0.00003
Se11 -0.00004 0.00025 0.00033
Se12 0.00017 0.00058 0.00027
Se13 -0.00153 -0.01011 0.01364
Se14 -0.00057 -0.00043 0.00050
Se15 0.00053 0.00088 -0.00027
Se16 0.00001 0.00114 0.00061
Se17 0.00020 0.00072 -0.00018
Se18 0.00009 0.00003 0.00033
Se19 0.00018 -0.00066 0.00004
Se20 0.00287 0.01426 0.00464
Se21 -0.00010 -0.00013 0.00017
Se22 0.00028 0.00047 0.00040
Se23 0.00047 0.00314 0.00941
Se24 -0.00203 -0.01885 0.05000

Fe5 moved by 0.00004 0.00219 -0.01484; energy -165090.918736
F1 -0.00065 0.00025 0.00067
F2 0.00040 0.00069 0.00157
Si1 -0.00009 -0.00047 -0.00099
Si2 -0.00003 -0.00040 -0.00100
Si3 -0.00036 0.00090 0.00061
Si4 -0.00026 -0.00185 -0.00191
Si5 -0.00121 0.00307 0.00003
Si6 0.00012 0.00633 -0.00471
Si7 -0.00040 -0.00010 0.00092
Si8 0.00003 -0.00183 -0.00131
Fe1 -0.00010 -0.00048 -0.00010
Fe2 -0.00064 -0.00052 -0.00014
Fe3 0.00046 -0.00068 -0.00034
Fe4 -0.00038 -0.00020 0.00018
Fe5 0.00307 -0.02343 0.08074
Fe6 -0.00011 -0.00044 -0.00004
Se1 -0.00012 0.00102 -0.00048
Se2 0.00023 0.00022 -0.00001
Se3 -0.00014 0.00009 0.00045
Se4 0.00002 0.00145 0.00074
Se5 0.00005 0.00026 0.00055
Se6 0.00008 -0.00018 -0.00157
Se7 0.00062 -0.00054 -0.00013
Se8 0.00066 -0.00092 0.00029
Se9 -0.00020 -0.00044 0.00008
Se10 -0.00009 0.00095 0.00018
Se11 -0.00002 0.00028 0.00031
Se12 0.00015 0.00087 0.00032
Se13 0.00119 0.01222 -0.01391
Se14 -0.00068 0.00012 -0.00032
Se15 -0.00045 -0.00023 0.00101
Se16 0.00002 0.00129 0.00057
Se17 0.00115 -0.00182 0.00012
Se18 0.00011 0.00010 0.00050
Se19 0.00013 0.00006 -0.00014
Se20 -0.00397 -0.01381 -0.00334
Se21 -0.00010 0.00016 -0.00016
Se22 0.00025 0.00063 0.00022
Se23 -0.00006 -0.00277 -0.00690
Se24 0.00130 0.02015 -0.05260

Fe6 moved by 0.01500 0.00000 0.00006; energy -165090.918799
F1 0.00049 0.00034 0.00052
F2 0.00041 0.00019 0.00091
Si1 -0.00008 -0.00027 -0.00099
Si2 -0.00008 -0.00035 -0.00105
Si3 -0.00036 0.00061 0.00029
Si4 -0.00025 -0.00139 -0.00087
Si5 0.00038 0.00022 0.00009
Si6 0.00017 0.00013 -0.00104
Si7 0.00038 0.00045 -0.00004
Si8 0.00084 -0.00198 -0.00139
Fe1 -0.00010 -0.00041 -0.00016
Fe2 -0.00065 -0.00048 -0.00007
Fe3 0.00043 -0.00055 -0.00017
Fe4 -0.00040 0.00016 0.00008
Fe5 0.00049 -0.00018 -0.00097
Fe6 -0.07313 -0.00034 -0.00137
Se1 -0.00010 0.00103 -0.00051
Se2 0.00023 0.00017 0.00017
Se3 -0.00017 0.00002 0.00047
Se4 0.00009 0.00095 0.00009
Se5 0.00004 0.00020 0.00053
Se6 0.00041 -0.00045 -0.00014
Se7 0.00062 -0.00033 -0.00014
Se8 0.00068 -0.00093 0.00033
Se9 -0.00021 -0.00028 -0.00016
Se10 -0.00008 0.00096 0.00007
Se11 -0.00003 0.00025 0.00035
Se12 0.00016 0.00072 0.00029
Se13 -0.00020 0.00090 -0.00020
Se14 0.00026 -0.00017 0.00013
Se15 0.00003 0.00029 0.00037
Se16 0.02909 0.00123 0.00009
Se17 0.00062 -0.00074 0.00008
Se18 0.00026 0.00003 0.00042
Se19 0.03319 -0.00024 0.00172
Se20 -0.00052 -0.00023 0.00038
Se21 0.00285 -0.00001 0.00008
Se22 0.00463 0.00059 0.00036
Se23 0.00008 0.00002 0.00112
Se24 -0.00045 -0.00015 0.00031

Fe6 moved by -0.01500 0.00000 -0.00006; energy -165090.918802
F1 -0.00179 0.00024 0.00053
F2 0.00041 0.00018 0.00091
Si1 -0.00011 -0.00027 -0.00100
Si2 0.00003 -0.00035 -0.00104
Si3 -0.00036 0.00061 0.00029
Si4 -0.00025 -0.00138 -0.00087
Si5 0.00035 0.00024 0.00009
Si6 0.00000 0.00014 -0.00101
Si7 -0.00114 0.00065 0.00006
Si8 -0.00078 -0.00178 -0.00125
Fe1 -0.00010 -0.00040 -0.00016
Fe2 -0.00064 -0.00048 -0.00007
Fe3 0.00043 -0.00056 -0.00017
Fe4 -0.00027 0.00016 0.00013
Fe5 0.00047 -0.00019 -0.00098
Fe6 0.07293 -0.00026 0.00066
Se1 -0.00013 0.00102 -0.00051
Se2 0.00023 0.00017 0.00017
Se3 -0.00012 0.00003 0.00047
Se4 0.00009 0.00095 0.00010
Se5 0.00005 0.00020 0.00053
Se6 0.00036 -0.00045 -0.00013
Se7 0.00062 -0.00033 -0.00014
Se8 0.00065 -0.00093 0.00032
Se9 -0.00021 -0.00028 -0.00016
Se10 -0.00008 0.00096 0.00007
Se11 -0.00003 0.00025 0.00035
Se12 0.00016 0.00072 0.00030
Se13 -0.00016 0.00091 -0.00017
Se14 -0.00152 -0.00023 0.00015
Se15 0.00008 0.00029 0.00035
Se16 -0.02907 0.00116 -0.00098
Se17 0.00074 -0.00077 0.00005
Se18 -0.00007 0.00005 0.00042
Se19 -0.03287 -0.00038 0.00062
Se20 -0.00054 -0.00024 0.00039
Se21 -0.00305 -0.00005 0.00004
Se22 -0.00410 0.00051 0.00027
Se23 0.00025 -0.00003 0.00110
Se24 -0.00047 -0.00010 0.00029

Fe6 moved by -0.00198 0.01487 0.00000; energy -165090.919061
F1 -0.00081 0.00432 0.00454
F2 0.00040 0.00015 0.00114
Si1 -0.00009 -0.00045 -0.00139
Si2 -0.00001 0.00060 -0.00271
Si3 -0.00037 0.00093 0.00029
Si4 -0.00025 -0.00131 -0.00115
Si5 0.00038 0.00192 -0.00104
Si6 0.00008 -0.00016 -0.00107
Si7 -0.00046 -0.00898 -0.01876
Si8 -0.00009 -0.01516 -0.02404
Fe1 -0.00010 -0.00036 -0.00027
Fe2 -0.00065 0.00006 -0.00044
Fe3 0.00044 -0.00054 -0.00028
Fe4 -0.00032 0.00415 -0.00406
Fe5 0.00048 -0.00058 -0.00094
Fe6 0.00946 -0.03501 0.01030
Se1 -0.00013 0.00073 0.00010
Se2 0.00023 0.00009 0.00014
Se3 -0.00014 0.00007 0.00061
Se4 0.00008 0.00093 0.00015
Se5 0.00004 0.00013 0.00071
Se6 0.00038 -0.00034 -0.00010
Se7 0.00063 -0.00051 -0.00001
Se8 0.00068 -0.00171 0.00025
Se9 -0.00021 -0.00036 -0.00007
Se10 -0.00009 0.00092 0.00011
Se11 -0.00003 0.00002 0.00071
Se12 0.00015 0.00092 0.00036
Se13 -0.00014 0.00092 -0.00006
Se14 -0.00081 0.00140 0.00304
Se15 0.00008 -0.00046 0.00077
Se16 -0.00382 0.01914 0.00725
Se17 0.00076 -0.00239 0.00145
Se18 0.00008 -0.00064 0.00149
Se19 -0.00414 0.01488 0.00495
Se20 -0.00059 0.00017 0.00031
Se21 -0.00053 0.00387 0.00996
Se22 -0.00034 0.01357 0.00668
Se23 0.00023 0.00008 0.00106
Se24 -0.00049 -0.00104 0.00003

Fe6 moved by 0.00198 -0.01487 0.00000; energy -165090.919106
F1 -0.00049 -0.00378 -0.00343
F2 0.00041 0.00022 0.00067
Si1 -0.00010 -0.00009 -0.00062
Si2 -0.00004 -0.00128 0.00059
Si3 -0.00035 0.00030 0.00029
Si4 -0.00025 -0.00147 -0.00058
Si5 0.00034 -0.00153 0.00124
Si6 0.00009 0.00043 -0.00101
Si7 -0.00028 0.01020 0.01894
Si8 0.00012 0.01142 0.02134
Fe1 -0.00011 -0.00045 -0.00005
Fe2 -0.00064 -0.00100 0.00029
Fe3 0.00041 -0.00058 -0.00007
Fe4 -0.00036 -0.00389 0.00433
Fe5 0.00049 0.00019 -0.00102
Fe6 -0.00969 0.03387 -0.01062
Se1 -0.00010 0.00129 -0.00108
Se2 0.00023 0.00025 0.00020
Se3 -0.00015 -0.00002 0.00034
Se4 0.00011 0.00098 0.00003
Se5 0.00005 0.00027 0.00035
Se6 0.00039 -0.00056 -0.00016
Se7 0.00060 -0.00014 -0.00027
Se8 0.00065 -0.00016 0.00036
Se9 -0.00021 -0.00020 -0.00025
Se10 -0.00008 0.00101 0.00002
Se11 -0.00003 0.00048 0.00001
Se12 0.00017 0.00053 0.00024
Se13 -0.00021 0.00090 -0.00030
Se14 -0.00044 -0.00180 -0.00280
Se15 0.00003 0.00106 -0.00005
Se16 0.00391 -0.01653 -0.00578
Se17 0.00059 0.00092 -0.00136
Se18 0.00011 0.00072 -0.00063
Se19 0.00440 -0.01572 -0.00531
Se20 -0.00047 -0.00065 0.00046
Se21 0.00033 -0.00465 -0.00980
Se22 0.00088 -0.01129 -0.00629
Se23 0.00011 -0.00008 0.00117
Se24 -0.00043 0.00083 0.00058

Fe6 moved by -0.00004 -0.00219 0.01484; energy -165090.918493
F1 -0.00064 0.00326 -0.00115
F2 0.00041 0.00019 0.00057
Si1 -0.00011 0.00029 0.00025
Si2 -0.00002 -0.00058 -0.00062
Si3 -0.00033 -0.00006 0.00023
Si4 -0.00025 -0.00137 -0.00048
Si5 0.00028 -0.00166 -0.00011
Si6 0.00009 0.00026 -0.00130
Si7 -0.00041 -0.01766 0.01032
Si8 0.00003 -0.02106 0.00650
Fe1 -0.00011 -0.00082 0.00010
Fe2 -0.00065 -0.00112 0.00053
Fe3 0.00038 -0.00045 0.00008
Fe4 -0.00029 -0.00238 0.00069
Fe5 0.00050 0.00013 -0.00110
Fe6 -0.00043 0.01507 -0.11800
Se1 -0.00011 0.00174 -0.00142
Se2 0.00023 0.00032 0.00018
Se3 -0.00016 -0.00017 0.00018
Se4 0.00013 0.00090 -0.00001
Se5 0.00005 0.00061 -0.00015
Se6 0.00038 -0.00049 -0.00024
Se7 0.00058 -0.00008 -0.00029
Se8 0.00065 -0.00026 0.00116
Se9 -0.00021 -0.00010 -0.00031
Se10 -0.00007 0.00099 0.00001
Se11 -0.00002 0.00003 -0.00004
Se12 0.00019 0.00021 -0.00008
Se13 -0.00022 0.00082 -0.00057
Se14 -0.00068 0.00289 -0.00103
Se15 0.00005 0.00088 0.00015
Se16 0.00025 0.00730 0.04761
Se17 0.00067 0.00042 -0.00041
Se18 0.00010 0.00033 -0.00006
Se19 0.00031 0.00696 0.05080
Se20 -0.00040 -0.00064 0.00037
Se21 -0.00017 0.00234 0.00018
Se22 0.00021 0.00140 0.00354
Se23 0.00009 0.00034 0.00218
Se24 -0.00029 0.00122 0.00173

Fe6 moved by 0.00004 0.00219 -0.01484; energy -165090.918428
F1 -0.00066 -0.00281 0.00234
F2 0.00040 0.00018 0.00123
Si1 -0.00008 -0.00085 -0.00230
Si2 -0.00003 -0.00003 -0.00158
Si3 -0.00038 0.00132 0.00036
Si4 -0.00025 -0.00141 -0.00123
Si5 0.00044 0.00195 0.00031
Si6 0.00009 0.00001 -0.00083
Si7 -0.00036 0.01833 -0.00998
Si8 0.00003 0.01803 -0.00928
Fe1 -0.00010 0.00002 -0.00042
Fe2 -0.00064 0.00024 -0.00070
Fe3 0.00047 -0.00067 -0.00043
Fe4 -0.00038 0.00257 -0.00043
Fe5 0.00047 -0.00054 -0.00088
Fe6 0.00022 -0.01577 0.11761
Se1 -0.00012 0.00022 0.00049
Se2 0.00022 0.00001 0.00015
Se3 -0.00013 0.00023 0.00078
Se4 0.00006 0.00102 0.00019
Se5 0.00004 -0.00023 0.00124
Se6 0.00039 -0.00040 -0.00002
Se7 0.00066 -0.00059 0.00001
Se8 0.00068 -0.00164 -0.00060
Se9 -0.00021 -0.00047 0.00000
Se10 -0.00009 0.00094 0.00012
Se11 -0.00004 0.00047 0.00081
Se12 0.00013 0.00125 0.00070
Se13 -0.00014 0.00101 0.00019
Se14 -0.00058 -0.00320 0.00122
Se15 0.00005 -0.00025 0.00055
Se16 -0.00024 -0.00539 -0.04868
Se17 0.00069 -0.00185 0.00048
Se18 0.00009 -0.00027 0.00097
Se19 0.00002 -0.00729 -0.04871
Se20 -0.00066 0.00015 0.00042
Se21 -0.00003 -0.00229 -0.00022
Se22 0.00032 -0.00034 -0.00289
Se23 0.00024 -0.00031 0.00009
Se24 -0.00062 -0.00136 -0.00107

Se1 moved by 0.01500 0.00000 0.00006; energy -165090.919203
F1 -0.00068 0.00028 0.00054
F2 0.00040 0.00019 0.00090
Si1 -0.00027 -0.00035 -0.00095
Si2 0.00798 0.00065 -0.00083
Si3 -0.00096 0.00063 0.00027
Si4 -0.00020 -0.00141 -0.00083
Si5 0.00039 0.00024 0.00009
Si6 0.00009 0.00014 -0.00104
Si7 -0.00010 0.00048 0.00002
Si8 0.00005 -0.00179 -0.00129
Fe1 -0.00004 -0.00044 -0.00016
Fe2 -0.00030 -0.00009 0.00053
Fe3 0.00062 -0.00044 -0.00023
Fe4 -0.00039 0.00015 0.00011
Fe5 0.00048 -0.00019 -0.00097
Fe6 -0.00010 -0.00033 -0.00024
Se1 -0.01902 -0.00004 -0.00115
Se2 -0.00015 0.00020 0.00017
Se3 -0.00005 0.00004 0.00046
Se4 0.00020 0.00093 0.00007
Se5 0.00020 0.00023 0.00052
Se6 0.00039 -0.00045 -0.00013
Se7 0.00175 -0.00043 -0.00055
Se8 0.01300 -0.00106 0.00075
Se9 -0.00059 -0.00027 -0.00015
Se10 -0.00012 0.00094 0.00006
Se11 -0.00492 0.00019 0.00031
Se12 -0.00155 0.00076 0.00017
Se13 -0.00018 0.00091 -0.00019
Se14 -0.00069 -0.00020 0.00014
Se15 0.00007 0.00028 0.00036
Se16 -0.00045 0.00125 0.00060
Se17 0.00079 -0.00075 0.00005
Se18 0.00437 -0.00011 0.00052
Se19 0.00011 -0.00033 -0.00004
Se20 -0.00053 -0.00024 0.00039
Se21 0.00019 -0.00002 -0.00002
Se22 0.00047 0.00056 0.00032
Se23 0.00017 0.00000 0.00111
Se24 -0.00046 -0.00012 0.00030

Se1 moved by -0.01500 0.00000 -0.00006; energy -165090.919209
F1 -0.00062 0.00026 0.00056
F2 0.00041 0.00018 0.00091
Si1 0.00007 -0.00025 -0.00101
Si2 -0.00803 -0.00023 -0.00117
Si3 0.00026 0.00058 0.00027
Si4 -0.00030 -0.00135 -0.00090
Si5 0.00033 0.00023 0.00009
Si6 0.00009 0.00013 -0.00103
Si7 -0.00067 0.00049 0.00003
Si8 0.00001 -0.00179 -0.00132
Fe1 -0.00017 -0.00039 -0.00015
Fe2 -0.00100 -0.00048 -0.00038
Fe3 0.00022 -0.00064 -0.00010
Fe4 -0.00029 0.00013 0.00012
Fe5 0.00049 -0.00019 -0.00098
Fe6 -0.00012 -0.00031 -0.00024
Se1 0.01879 0.00093 -0.00067
Se2 0.00061 0.00014 0.00016
Se3 -0.00024 0.00002 0.00046
Se4 -0.00001 0.00096 0.00011
Se5 -0.00010 0.00021 0.00052
Se6 0.00038 -0.00045 -0.00014
Se7 -0.00054 -0.00024 0.00019
Se8 -0.01167 -0.00090 0.00046
Se9 0.00018 -0.00030 -0.00017
Se10 -0.00004 0.00097 0.00006
Se11 0.00487 0.00025 0.00038
Se12 0.00187 0.00069 0.00034
Se13 -0.00018 0.00091 -0.00018
Se14 -0.00056 -0.00019 0.00012
Se15 0.00003 0.00029 0.00036
Se16 0.00048 0.00115 0.00060
Se17 0.00057 -0.00075 0.00007
Se18 -0.00418 0.00005 0.00039
Se19 0.00020 -0.00035 -0.00004
Se20 -0.00054 -0.00024 0.00039
Se21 -0.00039 0.00001 0.00011
Se22 0.00007 0.00057 0.00032
Se23 0.00017 0.00001 0.00111
Se24 -0.00046 -0.00011 0.00031

Se1 moved by -0.00198 0.01487 0.00000; energy -165090.918400
F1 -0.00064 0.00114 -0.00008
F2 0.00039 0.00008 0.00046
Si1 0.00002 -0.00291 -0.00149
Si2 -0.00101 0.09508 0.00502
Si3 -0.00025 0.00192 0.00074
Si4 -0.00027 -0.00119 -0.00022
Si5 0.00032 -0.00196 0.00063
Si6 0.00008 0.00032 -0.00088
Si7 -0.00046 0.00154 0.00194
Si8 0.00003 -0.00217 -0.00097
Fe1 -0.00009 -0.00118 -0.00050
Fe2 -0.00068 -0.00172 -0.00171
Fe3 0.00034 0.00091 0.00006
Fe4 -0.00034 -0.00042 0.00062
Fe5 0.00047 -0.00001 -0.00093
Fe6 -0.00011 -0.00059 0.00046
Se1 0.00207 -0.14057 -0.00061
Se2 0.00022 0.00057 0.00134
Se3 -0.00011 0.00063 0.00074
Se4 -0.00003 0.00065 -0.00027
Se5 0.00002 0.00077 0.00082
Se6 0.00038 -0.00054 -0.00017
Se7 0.00047 0.00022 0.00154
Se8 -0.00095 0.01764 -0.00269
Se9 -0.00014 -0.00031 0.00028
Se10 -0.00014 0.00089 -0.00036
Se11 0.00074 0.01354 0.00852
Se12 0.00048 0.00048 -0.00573
Se13 -0.00021 0.00087 -0.00043
Se14 -0.00064 0.00031 -0.00087
Se15 0.00007 0.00102 -0.00027
Se16 0.00012 0.00532 0.00068
Se17 0.00068 -0.00011 -0.00066
Se18 -0.00042 0.01017 -0.00686
Se19 0.00016 -0.00107 -0.00035
Se20 -0.00045 -0.00057 0.00034
Se21 -0.00012 -0.00065 -0.00061
Se22 0.00024 0.00120 0.00084
Se23 0.00010 -0.00002 0.00108
Se24 -0.00038 0.00072 0.00054

Se1 moved by 0.00198 -0.01487 0.00000; energy -165090.918129
F1 -0.00065 -0.00060 0.00116
F2 0.00043 0.00028 0.00136
Si1 -0.00022 0.00222 -0.00040
Si2 0.00077 -0.10260 -0.00637
Si3 -0.00047 -0.00081 -0.00025
Si4 -0.00023 -0.00154 -0.00152
Si5 0.00040 0.00254 -0.00047
Si6 0.00009 -0.00009 -0.00122
Si7 -0.00031 -0.00047 -0.00201
Si8 0.00002 -0.00138 -0.00158
Fe1 -0.00012 0.00032 0.00019
Fe2 -0.00060 0.00146 0.00195
Fe3 0.00049 -0.00193 -0.00035
Fe4 -0.00033 0.00076 -0.00042
Fe5 0.00049 -0.00042 -0.00105
Fe6 -0.00011 -0.00004 -0.00097
Se1 -0.00197 0.15011 -0.00121
Se2 0.00024 -0.00022 -0.00101
Se3 -0.00019 -0.00056 0.00016
Se4 0.00024 0.00122 0.00043
Se5 0.00008 -0.00027 0.00019
Se6 0.00039 -0.00034 -0.00009
Se7 0.00076 -0.00088 -0.00189
Se8 0.00220 -0.02002 0.00346
Se9 -0.00028 -0.00026 -0.00061
Se10 -0.00003 0.00101 0.00047
Se11 -0.00084 -0.01351 -0.00817
Se12 -0.00013 0.00101 0.00618
Se13 -0.00014 0.00098 0.00008
Se14 -0.00061 -0.00077 0.00121
Se15 0.00003 -0.00048 0.00103
Se16 -0.00008 -0.00275 0.00053
Se17 0.00068 -0.00143 0.00081
Se18 0.00057 -0.01058 0.00791
Se19 0.00015 0.00035 0.00030
Se20 -0.00063 0.00013 0.00047
Se21 -0.00008 0.00058 0.00071
Se22 0.00029 -0.00004 -0.00020
Se23 0.00024 0.00003 0.00115
Se24 -0.00055 -0.00100 0.00006

Se1 moved by -0.00004 -0.00219 0.01484; energy -165090.917969
F1 -0.00064 -0.00032 0.00034
F2 0.00041 0.00037 0.00160
Si1 -0.00012 0.00525 0.00314
Si2 -0.00010 -0.00268 0.01818
Si3 -0.00035 0.00056 -0.00017
Si4 -0.00025 -0.00198 -0.00182
Si5 0.00040 0.00258 -0.00054
Si6 0.00009 0.00003 -0.00130
Si7 -0.00038 0.00012 -0.00051
Si8 0.00001 0.00007 -0.00006
Fe1 -0.00013 -0.00058 0.00053
Fe2 -0.00047 0.01449 0.01085
Fe3 0.00081 -0.00311 -0.00035
Fe4 -0.00033 0.00068 -0.00034
Fe5 0.00049 -0.00037 -0.00106
Fe6 -0.00011 0.00030 -0.00120
Se1 0.00048 0.02231 -0.17182
Se2 0.00024 0.00067 0.00019
Se3 -0.00017 -0.00085 -0.00085
Se4 0.00009 0.00157 0.00067
Se5 0.00006 -0.00145 -0.00026
Se6 0.00039 -0.00038 -0.00006
Se7 0.00056 -0.00075 -0.00124
Se8 0.00015 -0.01323 0.12458
Se9 -0.00020 -0.00063 -0.00052
Se10 -0.00008 0.00128 0.00071
Se11 -0.00009 -0.00034 0.00032
Se12 -0.00022 -0.00465 0.01130
Se13 -0.00015 0.00082 0.00010
Se14 -0.00061 -0.00095 0.00140
Se15 0.00003 -0.00051 0.00108
Se16 0.00003 -0.00020 0.00052
Se17 0.00067 -0.00141 0.00054
Se18 0.00015 -0.01651 0.00224
Se19 0.00015 0.00004 0.00015
Se20 -0.00063 0.00017 0.00040
Se21 -0.00017 0.00077 0.00218
Se22 0.00027 -0.00017 -0.00024
Se23 0.00024 0.00001 0.00124
Se24 -0.00055 -0.00104 0.00010

Se1 moved by 0.00004 0.00219 -0.01484; energy -165090.918065
F1 -0.00065 0.00089 0.00072
F2 0.00040 0.00000 0.00023
Si1 -0.00007 -0.00580 -0.00517
Si2 0.00005 0.00212 -0.02018
Si3 -0.00036 0.00066 0.00075
Si4 -0.00025 -0.00079 0.00007
Si5 0.00032 -0.00214 0.00072
Si6 0.00008 0.00023 -0.00081
Si7 -0.00038 0.00102 0.00055
Si8 0.00004 -0.00379 -0.00249
Fe1 -0.00008 -0.00022 -0.00085
Fe2 -0.00081 -0.01558 -0.01126
Fe3 0.00005 0.00199 -0.00001
Fe4 -0.00035 -0.00036 0.00058
Fe5 0.00047 -0.00004 -0.00091
Fe6 -0.00011 -0.00095 0.00075
Se1 -0.00075 -0.02115 0.18131
Se2 0.00022 -0.00034 0.00014
Se3 -0.00012 0.00089 0.00183
Se4 0.00010 0.00035 -0.00047
Se5 0.00003 0.00185 0.00133
Se6 0.00038 -0.00052 -0.00020
Se7 0.00067 0.00011 0.00097
Se8 0.00122 0.01233 -0.13421
Se9 -0.00021 0.00007 0.00020
Se10 -0.00009 0.00065 -0.00058
Se11 0.00003 0.00096 0.00029
Se12 0.00054 0.00615 -0.01077
Se13 -0.00020 0.00101 -0.00046
Se14 -0.00064 0.00050 -0.00110
Se15 0.00007 0.00109 -0.00035
Se16 0.00000 0.00268 0.00065
Se17 0.00069 -0.00009 -0.00044
Se18 0.00004 0.01632 -0.00138
Se19 0.00016 -0.00080 -0.00021
Se20 -0.00044 -0.00063 0.00039
Se21 -0.00003 -0.00081 -0.00204
Se22 0.00026 0.00133 0.00087
Se23 0.00010 0.00000 0.00101
Se24 -0.00037 0.00081 0.00051

Se2 moved by 0.01500 0.00000 0.00006; energy -165090.919004
F1 -0.00060 0.00028 0.00054
F2 0.00033 0.00019 0.00093
Si1 -0.00054 -0.00031 -0.00107
Si2 0.00112 -0.00032 -0.00102
Si3 0.01162 0.00058 0.00007
Si4 -0.00016 -0.00139 -0.00089
Si5 0.00037 0.00020 0.00009
Si6 0.00015 0.00013 -0.00103
Si7 -0.00038 0.00050 0.00005
Si8 0.00003 -0.00182 -0.00131
Fe1 0.03377 -0.00168 -0.00165
Fe2 -0.00051 -0.00041 -0.00014
Fe3 0.00010 -0.00073 -0.00006
Fe4 -0.00034 0.00014 0.00012
Fe5 0.00048 -0.00019 -0.00098
Fe6 -0.00011 -0.00033 -0.00023
Se1 -0.00049 0.00097 -0.00049
Se2 -0.04631 0.00136 0.00169
Se3 -0.00053 -0.00008 0.00063
Se4 -0.00006 0.00099 0.00011
Se5 -0.00529 0.00041 0.00070
Se6 0.00036 -0.00044 -0.00013
Se7 -0.00164 -0.00019 -0.00011
Se8 0.00076 -0.00096 0.00028
Se9 0.00731 -0.00020 -0.00023
Se10 -0.00030 0.00101 0.00007
Se11 0.00131 0.00017 0.00029
Se12 -0.00034 0.00070 0.00028
Se13 -0.00031 0.00089 -0.00019
Se14 -0.00063 -0.00019 0.00012
Se15 0.00005 0.00030 0.00035
Se16 0.00002 0.00123 0.00060
Se17 0.00069 -0.00074 0.00005
Se18 0.00043 0.00003 0.00042
Se19 0.00015 -0.00035 -0.00004
Se20 -0.00035 -0.00024 0.00039
Se21 -0.00011 -0.00001 0.00003
Se22 0.00027 0.00057 0.00032
Se23 0.00014 0.00001 0.00111
Se24 -0.00045 -0.00010 0.00031

Se2 moved by -0.01500 0.00000 -0.00006; energy -165090.918999
F1 -0.00069 0.00025 0.00060
F2 0.00049 0.00018 0.00088
Si1 0.00035 -0.00014 -0.00100
Si2 -0.00117 -0.00034 -0.00108
Si3 -0.01237 -0.00001 0.00099
Si4 -0.00034 -0.00138 -0.00085
Si5 0.00035 0.00023 0.00009
Si6 0.00003 0.00012 -0.00103
Si7 -0.00038 0.00050 0.00004
Si8 0.00003 -0.00176 -0.00135
Fe1 -0.03392 -0.00069 -0.00064
Fe2 -0.00077 -0.00053 -0.00001
Fe3 0.00075 -0.00034 -0.00031
Fe4 -0.00033 0.00014 0.00012
Fe5 0.00049 -0.00020 -0.00098
Fe6 -0.00011 -0.00032 -0.00024
Se1 0.00026 0.00108 -0.00049
Se2 0.04656 0.00121 -0.00004
Se3 0.00032 0.00006 0.00040
Se4 0.00025 0.00091 0.00010
Se5 0.00555 0.00005 0.00049
Se6 0.00041 -0.00045 -0.00014
Se7 0.00286 -0.00066 -0.00004
Se8 0.00057 -0.00091 0.00035
Se9 -0.00779 -0.00030 -0.00027
Se10 0.00014 0.00091 0.00007
Se11 -0.00137 0.00036 0.00047
Se12 0.00070 0.00067 0.00030
Se13 -0.00004 0.00093 -0.00018
Se14 -0.00062 -0.00019 0.00012
Se15 0.00005 0.00029 0.00036
Se16 0.00001 0.00121 0.00061
Se17 0.00066 -0.00074 0.00006
Se18 -0.00024 0.00005 0.00045
Se19 0.00016 -0.00035 -0.00004
Se20 -0.00072 -0.00024 0.00038
Se21 -0.00009 -0.00001 0.00003
Se22 0.00026 0.00056 0.00032
Se23 0.00019 0.00000 0.00111
Se24 -0.00047 -0.00011 0.00031

Se2 moved by -0.00198 0.01487 0.00000; energy -165090.918432
F1 -0.00065 0.00073 -0.00058
F2 0.00045 0.00060 0.00108
Si1 -0.00019 -0.00268 -0.00315
Si2 -0.00021 0.00070 -0.00010
Si3 -0.00147 0.06027 -0.07120
Si4 -0.00024 -0.00276 -0.00036
Si5 0.00035 0.00023 0.00015
Si6 0.00008 0.00005 -0.00095
Si7 -0.00038 0.00044 0.00008
Si8 0.00002 -0.00229 -0.00044
Fe1 -0.00491 0.02453 0.01563
Fe2 -0.00067 -0.00012 -0.00114
Fe3 0.00053 -0.00319 0.00234
Fe4 -0.00034 0.00007 0.00016
Fe5 0.00051 -0.00033 -0.00106
Fe6 -0.00011 -0.00041 -0.00007
Se1 -0.00004 0.00137 0.00008
Se2 0.00590 -0.12084 0.05909
Se3 -0.00005 0.00971 0.00019
Se4 0.00036 0.00151 -0.00074
Se5 0.00098 0.00657 0.00910
Se6 0.00039 -0.00051 -0.00040
Se7 0.00076 0.01739 -0.00843
Se8 0.00063 -0.00107 0.00022
Se9 -0.00119 -0.00043 -0.00730
Se10 -0.00002 0.00128 -0.00054
Se11 -0.00034 0.00293 0.00373
Se12 0.00034 0.00395 0.00137
Se13 -0.00013 0.00166 -0.00017
Se14 -0.00063 -0.00016 0.00009
Se15 0.00005 0.00040 0.00025
Se16 0.00001 0.00138 0.00044
Se17 0.00067 -0.00072 0.00001
Se18 0.00003 -0.00003 0.00077
Se19 0.00016 -0.00029 -0.00009
Se20 -0.00061 -0.00049 0.00048
Se21 -0.00010 0.00004 -0.00002
Se22 0.00027 0.00066 0.00018
Se23 0.00018 -0.00004 0.00102
Se24 -0.00045 -0.00011 0.00023

Se2 moved by 0.00198 -0.01487 0.00000; energy -165090.918466
F1 -0.00065 -0.00018 0.00164
F2 0.00036 -0.00020 0.00081
Si1 -0.00001 0.00162 0.00128
Si2 0.00015 -0.00125 -0.00188
Si3 0.00092 -0.05645 0.06799
Si4 -0.00026 -0.00011 -0.00142
Si5 0.00037 0.00014 0.00002
Si6 0.00009 0.00032 -0.00114
Si7 -0.00038 0.00056 0.00003
Si8 0.00003 -0.00136 -0.00210
Fe1 0.00518 -0.02587 -0.01687
Fe2 -0.00062 -0.00063 0.00098
Fe3 0.00032 0.00203 -0.00271
Fe4 -0.00034 0.00020 0.00008
Fe5 0.00045 0.00000 -0.00089
Fe6 -0.00011 -0.00025 -0.00036
Se1 -0.00019 0.00055 -0.00105
Se2 -0.00607 0.11928 -0.05402
Se3 -0.00025 -0.00972 0.00078
Se4 -0.00017 0.00046 0.00092
Se5 -0.00092 -0.00594 -0.00821
Se6 0.00038 -0.00043 0.00014
Se7 0.00052 -0.01782 0.00795
Se8 0.00070 -0.00089 0.00041
Se9 0.00080 -0.00042 0.00703
Se10 -0.00015 0.00066 0.00064
Se11 0.00026 -0.00243 -0.00297
Se12 -0.00003 -0.00232 -0.00078
Se13 -0.00023 0.00007 -0.00020
Se14 -0.00063 -0.00021 0.00014
Se15 0.00005 0.00020 0.00045
Se16 0.00002 0.00109 0.00074
Se17 0.00068 -0.00076 0.00010
Se18 0.00016 0.00008 0.00007
Se19 0.00016 -0.00040 0.00000
Se20 -0.00045 0.00001 0.00024
Se21 -0.00010 -0.00005 0.00007
Se22 0.00027 0.00047 0.00045
Se23 0.00015 0.00002 0.00124
Se24 -0.00046 -0.00008 0.00041

Se2 moved by -0.00004 -0.00219 0.01484; energy -165090.917907
F1 -0.00065 0.00062 0.00007
F2 0.00039 0.00027 0.00143
Si1 -0.00005 0.00068 0.00413
Si2 -0.00005 0.00037 -0.00125
Si3 -0.00123 -0.07478 0.12526
Si4 -0.00025 -0.00171 -0.00139
Si5 0.00036 0.00011 -0.00017
Si6 0.00009 0.00114 -0.00133
Si7 -0.00038 0.00046 0.00004
Si8 0.00002 -0.00253 -0.00012
Fe1 -0.00085 0.01486 0.03560
Fe2 -0.00065 -0.00061 0.00109
Fe3 0.00038 0.00013 0.00000
Fe4 -0.00034 0.00016 -0.00001
Fe5 0.00041 0.00045 -0.00068
Fe6 -0.00011 -0.00035 -0.00023
Se1 -0.00011 0.00211 -0.00038
Se2 0.00194 0.07162 -0.18489
Se3 -0.00003 -0.00477 -0.00166
Se4 0.00001 0.00167 -0.00012
Se5 0.00011 0.00747 0.00271
Se6 0.00040 -0.00063 0.00024
Se7 0.00075 -0.00494 -0.00221
Se8 0.00065 -0.00126 0.00073
Se9 -0.00036 -0.01331 0.01740
Se10 -0.00010 0.00082 -0.00001
Se11 -0.00009 0.00254 0.00292
Se12 0.00017 -0.00032 -0.00134
Se13 -0.00027 -0.00117 -0.00043
Se14 -0.00063 -0.00015 0.00013
Se15 0.00005 0.00007 0.00064
Se16 0.00002 0.00137 0.00046
Se17 0.00068 -0.00082 0.00026
Se18 0.00009 0.00002 0.00084
Se19 0.00016 -0.00033 -0.00002
Se20 -0.00037 0.00023 -0.00013
Se21 -0.00010 -0.00001 0.00004
Se22 0.00027 0.00072 0.00018
Se23 0.00011 -0.00018 0.00160
Se24 -0.00045 -0.00004 0.00058

Se2 moved by 0.00004 0.00219 -0.01484; energy -165090.917831
F1 -0.00065 -0.00006 0.00099
F2 0.00042 0.00012 0.00043
Si1 -0.00015 -0.00151 -0.00604
Si2 0.00000 -0.00099 -0.00084
Si3 0.00058 0.08275 -0.13089
Si4 -0.00024 -0.00115 -0.00036
Si5 0.00036 0.00029 0.00035
Si6 0.00009 -0.00081 -0.00075
Si7 -0.00038 0.00054 0.00006
Si8 0.00003 -0.00114 -0.00239
Fe1 0.00066 -0.01658 -0.03636
Fe2 -0.00063 -0.00026 -0.00125
Fe3 0.00048 -0.00125 -0.00039
Fe4 -0.00034 0.00011 0.00025
Fe5 0.00055 -0.00081 -0.00126
Fe6 -0.00011 -0.00031 -0.00020
Se1 -0.00011 -0.00012 -0.00060
Se2 -0.00154 -0.07708 0.19206
Se3 -0.00025 0.00494 0.00253
Se4 0.00017 0.00028 0.00029
Se5 -0.00002 -0.00690 -0.00160
Se6 0.00037 -0.00029 -0.00050
Se7 0.00049 0.00401 0.00196
Se8 0.00068 -0.00066 -0.00010
Se9 -0.00006 0.01286 -0.01809
Se10 -0.00007 0.00112 0.00011
Se11 0.00003 -0.00201 -0.00216
Se12 0.00014 0.00186 0.00193
Se13 -0.00008 0.00293 0.00009
Se14 -0.00062 -0.00023 0.00011
Se15 0.00005 0.00052 0.00007
Se16 0.00001 0.00110 0.00071
Se17 0.00067 -0.00067 -0.00015
Se18 0.00010 0.00005 0.00002
Se19 0.00016 -0.00037 -0.00007
Se20 -0.00069 -0.00071 0.00087
Se21 -0.00010 -0.00001 0.00002
Se22 0.00027 0.00042 0.00044
Se23 0.00022 0.00017 0.00065
Se24 -0.00047 -0.00017 0.00004

Se3 moved by 0.01500 0.00000 0.00006; energy -165090.918442
F1 -0.00061 0.00025 0.00060
F2 0.00040 0.00014 0.00088
Si1 0.10371 -0.00144 -0.00349
Si2 -0.00008 -0.00039 -0.00109
Si3 0.00070 0.00068 0.00029
Si4 -0.00043 -0.00134 -0.00100
Si5 0.00036 0.00024 0.00010
Si6 0.00004 0.00008 -0.00102
Si7 -0.00039 0.00050 0.00004
Si8 0.00001 -0.00177 -0.00137
Fe1 0.00406 -0.00038 -0.00009
Fe2 -0.00068 -0.00052 -0.00017
Fe3 -0.00115 -0.00121 0.00010
Fe4 -0.00034 0.00014 0.00012
Fe5 0.00049 -0.00021 -0.00099
Fe6 -0.00014 -0.00032 -0.00025
Se1 -0.00001 0.00106 -0.00052
Se2 -0.00021 0.00019 0.00026
Se3 -0.12111 0.00128 0.00284
Se4 -0.00066 0.00106 0.00029
Se5 0.00604 0.00008 0.00042
Se6 0.00052 -0.00044 -0.00013
Se7 0.00090 -0.00005 -0.00047
Se8 0.00167 -0.00095 0.00036
Se9 -0.00131 -0.00029 -0.00016
Se10 -0.00016 0.00113 0.00002
Se11 -0.00017 0.00023 0.00041
Se12 0.00889 0.00083 0.00041
Se13 -0.00018 0.00095 -0.00015
Se14 -0.00063 -0.00020 0.00013
Se15 0.00005 0.00029 0.00036
Se16 0.00017 0.00121 0.00062
Se17 0.00068 -0.00075 0.00005
Se18 0.00007 0.00005 0.00044
Se19 0.00014 -0.00035 -0.00004
Se20 -0.00055 -0.00023 0.00040
Se21 -0.00010 -0.00001 0.00004
Se22 0.00028 0.00056 0.00032
Se23 0.00020 0.00002 0.00110
Se24 -0.00046 -0.00012 0.00030

Se3 moved by -0.01500 0.00000 -0.00006; energy -165090.918443
F1 -0.00068 0.00028 0.00053
F2 0.00042 0.00023 0.00093
Si1 -0.10390 -0.00112 -0.00448
Si2 0.00003 -0.00028 -0.00101
Si3 -0.00141 0.00062 0.00029
Si4 -0.00006 -0.00143 -0.00073
Si5 0.00036 0.00018 0.00009
Si6 0.00013 0.00018 -0.00105
Si7 -0.00038 0.00050 0.00006
Si8 0.00005 -0.00183 -0.00128
Fe1 -0.00426 -0.00062 -0.00015
Fe2 -0.00061 -0.00041 0.00002
Fe3 0.00198 0.00012 -0.00047
Fe4 -0.00034 0.00014 0.00012
Fe5 0.00048 -0.00018 -0.00097
Fe6 -0.00008 -0.00033 -0.00022
Se1 -0.00021 0.00095 -0.00048
Se2 0.00064 0.00011 0.00005
Se3 0.12079 0.00103 0.00412
Se4 0.00088 0.00082 -0.00013
Se5 -0.00592 0.00015 0.00058
Se6 0.00026 -0.00046 -0.00014
Se7 0.00032 -0.00061 0.00019
Se8 -0.00034 -0.00093 0.00026
Se9 0.00089 -0.00027 -0.00016
Se10 0.00000 0.00079 0.00011
Se11 0.00011 0.00024 0.00031
Se12 -0.00855 0.00075 0.00017
Se13 -0.00017 0.00086 -0.00022
Se14 -0.00063 -0.00019 0.00012
Se15 0.00005 0.00030 0.00035
Se16 -0.00014 0.00123 0.00060
Se17 0.00068 -0.00074 0.00005
Se18 0.00012 0.00003 0.00041
Se19 0.00018 -0.00035 -0.00004
Se20 -0.00052 -0.00025 0.00038
Se21 -0.00010 -0.00001 0.00002
Se22 0.00025 0.00057 0.00032
Se23 0.00014 -0.00001 0.00112
Se24 -0.00046 -0.00010 0.00032

Se3 moved by -0.00198 0.01487 0.00000; energy -165090.918875
F1 -0.00065 0.00041 -0.00012
F2 0.00041 -0.00004 0.00106
Si1 -0.01372 0.03359 0.03702
Si2 -0.00002 -0.00058 -0.00141
Si3 -0.00057 -0.00234 0.00162
Si4 -0.00023 -0.00049 -0.00178
Si5 0.00036 0.00020 0.00006
Si6 0.00010 -0.00047 -0.00089
Si7 -0.00038 0.00060 0.00003
Si8 0.00003 -0.00251 -0.00066
Fe1 -0.00056 0.00201 -0.00277
Fe2 -0.00062 -0.00078 0.00031
Fe3 0.00096 -0.00232 -0.00475
Fe4 -0.00034 0.00016 0.00011
Fe5 0.00048 -0.00032 -0.00107
Fe6 -0.00010 -0.00028 -0.00043
Se1 -0.00011 0.00159 -0.00127
Se2 0.00023 0.00996 -0.00330
Se3 0.01582 -0.06124 -0.03496
Se4 0.00005 0.00103 0.00177
Se5 -0.00061 -0.00148 -0.01118
Se6 0.00036 -0.00013 -0.00012
Se7 0.00062 0.00322 -0.00029
Se8 0.00045 0.00047 0.00209
Se9 -0.00006 0.00109 -0.00048
Se10 -0.00006 0.00089 0.00105
Se11 -0.00001 0.00030 0.00031
Se12 -0.00133 0.01522 0.01620
Se13 -0.00018 0.00095 -0.00006
Se14 -0.00063 -0.00021 0.00012
Se15 0.00005 0.00032 0.00033
Se16 0.00000 0.00148 0.00079
Se17 0.00068 -0.00076 0.00007
Se18 0.00009 0.00018 0.00049
Se19 0.00016 -0.00041 0.00005
Se20 -0.00053 -0.00017 0.00040
Se21 -0.00010 -0.00006 0.00007
Se22 0.00027 0.00076 0.00026
Se23 0.00017 0.00025 0.00101
Se24 -0.00046 -0.00007 0.00031

Se3 moved by 0.00198 -0.01487 0.00000; energy -165090.918890
F1 -0.00065 0.00013 0.00124
F2 0.00040 0.00042 0.00076
Si1 0.01410 -0.03324 -0.03873
Si2 -0.00003 -0.00007 -0.00070
Si3 -0.00015 0.00360 -0.00102
Si4 -0.00027 -0.00232 0.00005
Si5 0.00036 0.00021 0.00012
Si6 0.00008 0.00076 -0.00118
Si7 -0.00038 0.00040 0.00006
Si8 0.00003 -0.00111 -0.00199
Fe1 0.00036 -0.00231 0.00199
Fe2 -0.00066 -0.00014 -0.00046
Fe3 -0.00011 0.00118 0.00440
Fe4 -0.00034 0.00011 0.00013
Fe5 0.00049 -0.00006 -0.00089
Fe6 -0.00011 -0.00037 -0.00004
Se1 -0.00011 0.00042 0.00029
Se2 0.00023 -0.00945 0.00361
Se3 -0.01671 0.06010 0.03627
Se4 0.00013 0.00090 -0.00159
Se5 0.00067 0.00183 0.01228
Se6 0.00041 -0.00078 -0.00014
Se7 0.00063 -0.00386 -0.00001
Se8 0.00089 -0.00243 -0.00145
Se9 -0.00035 -0.00167 0.00017
Se10 -0.00011 0.00104 -0.00092
Se11 -0.00005 0.00020 0.00041
Se12 0.00170 -0.01404 -0.01584
Se13 -0.00017 0.00086 -0.00031
Se14 -0.00063 -0.00018 0.00012
Se15 0.00005 0.00027 0.00039
Se16 0.00003 0.00097 0.00043
Se17 0.00068 -0.00073 0.00004
Se18 0.00010 -0.00010 0.00037
Se19 0.00015 -0.00029 -0.00013
Se20 -0.00054 -0.00031 0.00037
Se21 -0.00010 0.00004 -0.00001
Se22 0.00027 0.00037 0.00038
Se23 0.00016 -0.00025 0.00123
Se24 -0.00045 -0.00014 0.00031

Se3 moved by -0.00004 -0.00219 0.01484; energy -165090.918186
F1 -0.00065 0.00002 0.00136
F2 0.00039 0.00049 0.00114
Si1 -0.00020 0.04001 0.13463
Si2 -0.00002 -0.00070 -0.00096
Si3 -0.00041 0.00074 0.00222
Si4 -0.00025 -0.00251 -0.00065
Si5 0.00036 0.00031 0.00003
Si6 0.00008 0.00119 -0.00135
Si7 -0.00038 0.00056 -0.00010
Si8 0.00003 -0.00123 -0.00256
Fe1 -0.00023 -0.00702 0.01369
Fe2 -0.00065 -0.00023 0.00022
Fe3 0.00054 -0.00085 0.00025
Fe4 -0.00034 0.00018 0.00006
Fe5 0.00050 0.00002 -0.00091
Fe6 -0.00011 -0.00020 -0.00048
Se1 -0.00011 0.00121 -0.00170
Se2 0.00036 -0.00160 -0.00144
Se3 0.00020 -0.02596 -0.16380
Se4 0.00002 0.00147 -0.00065
Se5 -0.00011 -0.00624 0.01881
Se6 0.00040 -0.00102 -0.00013
Se7 0.00067 0.00063 -0.00089
Se8 0.00072 -0.00166 0.00086
Se9 -0.00022 -0.00091 -0.00108
Se10 -0.00012 0.00087 -0.00055
Se11 -0.00003 -0.00042 0.00038
Se12 0.00003 0.00287 -0.00063
Se13 -0.00018 0.00072 -0.00014
Se14 -0.00063 -0.00026 0.00020
Se15 0.00005 0.00025 0.00042
Se16 0.00001 0.00094 0.00054
Se17 0.00068 -0.00080 0.00013
Se18 0.00010 -0.00004 0.00047
Se19 0.00015 -0.00039 0.00004
Se20 -0.00054 -0.00030 0.00021
Se21 -0.00010 -0.00006 0.00014
Se22 0.00027 0.00046 0.00044
Se23 0.00016 -0.00037 0.00141
Se24 -0.00045 -0.00018 0.00035

Se3 moved by 0.00004 0.00219 -0.01484; energy -165090.918115
F1 -0.00064 0.00051 -0.00021
F2 0.00042 -0.00011 0.00068
Si1 -0.00001 -0.04263 -0.13850
Si2 -0.00003 0.00003 -0.00116
Si3 -0.00031 0.00055 -0.00168
Si4 -0.00024 -0.00029 -0.00109
Si5 0.00036 0.00011 0.00015
Si6 0.00009 -0.00091 -0.00072
Si7 -0.00038 0.00044 0.00019
Si8 0.00002 -0.00235 -0.00011
Fe1 0.00002 0.00680 -0.01436
Fe2 -0.00064 -0.00068 -0.00035
Fe3 0.00032 -0.00029 -0.00063
Fe4 -0.00034 0.00010 0.00018
Fe5 0.00047 -0.00040 -0.00105
Fe6 -0.00011 -0.00045 0.00002
Se1 -0.00011 0.00080 0.00067
Se2 0.00010 0.00181 0.00181
Se3 -0.00048 0.02731 0.16724
Se4 0.00017 0.00046 0.00085
Se5 0.00020 0.00684 -0.01815
Se6 0.00037 0.00012 -0.00014
Se7 0.00057 -0.00130 0.00060
Se8 0.00061 -0.00025 -0.00020
Se9 -0.00019 0.00033 0.00076
Se10 -0.00005 0.00107 0.00068
Se11 -0.00003 0.00091 0.00034
Se12 0.00029 -0.00129 0.00135
Se13 -0.00018 0.00108 -0.00023
Se14 -0.00063 -0.00013 0.00004
Se15 0.00005 0.00034 0.00030
Se16 0.00002 0.00149 0.00067
Se17 0.00068 -0.00069 -0.00002
Se18 0.00009 0.00011 0.00040
Se19 0.00016 -0.00031 -0.00012
Se20 -0.00053 -0.00018 0.00056
Se21 -0.00010 0.00004 -0.00007
Se22 0.00027 0.00066 0.00020
Se23 0.00018 0.00037 0.00083
Se24 -0.00047 -0.00003 0.00027

Se4 moved by 0.01500 0.00000 0.00006; energy -165090.918958
F1 -0.00065 0.00030 0.00047
F2 -0.00400 0.00063 0.00065
Si1 -0.00149 0.00029 -0.00068
Si2 -0.00003 -0.00018 -0.00096
Si3 0.00034 0.00016 0.00030
Si4 0.01441 -0.00261 -0.00109
Si5 0.00036 0.00017 0.00010
Si6 0.00054 0.00032 -0.00103
Si7 -0.00038 0.00051 0.00008
Si8 0.00003 -0.00187 -0.00121
Fe1 -0.00017 -0.00034 -0.00017
Fe2 -0.00071 -0.00031 0.00028
Fe3 0.03333 0.00052 -0.00196
Fe4 -0.00034 0.00013 0.00013
Fe5 0.00016 -0.00014 -0.00090
Fe6 -0.00011 -0.00034 -0.00019
Se1 0.00000 0.00087 -0.00050
Se2 0.00006 0.00043 0.00012
Se3 -0.00098 -0.00010 0.00037
Se4 -0.05130 0.00233 0.00087
Se5 0.00055 0.00006 0.00056
Se6 0.00043 -0.00049 -0.00012
Se7 0.00090 -0.00130 0.00088
Se8 0.00041 -0.00110 0.00041
Se9 0.00014 -0.00023 -0.00016
Se10 0.00747 0.00060 0.00060
Se11 -0.00008 0.00026 0.00025
Se12 -0.00062 0.00019 -0.00032
Se13 0.00085 0.00079 -0.00029
Se14 -0.00063 -0.00018 0.00010
Se15 0.00004 0.00030 0.00035
Se16 0.00001 0.00125 0.00057
Se17 0.00068 -0.00073 0.00005
Se18 0.00007 0.00001 0.00039
Se19 0.00016 -0.00035 -0.00005
Se20 0.00088 -0.00025 0.00038
Se21 -0.00010 -0.00001 0.00001
Se22 0.00027 0.00057 0.00031
Se23 -0.00008 -0.00005 0.00111
Se24 -0.00042 -0.00010 0.00030

Se4 moved by -0.01500 0.00000 -0.00006; energy -165090.918966
F1 -0.00065 0.00024 0.00064
F2 0.00486 -0.00038 0.00127
Si1 0.00104 -0.00089 -0.00128
Si2 -0.00002 -0.00047 -0.00114
Si3 -0.00094 0.00097 0.00026
Si4 -0.01482 -0.00099 0.00007
Si5 0.00036 0.00024 0.00009
Si6 -0.00035 -0.00003 -0.00104
Si7 -0.00038 0.00049 0.00002
Si8 0.00003 -0.00174 -0.00141
Fe1 -0.00004 -0.00046 -0.00016
Fe2 -0.00060 -0.00061 -0.00037
Fe3 -0.03284 0.00024 0.00348
Fe4 -0.00034 0.00015 0.00012
Fe5 0.00080 -0.00024 -0.00106
Fe6 -0.00011 -0.00031 -0.00026
Se1 -0.00021 0.00112 -0.00047
Se2 0.00038 -0.00006 0.00021
Se3 0.00057 0.00017 0.00058
Se4 0.05191 -0.00108 -0.00342
Se5 -0.00043 0.00034 0.00050
Se6 0.00034 -0.00041 -0.00014
Se7 0.00016 0.00053 -0.00102
Se8 0.00087 -0.00076 0.00016
Se9 -0.00052 -0.00034 -0.00013
Se10 -0.00751 0.00138 -0.00045
Se11 0.00002 0.00024 0.00046
Se12 0.00107 0.00123 0.00084
Se13 -0.00121 0.00098 -0.00012
Se14 -0.00063 -0.00020 0.00014
Se15 0.00006 0.00029 0.00036
Se16 0.00002 0.00120 0.00063
Se17 0.00068 -0.00075 0.00006
Se18 0.00012 0.00006 0.00046
Se19 0.00015 -0.00034 -0.00003
Se20 -0.00192 -0.00025 0.00036
Se21 -0.00010 -0.00001 0.00005
Se22 0.00027 0.00055 0.00033
Se23 0.00041 0.00004 0.00110
Se24 -0.00050 -0.00011 0.00032

Se4 moved by -0.00198 0.01487 0.00000; energy -165090.917745
F1 -0.00065 0.00023 0.00078
F2 0.00101 -0.00298 -0.00283
Si1 0.00032 -0.00016 -0.00140
Si2 -0.00003 -0.00018 -0.00073
Si3 -0.00071 -0.00181 -0.00165
Si4 -0.00274 0.16518 -0.06739
Si5 0.00037 0.00117 0.00063
Si6 0.00002 -0.00258 0.00010
Si7 -0.00039 0.00018 0.00013
Si8 0.00003 -0.00168 -0.00160
Fe1 -0.00006 -0.00145 -0.00102
Fe2 -0.00059 -0.00009 0.00076
Fe3 -0.00554 0.03094 0.02155
Fe4 -0.00034 0.00013 0.00031
Fe5 0.00052 -0.00070 -0.00157
Fe6 -0.00011 -0.00035 -0.00030
Se1 -0.00014 0.00073 0.00008
Se2 0.00028 0.00068 0.00093
Se3 0.00006 0.00012 0.00100
Se4 0.00855 -0.22054 0.05297
Se5 -0.00008 0.00114 0.00200
Se6 0.00040 0.00043 -0.00064
Se7 0.00089 0.00267 -0.00621
Se8 0.00081 0.00015 -0.00133
Se9 -0.00029 0.00145 0.00041
Se10 -0.00109 0.01768 -0.00952
Se11 -0.00003 0.00002 0.00005
Se12 0.00023 0.00217 0.00851
Se13 -0.00026 0.00530 0.00182
Se14 -0.00063 -0.00015 0.00011
Se15 0.00006 0.00008 0.00039
Se16 0.00002 0.00116 0.00071
Se17 0.00069 -0.00078 -0.00023
Se18 0.00010 -0.00004 0.00034
Se19 0.00016 -0.00022 -0.00008
Se20 -0.00073 0.00077 0.00147
Se21 -0.00010 0.00010 -0.00004
Se22 0.00027 0.00055 0.00034
Se23 0.00024 0.00123 0.00113
Se24 -0.00051 -0.00059 0.00002

Se4 moved by 0.00198 -0.01487 0.00000; energy -165090.917706
F1 -0.00065 0.00031 0.00032
F2 -0.00017 0.00326 0.00467
Si1 -0.00056 -0.00049 -0.00065
Si2 -0.00002 -0.00045 -0.00138
Si3 0.00001 0.00304 0.00230
Si4 0.00243 -0.15957 0.06013
Si5 0.00035 -0.00077 -0.00045
Si6 0.00016 0.00284 -0.00218
Si7 -0.00038 0.00083 -0.00004
Si8 0.00003 -0.00194 -0.00102
Fe1 -0.00014 0.00061 0.00072
Fe2 -0.00070 -0.00081 -0.00087
Fe3 0.00594 -0.03180 -0.02086
Fe4 -0.00033 0.00015 -0.00007
Fe5 0.00044 0.00032 -0.00038
Fe6 -0.00011 -0.00030 -0.00016
Se1 -0.00008 0.00127 -0.00106
Se2 0.00017 -0.00032 -0.00063
Se3 -0.00037 -0.00007 -0.00006
Se4 -0.00811 0.21367 -0.04790
Se5 0.00018 -0.00074 -0.00096
Se6 0.00037 -0.00135 0.00038
Se7 0.00033 -0.00331 0.00583
Se8 0.00052 -0.00205 0.00193
Se9 -0.00011 -0.00203 -0.00076
Se10 0.00091 -0.01534 0.00951
Se11 -0.00003 0.00046 0.00067
Se12 0.00015 -0.00070 -0.00796
Se13 -0.00008 -0.00361 -0.00226
Se14 -0.00063 -0.00024 0.00014
Se15 0.00005 0.00051 0.00033
Se16 0.00001 0.00129 0.00049
Se17 0.00067 -0.00070 0.00034
Se18 0.00009 0.00011 0.00052
Se19 0.00016 -0.00048 0.00000
Se20 -0.00033 -0.00124 -0.00072
Se21 -0.00010 -0.00012 0.00010
Se22 0.00027 0.00058 0.00030
Se23 0.00009 -0.00122 0.00109
Se24 -0.00041 0.00038 0.00061

Se4 moved by -0.00004 -0.00219 0.01484; energy -165090.918444
F1 -0.00065 0.00026 0.00056
F2 0.00021 -0.01339 0.01473
Si1 0.00033 -0.00366 0.00251
Si2 -0.00002 -0.00022 -0.00112
Si3 -0.00041 0.00181 0.00217
Si4 -0.00079 -0.07853 0.05086
Si5 0.00032 -0.00118 -0.00104
Si6 0.00010 0.00168 -0.00147
Si7 -0.00038 0.00081 -0.00020
Si8 0.00003 -0.00181 -0.00131
Fe1 -0.00012 0.00003 0.00080
Fe2 -0.00056 -0.00102 -0.00081
Fe3 -0.00140 0.01297 0.03411
Fe4 -0.00034 0.00032 -0.00024
Fe5 0.00043 0.00014 -0.00146
Fe6 -0.00011 -0.00026 -0.00031
Se1 -0.00013 0.00069 -0.00006
Se2 0.00023 -0.00073 -0.00027
Se3 0.00005 0.00173 -0.00010
Se4 0.00264 0.08105 -0.11261
Se5 0.00001 -0.00017 -0.00144
Se6 0.00041 -0.00075 0.00007
Se7 0.00093 -0.00418 0.00714
Se8 0.00073 -0.00032 -0.00047
Se9 -0.00032 -0.00176 -0.00040
Se10 -0.00060 -0.00571 -0.00334
Se11 -0.00003 0.00039 0.00059
Se12 -0.00019 0.00873 0.00364
Se13 -0.00030 0.00021 0.00183
Se14 -0.00063 -0.00021 0.00026
Se15 0.00005 0.00077 0.00020
Se16 0.00002 0.00121 0.00060
Se17 0.00067 -0.00082 0.00069
Se18 0.00010 -0.00009 0.00051
Se19 0.00015 -0.00049 0.00006
Se20 -0.00032 0.00113 0.00169
Se21 -0.00010 -0.00014 0.00018
Se22 0.00027 0.00055 0.00033
Se23 0.00009 0.00025 0.00192
Se24 -0.00038 0.00072 0.00116

Se4 moved by 0.00004 0.00219 -0.01484; energy -165090.918398
F1 -0.00065 0.00028 0.00055
F2 0.00060 0.01423 -0.01344
Si1 -0.00052 0.00308 -0.00451
Si2 -0.00003 -0.00042 -0.00100
Si3 -0.00031 -0.00068 -0.00160
Si4 0.00026 0.07932 -0.05378
Si5 0.00040 0.00162 0.00124
Si6 0.00008 -0.00142 -0.00059
Si7 -0.00039 0.00020 0.00029
Si8 0.00003 -0.00180 -0.00131
Fe1 -0.00009 -0.00084 -0.00112
Fe2 -0.00072 0.00010 0.00070
Fe3 0.00217 -0.01327 -0.03378
Fe4 -0.00034 -0.00004 0.00048
Fe5 0.00054 -0.00051 -0.00049
Fe6 -0.00011 -0.00039 -0.00015
Se1 -0.00009 0.00131 -0.00092
Se2 0.00023 0.00108 0.00060
Se3 -0.00034 -0.00166 0.00105
Se4 -0.00231 -0.08398 0.11347
Se5 0.00008 0.00057 0.00250
Se6 0.00037 -0.00015 -0.00034
Se7 0.00031 0.00348 -0.00733
Se8 0.00060 -0.00154 0.00105
Se9 -0.00009 0.00117 0.00011
Se10 0.00041 0.00767 0.00369
Se11 -0.00003 0.00010 0.00013
Se12 0.00051 -0.00713 -0.00299
Se13 -0.00005 0.00161 -0.00219
Se14 -0.00063 -0.00018 -0.00001
Se15 0.00006 -0.00019 0.00052
Se16 0.00001 0.00124 0.00060
Se17 0.00068 -0.00066 -0.00059
Se18 0.00009 0.00016 0.00035
Se19 0.00016 -0.00021 -0.00014
Se20 -0.00075 -0.00165 -0.00100
Se21 -0.00010 0.00012 -0.00012
Se22 0.00027 0.00057 0.00030
Se23 0.00025 -0.00025 0.00031
Se24 -0.00054 -0.00094 -0.00055

Se5 moved by 0.01500 0.00000 0.00006; energy -165090.919016
F1 -0.00064 0.00027 0.00056
F2 0.00115 0.00018 0.00086
Si1 0.01222 0.00002 -0.00134
Si2 -0.00016 -0.00031 -0.00105
Si3 -0.00109 0.00045 0.00032
Si4 -0.00131 -0.00144 -0.00093
Si5 0.00036 0.00021 0.00009
Si6 0.00014 0.00013 -0.00103
Si7 -0.00039 0.00050 0.00005
Si8 0.00002 -0.00180 -0.00131
Fe1 0.03188 -0.00041 0.00001
Fe2 -0.00065 -0.00045 -0.00002
Fe3 0.00020 -0.00046 -0.00033
Fe4 -0.00034 0.00014 0.00012
Fe5 0.00048 -0.00019 -0.00098
Fe6 -0.00011 -0.00033 -0.00023
Se1 0.00004 0.00100 -0.00050
Se2 -0.00527 0.00040 0.00023
Se3 0.00586 0.00010 0.00051
Se4 0.00058 0.00090 0.00005
Se5 -0.04443 0.00008 0.00092
Se6 0.00032 -0.00045 -0.00012
Se7 0.00045 -0.00036 -0.00012
Se8 0.00059 -0.00095 0.00034
Se9 -0.00054 -0.00029 -0.00009
Se10 0.00348 0.00057 -0.00014
Se11 -0.00007 0.00025 0.00035
Se12 -0.00227 0.00089 0.00026
Se13 -0.00019 0.00090 -0.00019
Se14 -0.00063 -0.00019 0.00012
Se15 0.00005 0.00029 0.00036
Se16 0.00004 0.00122 0.00060
Se17 0.00068 -0.00074 0.00005
Se18 0.00004 0.00003 0.00043
Se19 0.00015 -0.00035 -0.00004
Se20 -0.00051 -0.00024 0.00039
Se21 -0.00010 -0.00001 0.00003
Se22 0.00027 0.00056 0.00032
Se23 0.00015 0.00000 0.00111
Se24 -0.00046 -0.00011 0.00031

Se5 moved by -0.01500 0.00000 -0.00006; energy -165090.919014
F1 -0.00066 0.00027 0.00057
F2 -0.00033 0.00019 0.00094
Si1 -0.01240 0.00018 -0.00123
Si2 0.00011 -0.00037 -0.00108
Si3 0.00036 0.00071 0.00026
Si4 0.00081 -0.00136 -0.00084
Si5 0.00036 0.00021 0.00009
Si6 0.00004 0.00012 -0.00102
Si7 -0.00038 0.00050 0.00005
Si8 0.00003 -0.00180 -0.00133
Fe1 -0.03211 0.00117 0.00148
Fe2 -0.00063 -0.00049 -0.00014
Fe3 0.00065 -0.00067 -0.00004
Fe4 -0.00034 0.00014 0.00012
Fe5 0.00049 -0.00020 -0.00098
Fe6 -0.00010 -0.00032 -0.00023
Se1 -0.00026 0.00102 -0.00051
Se2 0.00557 -0.00014 0.00003
Se3 -0.00610 -0.00010 0.00061
Se4 -0.00040 0.00101 0.00014
Se5 0.04471 -0.00188 -0.00093
Se6 0.00045 -0.00043 -0.00015
Se7 0.00078 -0.00024 -0.00014
Se8 0.00074 -0.00092 0.00033
Se9 0.00006 -0.00021 -0.00029
Se10 -0.00365 0.00126 0.00021
Se11 0.00000 0.00025 0.00037
Se12 0.00261 0.00070 0.00020
Se13 -0.00016 0.00092 -0.00018
Se14 -0.00063 -0.00019 0.00012
Se15 0.00005 0.00030 0.00035
Se16 -0.00001 0.00122 0.00060
Se17 0.00068 -0.00074 0.00005
Se18 0.00015 0.00004 0.00044
Se19 0.00016 -0.00035 -0.00004
Se20 -0.00056 -0.00024 0.00039
Se21 -0.00010 -0.00001 0.00003
Se22 0.00026 0.00056 0.00032
Se23 0.00019 0.00001 0.00111
Se24 -0.00046 -0.00010 0.00031

Se5 moved by -0.00198 0.01487 0.00000; energy -165090.918502
F1 -0.00065 0.00024 0.00005
F2 0.00026 0.00119 0.00276
Si1 -0.00160 0.05392 -0.06437
Si2 -0.00001 -0.00050 -0.00168
Si3 -0.00030 -0.00080 -0.00266
Si4 -0.00008 -0.00308 -0.00042
Si5 0.00035 -0.00032 -0.00007
Si6 0.00009 0.00020 -0.00114
Si7 -0.00039 0.00055 0.00031
Si8 0.00002 -0.00182 -0.00054
Fe1 -0.00542 0.02556 0.01530
Fe2 -0.00062 -0.00034 0.00088
Fe3 0.00094 -0.00316 -0.00273
Fe4 -0.00034 0.00001 0.00013
Fe5 0.00047 -0.00007 -0.00101
Fe6 -0.00011 -0.00040 0.00019
Se1 -0.00012 0.00148 -0.00204
Se2 0.00110 0.00630 0.00839
Se3 -0.00096 -0.00153 -0.00633
Se4 -0.00011 0.00191 -0.00015
Se5 0.00700 -0.10806 0.05213
Se6 0.00037 -0.00019 -0.00001
Se7 0.00066 0.00195 0.00075
Se8 0.00064 -0.00239 0.00512
Se9 -0.00008 0.00777 -0.00022
Se10 -0.00083 0.00550 0.00186
Se11 -0.00001 0.00078 0.00044
Se12 0.00016 0.01328 -0.00768
Se13 -0.00021 0.00047 0.00000
Se14 -0.00063 -0.00005 -0.00005
Se15 0.00005 0.00047 0.00027
Se16 0.00001 0.00132 0.00015
Se17 0.00068 -0.00066 0.00011
Se18 0.00010 0.00025 0.00063
Se19 0.00016 -0.00038 -0.00018
Se20 -0.00048 -0.00027 0.00006
Se21 -0.00010 0.00000 -0.00013
Se22 0.00027 0.00054 0.00024
Se23 0.00014 0.00014 0.00113
Se24 -0.00043 0.00018 0.00047

Se5 moved by 0.00198 -0.01487 0.00000; energy -165090.918562
F1 -0.00065 0.00032 0.00101
F2 0.00056 -0.00080 -0.00092
Si1 0.00127 -0.05637 0.06567
Si2 -0.00004 -0.00004 -0.00037
Si3 -0.00041 0.00263 0.00308
Si4 -0.00042 0.00022 -0.00137
Si5 0.00037 0.00072 0.00024
Si6 0.00009 0.00012 -0.00094
Si7 -0.00038 0.00045 -0.00022
Si8 0.00003 -0.00182 -0.00201
Fe1 0.00474 -0.02579 -0.01475
Fe2 -0.00066 -0.00044 -0.00100
Fe3 -0.00008 0.00204 0.00237
Fe4 -0.00034 0.00026 0.00011
Fe5 0.00050 -0.00028 -0.00094
Fe6 -0.00011 -0.00026 -0.00063
Se1 -0.00011 0.00044 0.00111
Se2 -0.00063 -0.00619 -0.00783
Se3 0.00064 0.00182 0.00722
Se4 0.00029 0.00005 0.00032
Se5 -0.00630 0.10969 -0.05529
Se6 0.00040 -0.00072 -0.00026
Se7 0.00058 -0.00285 -0.00107
Se8 0.00069 0.00043 -0.00457
Se9 -0.00034 -0.00833 -0.00010
Se10 0.00069 -0.00366 -0.00182
Se11 -0.00005 -0.00032 0.00026
Se12 0.00013 -0.01201 0.00845
Se13 -0.00015 0.00129 -0.00038
Se14 -0.00063 -0.00033 0.00029
Se15 0.00005 0.00011 0.00045
Se16 0.00002 0.00114 0.00103
Se17 0.00068 -0.00082 0.00001
Se18 0.00009 -0.00021 0.00021
Se19 0.00015 -0.00032 0.00010
Se20 -0.00058 -0.00021 0.00068
Se21 -0.00010 -0.00002 0.00019
Se22 0.00027 0.00059 0.00039
Se23 0.00019 -0.00015 0.00111
Se24 -0.00048 -0.00039 0.00016

Se5 moved by -0.00004 -0.00219 0.01484; energy -165090.917858
F1 -0.00065 0.00028 0.00139
F2 0.00038 0.00100 0.00209
Si1 -0.00072 -0.07929 0.13779
Si2 -0.00002 -0.00051 -0.00076
Si3 -0.00035 0.00118 0.00624
Si4 -0.00021 -0.00315 0.00039
Si5 0.00037 0.00039 -0.00006
Si6 0.00009 0.00009 -0.00105
Si7 -0.00038 0.00068 -0.00028
Si8 0.00003 -0.00185 -0.00259
Fe1 -0.00098 0.01510 0.03521
Fe2 -0.00065 -0.00061 -0.00001
Fe3 0.00011 -0.00014 0.00281
Fe4 -0.00034 0.00032 0.00000
Fe5 0.00048 -0.00020 -0.00099
Fe6 -0.00011 -0.00014 -0.00096
Se1 -0.00011 0.00124 -0.00102
Se2 0.00031 0.00785 0.00235
Se3 -0.00031 -0.01155 0.01843
Se4 0.00015 0.00230 -0.00162
Se5 0.00175 0.07295 -0.19613
Se6 0.00043 -0.00027 -0.00026
Se7 0.00064 -0.00128 -0.00206
Se8 0.00068 -0.00029 -0.00046
Se9 -0.00013 -0.00448 -0.00239
Se10 -0.00030 0.00344 0.00000
Se11 -0.00004 -0.00051 0.00017
Se12 0.00037 -0.00316 -0.00152
Se13 -0.00017 0.00093 -0.00027
Se14 -0.00062 -0.00036 0.00031
Se15 0.00005 0.00021 0.00042
Se16 0.00001 0.00113 0.00133
Se17 0.00068 -0.00086 0.00020
Se18 0.00010 -0.00004 0.00041
Se19 0.00015 -0.00046 0.00023
Se20 -0.00054 -0.00023 0.00033
Se21 -0.00010 -0.00015 0.00029
Se22 0.00027 0.00063 0.00048
Se23 0.00017 -0.00003 0.00124
Se24 -0.00047 -0.00017 0.00033

Se5 moved by 0.00004 0.00219 -0.01484; energy -165090.917826
F1 -0.00064 0.00026 -0.00030
F2 0.00043 -0.00063 -0.00028
Si1 0.00049 0.07238 -0.13285
Si2 -0.00003 -0.00013 -0.00136
Si3 -0.00036 0.00019 -0.00568
Si4 -0.00029 0.00033 -0.00214
Si5 0.00035 0.00002 0.00024
Si6 0.00009 0.00024 -0.00103
Si7 -0.00039 0.00033 0.00037
Si8 0.00002 -0.00178 -0.00001
Fe1 0.00076 -0.01503 -0.03516
Fe2 -0.00063 -0.00029 -0.00013
Fe3 0.00075 -0.00100 -0.00317
Fe4 -0.00034 -0.00004 0.00024
Fe5 0.00048 -0.00017 -0.00096
Fe6 -0.00011 -0.00052 0.00051
Se1 -0.00011 0.00076 0.00002
Se2 0.00015 -0.00761 -0.00211
Se3 0.00002 0.01142 -0.01708
Se4 0.00003 -0.00038 0.00181
Se5 -0.00162 -0.06679 0.18964
Se6 0.00035 -0.00065 -0.00002
Se7 0.00060 0.00058 0.00178
Se8 0.00065 -0.00162 0.00111
Se9 -0.00029 0.00383 0.00212
Se10 0.00013 -0.00154 0.00012
Se11 -0.00002 0.00101 0.00055
Se12 -0.00005 0.00470 0.00206
Se13 -0.00018 0.00086 -0.00010
Se14 -0.00063 -0.00002 -0.00006
Se15 0.00006 0.00037 0.00029
Se16 0.00002 0.00133 -0.00014
Se17 0.00068 -0.00063 -0.00009
Se18 0.00009 0.00011 0.00045
Se19 0.00016 -0.00024 -0.00031
Se20 -0.00053 -0.00025 0.00043
Se21 -0.00010 0.00013 -0.00022
Se22 0.00027 0.00050 0.00016
Se23 0.00016 0.00003 0.00101
Se24 -0.00045 -0.00004 0.00030

Se6 moved by 0.01500 0.00000 0.00006; energy -165090.918368
F1 -0.00065 0.00027 0.00056
F2 0.00042 0.00020 0.00094
Si1 0.00004 -0.00025 -0.00098
Si2 -0.00003 -0.00033 -0.00106
Si3 -0.00020 0.00057 0.00025
Si4 -0.00008 -0.00134 -0.00095
Si5 0.00047 0.00036 0.00011
Si6 0.11924 0.00379 -0.00208
Si7 -0.00038 0.00048 0.00007
Si8 0.00003 -0.00180 -0.00132
Fe1 -0.00009 -0.00041 -0.00016
Fe2 -0.00065 -0.00047 -0.00007
Fe3 0.00035 -0.00054 -0.00020
Fe4 -0.00034 0.00013 0.00014
Fe5 -0.00056 -0.00031 -0.00067
Fe6 -0.00008 -0.00032 -0.00023
Se1 -0.00011 0.00100 -0.00049
Se2 0.00020 0.00017 0.00019
Se3 -0.00002 0.00002 0.00049
Se4 0.00014 0.00097 0.00012
Se5 -0.00001 0.00017 0.00057
Se6 -0.13130 -0.00417 0.00114
Se7 0.00057 -0.00034 -0.00013
Se8 0.00066 -0.00093 0.00030
Se9 -0.00052 -0.00028 -0.00018
Se10 -0.00075 0.00113 -0.00003
Se11 -0.00004 0.00025 0.00036
Se12 0.00016 0.00072 0.00030
Se13 0.00356 0.00088 -0.00070
Se14 -0.00062 -0.00019 0.00011
Se15 -0.00002 0.00029 0.00030
Se16 0.00003 0.00122 0.00060
Se17 0.00064 -0.00079 0.00005
Se18 0.00009 0.00004 0.00043
Se19 0.00004 -0.00034 -0.00003
Se20 0.00144 -0.00007 0.00056
Se21 -0.00010 0.00000 0.00002
Se22 0.00027 0.00056 0.00032
Se23 0.00827 -0.00017 0.00107
Se24 -0.00007 -0.00017 0.00024

Se6 moved by -0.01500 0.00000 -0.00006; energy -165090.918356
F1 -0.00065 0.00027 0.00055
F2 0.00039 0.00017 0.00088
Si1 -0.00024 -0.00029 -0.00103
Si2 -0.00002 -0.00035 -0.00105
Si3 -0.00052 0.00065 0.00031
Si4 -0.00041 -0.00141 -0.00081
Si5 0.00025 0.00008 0.00008
Si6 -0.11903 0.00251 -0.00378
Si7 -0.00039 0.00052 0.00004
Si8 0.00003 -0.00180 -0.00130
Fe1 -0.00012 -0.00040 -0.00016
Fe2 -0.00064 -0.00048 -0.00008
Fe3 0.00051 -0.00057 -0.00017
Fe4 -0.00033 0.00013 0.00011
Fe5 0.00152 -0.00001 -0.00126
Fe6 -0.00013 -0.00033 -0.00022
Se1 -0.00012 0.00102 -0.00050
Se2 0.00026 0.00017 0.00015
Se3 -0.00027 0.00003 0.00047
Se4 0.00005 0.00093 0.00008
Se5 0.00011 0.00022 0.00050
Se6 0.13204 -0.00283 0.00245
Se7 0.00067 -0.00032 -0.00015
Se8 0.00067 -0.00094 0.00032
Se9 0.00010 -0.00028 -0.00015
Se10 0.00059 0.00081 0.00014
Se11 -0.00002 0.00025 0.00036
Se12 0.00016 0.00073 0.00030
Se13 -0.00391 0.00086 0.00017
Se14 -0.00063 -0.00019 0.00013
Se15 0.00013 0.00030 0.00039
Se16 0.00000 0.00122 0.00059
Se17 0.00072 -0.00070 0.00005
Se18 0.00010 0.00004 0.00043
Se19 0.00027 -0.00036 -0.00006
Se20 -0.00251 -0.00030 0.00027
Se21 -0.00010 -0.00001 0.00003
Se22 0.00027 0.00056 0.00032
Se23 -0.00793 0.00012 0.00123
Se24 -0.00084 -0.00004 0.00037

Se6 moved by -0.00198 0.01487 0.00000; energy -165090.918214
F1 -0.00065 0.00022 0.00056
F2 0.00040 0.00055 0.00067
Si1 -0.00010 -0.00143 -0.00101
Si2 -0.00002 -0.00024 -0.00117
Si3 -0.00039 0.00125 0.00137
Si4 -0.00029 -0.00249 -0.00027
Si5 0.00028 -0.00036 0.00023
Si6 -0.01579 0.12635 -0.07124
Si7 -0.00038 0.00142 -0.00046
Si8 0.00003 -0.00172 -0.00130
Fe1 -0.00011 0.00019 0.00049
Fe2 -0.00064 -0.00039 -0.00019
Fe3 0.00050 -0.00098 -0.00003
Fe4 -0.00033 -0.00053 0.00003
Fe5 0.00072 -0.00050 -0.00133
Fe6 -0.00011 -0.00022 -0.00025
Se1 -0.00012 0.00091 -0.00044
Se2 0.00024 0.00013 -0.00002
Se3 -0.00015 0.00035 -0.00004
Se4 0.00005 0.00183 -0.00008
Se5 0.00004 0.00046 0.00075
Se6 0.01764 -0.14765 0.07307
Se7 0.00067 -0.00084 -0.00050
Se8 0.00067 -0.00103 0.00033
Se9 -0.00019 0.00032 0.00005
Se10 0.00012 0.00347 -0.00151
Se11 -0.00003 0.00018 0.00043
Se12 0.00013 0.00125 0.00025
Se13 -0.00018 0.01838 -0.00388
Se14 -0.00064 -0.00051 0.00005
Se15 0.00006 0.00061 -0.00005
Se16 0.00001 0.00117 0.00056
Se17 0.00067 -0.00038 -0.00016
Se18 0.00010 0.00002 0.00047
Se19 0.00016 -0.00062 -0.00002
Se20 -0.00097 0.00120 0.00309
Se21 -0.00010 -0.00028 0.00040
Se22 0.00027 0.00052 0.00033
Se23 -0.00121 -0.00070 0.00047
Se24 -0.00036 0.00007 0.00035

Se6 moved by 0.00198 -0.01487 0.00000; energy -165090.918276
F1 -0.00065 0.00031 0.00054
F2 0.00041 -0.00019 0.00115
Si1 -0.00010 0.00090 -0.00100
Si2 -0.00003 -0.00043 -0.00095
Si3 -0.00032 -0.00002 -0.00078
Si4 -0.00021 -0.00029 -0.00148
Si5 0.00044 0.00078 -0.00004
Si6 0.01448 -0.12477 0.06676
Si7 -0.00038 -0.00043 0.00056
Si8 0.00003 -0.00189 -0.00132
Fe1 -0.00009 -0.00101 -0.00081
Fe2 -0.00065 -0.00055 0.00004
Fe3 0.00035 -0.00013 -0.00032
Fe4 -0.00035 0.00081 0.00022
Fe5 0.00025 0.00016 -0.00062
Fe6 -0.00011 -0.00043 -0.00020
Se1 -0.00011 0.00111 -0.00055
Se2 0.00022 0.00021 0.00034
Se3 -0.00014 -0.00031 0.00101
Se4 0.00014 0.00007 0.00027
Se5 0.00005 -0.00007 0.00031
Se6 -0.01530 0.14517 -0.07106
Se7 0.00057 0.00018 0.00022
Se8 0.00066 -0.00084 0.00028
Se9 -0.00022 -0.00088 -0.00036
Se10 -0.00030 -0.00161 0.00168
Se11 -0.00003 0.00033 0.00030
Se12 0.00019 0.00020 0.00035
Se13 -0.00020 -0.01614 0.00355
Se14 -0.00061 0.00013 0.00020
Se15 0.00004 -0.00002 0.00077
Se16 0.00002 0.00128 0.00064
Se17 0.00068 -0.00110 0.00027
Se18 0.00010 0.00006 0.00040
Se19 0.00015 -0.00008 -0.00006
Se20 -0.00011 -0.00166 -0.00231
Se21 -0.00010 0.00026 -0.00035
Se22 0.00027 0.00060 0.00031
Se23 0.00151 0.00060 0.00177
Se24 -0.00055 -0.00031 0.00028

Se6 moved by -0.00004 -0.00219 0.01484; energy -165090.918637
F1 -0.00065 0.00019 0.00066
F2 0.00041 -0.00014 0.00127
Si1 -0.00011 -0.00027 -0.00088
Si2 -0.00003 -0.00033 -0.00110
Si3 -0.00034 0.00019 -0.00085
Si4 -0.00024 -0.00015 -0.00136
Si5 0.00016 0.00040 0.00108
Si6 -0.00017 -0.08091 0.07027
Si7 -0.00039 -0.00016 0.00023
Si8 0.00003 -0.00153 -0.00143
Fe1 -0.00010 -0.00015 -0.00060
Fe2 -0.00064 -0.00046 -0.00013
Fe3 0.00040 -0.00020 -0.00053
Fe4 -0.00036 -0.00018 0.00039
Fe5 0.00112 0.00286 0.00103
Fe6 -0.00011 -0.00031 -0.00032
Se1 -0.00011 0.00098 -0.00044
Se2 0.00023 -0.00010 0.00053
Se3 -0.00015 -0.00001 0.00056
Se4 0.00011 0.00030 0.00025
Se5 0.00007 0.00028 0.00040
Se6 0.00051 0.09226 -0.08193
Se7 0.00058 0.00055 0.00046
Se8 0.00066 -0.00086 0.00023
Se9 -0.00023 -0.00032 0.00107
Se10 -0.00015 -0.00132 0.00112
Se11 -0.00003 0.00029 0.00036
Se12 0.00018 0.00061 0.00044
Se13 -0.00012 0.00214 -0.00625
Se14 -0.00065 0.00002 -0.00011
Se15 0.00007 0.00079 -0.00028
Se16 0.00001 0.00108 0.00070
Se17 0.00072 -0.00072 -0.00028
Se18 0.00010 0.00004 0.00047
Se19 0.00014 -0.00012 0.00017
Se20 -0.00093 0.00135 0.00225
Se21 -0.00010 0.00025 -0.00014
Se22 0.00026 0.00049 0.00033
Se23 0.00003 -0.01537 0.01118
Se24 -0.00018 -0.00148 0.00116

Se6 moved by 0.00004 0.00219 -0.01484; energy -165090.918649
F1 -0.00065 0.00035 0.00044
F2 0.00040 0.00050 0.00054
Si1 -0.00009 -0.00028 -0.00113
Si2 -0.00002 -0.00035 -0.00102
Si3 -0.00037 0.00103 0.00142
Si4 -0.00025 -0.00258 -0.00036
Si5 0.00057 -0.00002 -0.00090
Si6 0.00032 0.08259 -0.07144
Si7 -0.00038 0.00118 -0.00014
Si8 0.00002 -0.00208 -0.00119
Fe1 -0.00011 -0.00065 0.00027
Fe2 -0.00064 -0.00049 -0.00003
Fe3 0.00045 -0.00090 0.00016
Fe4 -0.00032 0.00044 -0.00015
Fe5 -0.00015 -0.00320 -0.00303
Fe6 -0.00011 -0.00034 -0.00013
Se1 -0.00012 0.00104 -0.00055
Se2 0.00023 0.00043 -0.00019
Se3 -0.00014 0.00006 0.00039
Se4 0.00008 0.00158 -0.00006
Se5 0.00003 0.00012 0.00068
Se6 0.00029 -0.09457 0.08101
Se7 0.00066 -0.00119 -0.00073
Se8 0.00067 -0.00101 0.00039
Se9 -0.00019 -0.00024 -0.00136
Se10 -0.00002 0.00318 -0.00098
Se11 -0.00003 0.00022 0.00035
Se12 0.00015 0.00084 0.00016
Se13 -0.00023 -0.00053 0.00593
Se14 -0.00060 -0.00040 0.00036
Se15 0.00003 -0.00020 0.00101
Se16 0.00002 0.00137 0.00050
Se17 0.00064 -0.00075 0.00039
Se18 0.00009 0.00003 0.00039
Se19 0.00017 -0.00058 -0.00024
Se20 -0.00015 -0.00183 -0.00153
Se21 -0.00010 -0.00027 0.00021
Se22 0.00027 0.00064 0.00030
Se23 0.00030 0.01559 -0.00924
Se24 -0.00074 0.00126 -0.00051

Se7 moved by 0.01500 0.00000 0.00006; energy -165090.919292
F1 -0.00067 0.00023 0.00063
F2 0.00012 0.00016 0.00074
Si1 0.00071 -0.00047 -0.00114
Si2 -0.00016 -0.00028 -0.00095
Si3 0.00330 0.00426 0.00093
Si4 0.00040 -0.00138 -0.00104
Si5 0.00036 0.00030 0.00011
Si6 0.00009 -0.00001 -0.00100
Si7 -0.00041 0.00049 0.00001
Si8 0.00002 -0.00172 -0.00140
Fe1 0.00038 -0.00031 -0.00020
Fe2 -0.00105 -0.00031 -0.00082
Fe3 0.00126 -0.00200 0.00124
Fe4 -0.00034 0.00015 0.00012
Fe5 0.00049 -0.00025 -0.00099
Fe6 -0.00011 -0.00031 -0.00027
Se1 0.00101 0.00103 -0.00055
Se2 -0.00202 -0.00006 0.00026
Se3 0.00013 0.00006 0.00053
Se4 0.00052 0.00125 0.00048
Se5 -0.00012 0.00021 0.00055
Se6 0.00034 -0.00040 -0.00017
Se7 -0.00862 -0.00324 -0.00241
Se8 0.00166 -0.00077 0.00077
Se9 0.00194 -0.00062 -0.00023
Se10 -0.00070 0.00113 -0.00005
Se11 -0.00158 0.00027 0.00070
Se12 0.00350 0.00117 0.00050
Se13 -0.00025 0.00103 -0.00013
Se14 -0.00062 -0.00021 0.00014
Se15 0.00005 0.00028 0.00036
Se16 0.00003 0.00119 0.00063
Se17 0.00067 -0.00076 0.00005
Se18 0.00008 0.00004 0.00044
Se19 0.00016 -0.00034 -0.00003
Se20 -0.00051 -0.00023 0.00045
Se21 -0.00006 -0.00001 0.00004
Se22 0.00026 0.00055 0.00033
Se23 0.00018 0.00004 0.00107
Se24 -0.00046 -0.00014 0.00028

Se7 moved by -0.01500 0.00000 -0.00006; energy -165090.919271
F1 -0.00062 0.00030 0.00049
F2 0.00071 0.00022 0.00106
Si1 -0.00097 -0.00006 -0.00085
Si2 0.00012 -0.00037 -0.00113
Si3 -0.00381 -0.00192 -0.00017
Si4 -0.00090 -0.00138 -0.00071
Si5 0.00036 0.00013 0.00007
Si6 0.00008 0.00027 -0.00106
Si7 -0.00036 0.00051 0.00008
Si8 0.00003 -0.00187 -0.00123
Fe1 -0.00059 -0.00047 -0.00013
Fe2 -0.00028 -0.00062 0.00026
Fe3 -0.00049 0.00087 -0.00141
Fe4 -0.00034 0.00013 0.00012
Fe5 0.00048 -0.00014 -0.00097
Fe6 -0.00011 -0.00034 -0.00019
Se1 -0.00128 0.00100 -0.00044
Se2 0.00248 0.00037 0.00009
Se3 -0.00046 -0.00001 0.00042
Se4 -0.00024 0.00063 -0.00030
Se5 0.00021 0.00017 0.00052
Se6 0.00044 -0.00049 -0.00010
Se7 0.00953 0.00144 0.00198
Se8 -0.00036 -0.00107 -0.00001
Se9 -0.00227 -0.00005 -0.00013
Se10 0.00058 0.00076 0.00019
Se11 0.00164 0.00025 0.00012
Se12 -0.00316 0.00039 0.00003
Se13 -0.00011 0.00079 -0.00024
Se14 -0.00063 -0.00018 0.00010
Se15 0.00005 0.00031 0.00035
Se16 0.00000 0.00125 0.00057
Se17 0.00068 -0.00073 0.00006
Se18 0.00014 0.00004 0.00042
Se19 0.00015 -0.00035 -0.00005
Se20 -0.00055 -0.00025 0.00033
Se21 -0.00014 -0.00001 0.00002
Se22 0.00027 0.00057 0.00031
Se23 0.00016 -0.00003 0.00116
Se24 -0.00045 -0.00007 0.00034

Se7 moved by -0.00198 0.01487 0.00000; energy -165090.917862
F1 -0.00063 0.00086 -0.00061
F2 0.00031 0.00053 0.00068
Si1 0.00042 -0.00375 -0.00217
Si2 0.00004 0.00317 0.00049
Si3 0.00068 0.13068 0.03393
Si4 -0.00048 -0.00415 0.00002
Si5 0.00035 -0.00037 0.00008
Si6 0.00007 0.00190 -0.00166
Si7 -0.00038 0.00043 0.00017
Si8 0.00002 -0.00298 -0.00002
Fe1 -0.00001 -0.00462 -0.00136
Fe2 -0.00063 0.00478 0.00098
Fe3 0.00112 0.00927 -0.01376
Fe4 -0.00034 0.00018 0.00013
Fe5 0.00045 0.00046 -0.00065
Fe6 -0.00011 -0.00052 0.00002
Se1 -0.00035 0.00148 -0.00082
Se2 0.00075 0.01748 -0.00157
Se3 0.00009 0.00359 0.00196
Se4 -0.00084 0.00376 -0.00330
Se5 0.00001 0.00266 -0.00006
Se6 0.00038 -0.00098 0.00067
Se7 -0.00012 -0.19850 -0.02752
Se8 0.00060 -0.00029 0.00670
Se9 -0.00053 0.01456 0.00618
Se10 -0.00047 0.00158 -0.00053
Se11 0.00059 -0.00001 -0.00258
Se12 -0.00063 0.01877 0.00289
Se13 -0.00021 -0.00028 -0.00097
Se14 -0.00064 -0.00013 0.00007
Se15 0.00006 0.00026 0.00042
Se16 0.00001 0.00157 0.00037
Se17 0.00069 -0.00061 -0.00002
Se18 0.00017 -0.00093 -0.00017
Se19 0.00016 -0.00032 -0.00008
Se20 -0.00046 -0.00008 -0.00013
Se21 -0.00011 0.00008 -0.00006
Se22 0.00027 0.00081 0.00020
Se23 0.00011 -0.00045 0.00155
Se24 -0.00042 0.00008 0.00052

Se7 moved by 0.00198 -0.01487 0.00000; energy -165090.917815
F1 -0.00066 -0.00028 0.00163
F2 0.00050 -0.00016 0.00128
Si1 -0.00061 0.00324 0.00027
Si2 -0.00010 -0.00349 -0.00235
Si3 -0.00186 -0.13909 -0.03690
Si4 -0.00002 0.00143 -0.00193
Si5 0.00036 0.00069 0.00009
Si6 0.00010 -0.00152 -0.00042
Si7 -0.00039 0.00058 -0.00005
Si8 0.00003 -0.00073 -0.00249
Fe1 -0.00020 0.00385 0.00097
Fe2 -0.00061 -0.00535 -0.00114
Fe3 -0.00021 -0.00976 0.01251
Fe4 -0.00033 0.00010 0.00012
Fe5 0.00051 -0.00079 -0.00130
Fe6 -0.00011 -0.00015 -0.00044
Se1 0.00013 0.00040 -0.00013
Se2 -0.00032 -0.01784 0.00222
Se3 -0.00038 -0.00355 -0.00102
Se4 0.00103 -0.00191 0.00363
Se5 0.00008 -0.00212 0.00110
Se6 0.00039 0.00005 -0.00093
Se7 0.00189 0.20732 0.03138
Se8 0.00074 -0.00180 -0.00592
Se9 0.00007 -0.01557 -0.00669
Se10 0.00029 0.00033 0.00068
Se11 -0.00072 0.00037 0.00305
Se12 0.00094 -0.01698 -0.00237
Se13 -0.00015 0.00197 0.00061
Se14 -0.00062 -0.00024 0.00015
Se15 0.00005 0.00036 0.00027
Se16 0.00002 0.00092 0.00080
Se17 0.00067 -0.00086 0.00012
Se18 0.00001 0.00093 0.00095
Se19 0.00016 -0.00039 0.00000
Se20 -0.00060 -0.00040 0.00084
Se21 -0.00008 -0.00010 0.00010
Se22 0.00027 0.00033 0.00043
Se23 0.00021 0.00044 0.00072
Se24 -0.00049 -0.00025 0.00013

Se7 moved by -0.00004 -0.00219 0.01484; energy -165090.918481
F1 -0.00064 -0.00011 0.00090
F2 0.00055 -0.00081 0.00294
Si1 -0.00084 0.00003 0.00095
Si2 0.00006 -0.00517 -0.00269
Si3 0.00096 0.01285 0.03217
Si4 -0.00015 0.00269 -0.00148
Si5 0.00036 0.00042 -0.00032
Si6 0.00011 0.00130 -0.00141
Si7 -0.00038 0.00051 -0.00013
Si8 0.00003 -0.00103 -0.00169
Fe1 -0.00023 -0.00185 0.00431
Fe2 -0.00178 -0.00071 0.05622
Fe3 0.00018 -0.00962 0.01866
Fe4 -0.00033 0.00013 -0.00008
Fe5 0.00045 0.00023 -0.00095
Fe6 -0.00011 -0.00017 -0.00040
Se1 -0.00043 0.00256 -0.00129
Se2 0.00018 -0.01061 -0.00286
Se3 -0.00050 -0.00068 -0.00050
Se4 0.00113 -0.00536 0.00690
Se5 0.00008 0.00075 -0.00117
Se6 0.00040 -0.00073 0.00030
Se7 -0.00054 -0.00096 -0.12451
Se8 0.00046 0.00052 0.00435
Se9 0.00012 0.01566 -0.00012
Se10 0.00007 -0.00052 0.00020
Se11 0.00059 0.00207 0.00847
Se12 0.00053 -0.00178 -0.00217
Se13 -0.00025 -0.00048 -0.00067
Se14 -0.00063 -0.00022 0.00021
Se15 0.00005 0.00014 0.00063
Se16 0.00001 0.00096 0.00066
Se17 0.00068 -0.00096 0.00045
Se18 0.00019 0.00119 0.00167
Se19 0.00016 -0.00035 0.00003
Se20 -0.00039 0.00004 -0.00021
Se21 -0.00011 -0.00006 0.00018
Se22 0.00027 0.00040 0.00032
Se23 0.00011 -0.00018 0.00159
Se24 -0.00044 -0.00013 0.00054

Se7 moved by 0.00004 0.00219 -0.01484; energy -165090.918388
F1 -0.00066 0.00064 0.00021
F2 0.00026 0.00117 -0.00111
Si1 0.00066 -0.00054 -0.00309
Si2 -0.00014 0.00457 0.00064
Si3 -0.00181 -0.01122 -0.03116
Si4 -0.00035 -0.00534 -0.00044
Si5 0.00036 0.00000 0.00050
Si6 0.00006 -0.00102 -0.00066
Si7 -0.00039 0.00049 0.00022
Si8 0.00002 -0.00256 -0.00094
Fe1 0.00001 0.00101 -0.00462
Fe2 0.00052 0.00043 -0.05243
Fe3 0.00061 0.00943 -0.01950
Fe4 -0.00034 0.00014 0.00032
Fe5 0.00052 -0.00060 -0.00101
Fe6 -0.00011 -0.00048 -0.00006
Se1 0.00029 -0.00061 0.00034
Se2 0.00027 0.01092 0.00316
Se3 0.00023 0.00073 0.00148
Se4 -0.00095 0.00725 -0.00685
Se5 0.00002 -0.00038 0.00223
Se6 0.00037 -0.00016 -0.00056
Se7 0.00211 -0.00152 0.12045
Se8 0.00088 -0.00246 -0.00379
Se9 -0.00063 -0.01625 -0.00016
Se10 -0.00022 0.00244 -0.00003
Se11 -0.00083 -0.00163 -0.00759
Se12 -0.00019 0.00319 0.00280
Se13 -0.00010 0.00225 0.00031
Se14 -0.00063 -0.00017 0.00004
Se15 0.00005 0.00044 0.00009
Se16 0.00002 0.00148 0.00054
Se17 0.00067 -0.00053 -0.00033
Se18 -0.00003 -0.00113 -0.00080
Se19 0.00016 -0.00035 -0.00011
Se20 -0.00067 -0.00051 0.00096
Se21 -0.00009 0.00004 -0.00011
Se22 0.00027 0.00072 0.00032
Se23 0.00022 0.00018 0.00065
Se24 -0.00047 -0.00008 0.00009

Se8 moved by 0.01500 0.00000 0.00006; energy -165090.919054
F1 -0.00067 0.00025 0.00058
F2 0.00039 0.00017 0.00090
Si1 0.00027 -0.00027 -0.00109
Si2 -0.00055 -0.00046 -0.00133
Si3 -0.00037 0.00062 0.00030
Si4 -0.00029 -0.00138 -0.00092
Si5 0.00035 0.00025 0.00009
Si6 0.00009 0.00012 -0.00103
Si7 -0.00060 0.00050 0.00002
Si8 0.00000 -0.00176 -0.00133
Fe1 -0.00009 -0.00040 -0.00016
Fe2 0.02360 -0.00256 -0.00033
Fe3 0.00012 -0.00085 -0.00003
Fe4 -0.00032 0.00013 0.00012
Fe5 0.00049 -0.00020 -0.00098
Fe6 -0.00009 -0.00031 -0.00025
Se1 0.01222 0.00102 -0.00080
Se2 0.00033 0.00015 0.00015
Se3 0.00086 -0.00003 0.00052
Se4 -0.00013 0.00106 0.00016
Se5 -0.00003 0.00020 0.00054
Se6 0.00038 -0.00044 -0.00014
Se7 0.00162 -0.00022 -0.00033
Se8 -0.03992 0.00109 0.00091
Se9 -0.00002 -0.00028 -0.00017
Se10 0.00000 0.00103 0.00004
Se11 -0.00306 0.00049 0.00056
Se12 0.00374 0.00070 0.00039
Se13 -0.00017 0.00092 -0.00017
Se14 -0.00053 -0.00020 0.00013
Se15 0.00006 0.00028 0.00037
Se16 0.00001 0.00121 0.00061
Se17 0.00070 -0.00076 0.00006
Se18 0.00159 0.00009 0.00049
Se19 0.00022 -0.00035 -0.00004
Se20 -0.00055 -0.00023 0.00039
Se21 0.00036 -0.00002 0.00002
Se22 0.00028 0.00055 0.00032
Se23 0.00017 0.00001 0.00111
Se24 -0.00046 -0.00012 0.00030

Se8 moved by -0.01500 0.00000 -0.00006; energy -165090.919033
F1 -0.00063 0.00029 0.00053
F2 0.00043 0.00019 0.00091
Si1 -0.00047 -0.00036 -0.00095
Si2 0.00050 0.00007 -0.00086
Si3 -0.00033 0.00058 0.00026
Si4 -0.00020 -0.00138 -0.00082
Si5 0.00037 0.00019 0.00009
Si6 0.00009 0.00015 -0.00104
Si7 -0.00017 0.00049 0.00005
Si8 0.00005 -0.00183 -0.00128
Fe1 -0.00012 -0.00042 -0.00016
Fe2 -0.02487 -0.00017 0.00004
Fe3 0.00073 -0.00022 -0.00031
Fe4 -0.00036 0.00015 0.00012
Fe5 0.00048 -0.00019 -0.00098
Fe6 -0.00013 -0.00034 -0.00022
Se1 -0.01245 0.00093 -0.00088
Se2 0.00013 0.00019 0.00018
Se3 -0.00115 0.00013 0.00041
Se4 0.00032 0.00084 0.00002
Se5 0.00012 0.00024 0.00052
Se6 0.00039 -0.00045 -0.00013
Se7 -0.00040 -0.00041 0.00002
Se8 0.04122 -0.00150 0.00088
Se9 -0.00040 -0.00028 -0.00015
Se10 -0.00017 0.00089 0.00008
Se11 0.00301 0.00007 0.00010
Se12 -0.00341 0.00082 0.00011
Se13 -0.00018 0.00090 -0.00020
Se14 -0.00072 -0.00020 0.00013
Se15 0.00005 0.00030 0.00035
Se16 0.00002 0.00123 0.00059
Se17 0.00065 -0.00074 0.00005
Se18 -0.00139 -0.00003 0.00038
Se19 0.00009 -0.00034 -0.00004
Se20 -0.00052 -0.00024 0.00039
Se21 -0.00056 0.00000 0.00004
Se22 0.00025 0.00057 0.00032
Se23 0.00016 0.00000 0.00112
Se24 -0.00046 -0.00010 0.00031

Se8 moved by -0.00198 0.01487 0.00000; energy -165090.918851
F1 -0.00064 0.00135 -0.00026
F2 0.00039 0.00041 0.00132
Si1 -0.00009 0.00532 -0.00356
Si2 0.00007 0.00212 -0.01093
Si3 -0.00039 0.00147 0.00167
Si4 -0.00024 -0.00245 -0.00129
Si5 0.00035 -0.00071 0.00020
Si6 0.00009 0.00046 -0.00111
Si7 -0.00034 -0.00006 -0.00024
Si8 0.00003 -0.00395 -0.00076
Fe1 -0.00011 -0.00015 -0.00007
Fe2 -0.00483 0.03028 -0.00208
Fe3 0.00078 -0.00298 -0.00166
Fe4 -0.00035 0.00047 0.00022
Fe5 0.00047 -0.00002 -0.00095
Fe6 -0.00011 -0.00109 0.00030
Se1 -0.00181 0.01971 -0.01055
Se2 0.00020 0.00009 -0.00017
Se3 -0.00030 0.00156 -0.00009
Se4 -0.00003 0.00198 0.00083
Se5 0.00004 -0.00110 0.00095
Se6 0.00039 -0.00054 -0.00007
Se7 0.00059 0.00052 0.00148
Se8 0.00701 -0.08278 0.02054
Se9 -0.00023 0.00015 -0.00003
Se10 -0.00012 0.00135 0.00076
Se11 0.00063 0.01810 -0.00510
Se12 -0.00067 0.00332 0.00676
Se13 -0.00021 0.00057 -0.00019
Se14 -0.00066 -0.00029 0.00038
Se15 0.00006 0.00055 0.00008
Se16 0.00002 0.00190 0.00057
Se17 0.00069 -0.00058 -0.00004
Se18 -0.00012 0.00320 0.00069
Se19 0.00014 0.00004 -0.00010
Se20 -0.00047 -0.00030 0.00015
Se21 -0.00020 0.00063 0.00025
Se22 0.00026 0.00123 0.00040
Se23 0.00013 -0.00004 0.00125
Se24 -0.00042 0.00026 0.00044

Se8 moved by 0.00198 -0.01487 0.00000; energy -165090.918609
F1 -0.00065 -0.00085 0.00138
F2 0.00042 -0.00006 0.00048
Si1 -0.00012 -0.00616 0.00158
Si2 -0.00014 -0.00186 0.00904
Si3 -0.00029 -0.00059 -0.00118
Si4 -0.00026 -0.00025 -0.00043
Si5 0.00038 0.00133 -0.00006
Si6 0.00009 -0.00023 -0.00097
Si7 -0.00042 0.00101 0.00018
Si8 0.00002 0.00043 -0.00183
Fe1 -0.00010 -0.00075 -0.00024
Fe2 0.00409 -0.03210 0.00216
Fe3 0.00003 0.00207 0.00137
Fe4 -0.00032 -0.00013 -0.00002
Fe5 0.00050 -0.00041 -0.00102
Fe6 -0.00010 0.00046 -0.00085
Se1 0.00154 -0.01791 0.00933
Se2 0.00027 0.00028 0.00046
Se3 -0.00001 -0.00136 0.00092
Se4 0.00025 -0.00014 -0.00068
Se5 0.00005 0.00170 0.00003
Se6 0.00038 -0.00034 -0.00019
Se7 0.00057 -0.00101 -0.00179
Se8 -0.00613 0.08171 -0.01935
Se9 -0.00017 -0.00066 -0.00030
Se10 -0.00004 0.00054 -0.00067
Se11 -0.00068 -0.01829 0.00576
Se12 0.00099 -0.00156 -0.00650
Se13 -0.00014 0.00128 -0.00017
Se14 -0.00059 -0.00016 -0.00003
Se15 0.00004 -0.00003 0.00070
Se16 0.00001 0.00047 0.00065
Se17 0.00067 -0.00097 0.00020
Se18 0.00031 -0.00338 0.00013
Se19 0.00017 -0.00069 0.00004
Se20 -0.00061 -0.00014 0.00066
Se21 0.00000 -0.00063 -0.00016
Se22 0.00027 -0.00011 0.00023
Se23 0.00021 0.00005 0.00097
Se24 -0.00050 -0.00055 0.00016

Se8 moved by -0.00004 -0.00219 0.01484; energy -165090.918218
F1 -0.00065 0.00039 0.00075
F2 0.00040 -0.00036 -0.00016
Si1 -0.00011 -0.01352 -0.00422
Si2 -0.00007 -0.02367 0.00409
Si3 -0.00049 -0.00124 0.00160
Si4 -0.00025 0.00064 0.00054
Si5 0.00033 -0.00134 0.00064
Si6 0.00008 -0.00008 -0.00073
Si7 -0.00040 0.00136 0.00185
Si8 0.00003 -0.00232 -0.00196
Fe1 -0.00006 -0.00195 -0.00104
Fe2 -0.00064 -0.01543 -0.00200
Fe3 -0.00030 0.00581 0.00231
Fe4 -0.00034 -0.00061 0.00066
Fe5 0.00048 -0.00018 -0.00093
Fe6 -0.00011 -0.00027 0.00058
Se1 -0.00055 -0.00572 0.13521
Se2 0.00020 0.00009 0.00061
Se3 -0.00010 0.00155 0.00135
Se4 0.00024 -0.00075 -0.00100
Se5 0.00005 0.00513 0.00041
Se6 0.00038 -0.00041 -0.00021
Se7 0.00097 0.00586 0.00460
Se8 0.00122 0.03215 -0.14743
Se9 -0.00033 0.00108 0.00043
Se10 -0.00009 0.00017 -0.00130
Se11 -0.00037 0.00338 0.00303
Se12 0.00087 0.00508 0.00089
Se13 -0.00018 0.00122 -0.00055
Se14 -0.00063 0.00045 -0.00102
Se15 0.00006 0.00083 -0.00011
Se16 0.00002 0.00201 0.00068
Se17 0.00067 -0.00014 -0.00051
Se18 0.00007 0.00160 0.00096
Se19 0.00016 -0.00108 -0.00024
Se20 -0.00049 -0.00053 0.00059
Se21 -0.00010 -0.00008 0.00007
Se22 0.00027 0.00031 0.00031
Se23 0.00013 0.00005 0.00088
Se24 -0.00040 0.00052 0.00039

Se8 moved by 0.00004 0.00219 -0.01484; energy -165090.918309
F1 -0.00064 0.00018 0.00031
F2 0.00041 0.00075 0.00198
Si1 -0.00008 0.01348 0.00229
Si2 0.00002 0.02287 -0.00555
Si3 -0.00024 0.00252 -0.00096
Si4 -0.00025 -0.00361 -0.00224
Si5 0.00039 0.00178 -0.00046
Si6 0.00009 0.00035 -0.00137
Si7 -0.00037 -0.00027 -0.00183
Si8 0.00003 -0.00137 -0.00060
Fe1 -0.00015 0.00121 0.00075
Fe2 -0.00066 0.01436 0.00154
Fe3 0.00120 -0.00721 -0.00285
Fe4 -0.00034 0.00093 -0.00043
Fe5 0.00049 -0.00022 -0.00103
Fe6 -0.00011 -0.00039 -0.00100
Se1 0.00028 0.00611 -0.12561
Se2 0.00026 0.00026 -0.00029
Se3 -0.00019 -0.00157 -0.00038
Se4 -0.00007 0.00280 0.00120
Se5 0.00004 -0.00496 0.00069
Se6 0.00039 -0.00049 -0.00005
Se7 0.00029 -0.00660 -0.00494
Se8 0.00019 -0.03199 0.13693
Se9 -0.00009 -0.00166 -0.00076
Se10 -0.00008 0.00182 0.00148
Se11 0.00029 -0.00263 -0.00247
Se12 -0.00059 -0.00385 0.00003
Se13 -0.00017 0.00061 0.00019
Se14 -0.00062 -0.00088 0.00131
Se15 0.00004 -0.00026 0.00083
Se16 0.00001 0.00047 0.00050
Se17 0.00068 -0.00135 0.00062
Se18 0.00012 -0.00167 -0.00014
Se19 0.00015 0.00034 0.00017
Se20 -0.00058 0.00005 0.00019
Se21 -0.00010 0.00004 0.00003
Se22 0.00027 0.00082 0.00032
Se23 0.00021 -0.00004 0.00136
Se24 -0.00052 -0.00074 0.00022

Se9 moved by 0.01500 0.00000 0.00006; energy -165090.918493
F1 -0.00066 0.00027 0.00055
F2 0.00045 0.00021 0.00091
Si1 0.00098 -0.00043 -0.00091
Si2 0.00019 -0.00037 -0.00112
Si3 0.09755 0.00118 0.00388
Si4 -0.00041 -0.00144 -0.00078
Si5 0.00037 0.00021 0.00009
Si6 0.00030 0.00016 -0.00104
Si7 -0.00038 0.00051 0.00005
Si8 0.00003 -0.00182 -0.00130
Fe1 0.00396 -0.00007 -0.00007
Fe2 -0.00035 -0.00059 -0.00012
Fe3 0.00027 -0.00019 -0.00046
Fe4 -0.00034 0.00015 0.00012
Fe5 0.00047 -0.00019 -0.00100
Fe6 -0.00011 -0.00033 -0.00022
Se1 -0.00050 0.00102 -0.00048
Se2 0.00777 0.00018 0.00015
Se3 -0.00124 0.00002 0.00045
Se4 0.00042 0.00089 -0.00001
Se5 -0.00024 0.00032 0.00063
Se6 0.00007 -0.00047 -0.00015
Se7 0.00270 -0.00047 0.00024
Se8 0.00085 -0.00095 0.00020
Se9 -0.11388 -0.00098 -0.00376
Se10 -0.00015 0.00092 0.00007
Se11 0.00097 0.00027 0.00032
Se12 -0.00029 0.00065 0.00024
Se13 0.00053 0.00089 -0.00020
Se14 -0.00063 -0.00020 0.00012
Se15 0.00002 0.00029 0.00036
Se16 0.00001 0.00123 0.00060
Se17 0.00069 -0.00075 0.00006
Se18 0.00026 0.00004 0.00044
Se19 0.00016 -0.00036 -0.00004
Se20 0.00040 -0.00024 0.00045
Se21 -0.00012 -0.00001 0.00003
Se22 0.00026 0.00057 0.00032
Se23 0.00004 0.00000 0.00111
Se24 -0.00043 -0.00012 0.00029

Se9 moved by -0.01500 0.00000 -0.00006; energy -165090.918500
F1 -0.00063 0.00026 0.00056
F2 0.00036 0.00017 0.00093
Si1 -0.00118 -0.00018 -0.00108
Si2 -0.00024 -0.00027 -0.00097
Si3 -0.09829 0.00211 0.00247
Si4 -0.00009 -0.00130 -0.00100
Si5 0.00035 0.00020 0.00010
Si6 -0.00012 0.00009 -0.00102
Si7 -0.00039 0.00049 0.00005
Si8 0.00003 -0.00179 -0.00131
Fe1 -0.00416 -0.00052 -0.00028
Fe2 -0.00094 -0.00030 -0.00007
Fe3 0.00057 -0.00094 0.00014
Fe4 -0.00033 0.00012 0.00013
Fe5 0.00050 -0.00020 -0.00097
Fe6 -0.00011 -0.00033 -0.00023
Se1 0.00027 0.00098 -0.00049
Se2 -0.00734 0.00022 0.00027
Se3 0.00096 0.00003 0.00050
Se4 -0.00023 0.00098 0.00023
Se5 0.00036 0.00014 0.00047
Se6 0.00070 -0.00042 -0.00012
Se7 -0.00150 -0.00048 -0.00053
Se8 0.00047 -0.00094 0.00044
Se9 0.11350 -0.00165 -0.00239
Se10 -0.00002 0.00100 0.00006
Se11 -0.00101 0.00021 0.00039
Se12 0.00061 0.00080 0.00033
Se13 -0.00088 0.00099 -0.00018
Se14 -0.00062 -0.00018 0.00012
Se15 0.00008 0.00031 0.00034
Se16 0.00002 0.00122 0.00060
Se17 0.00067 -0.00073 0.00004
Se18 -0.00006 0.00003 0.00042
Se19 0.00016 -0.00034 -0.00004
Se20 -0.00147 -0.00026 0.00030
Se21 -0.00008 -0.00001 0.00003
Se22 0.00027 0.00056 0.00032
Se23 0.00029 0.00001 0.00111
Se24 -0.00049 -0.00009 0.00033

Se9 moved by -0.00198 0.01487 0.00000; energy -165090.918915
F1 -0.00064 0.00054 -0.00021
F2 0.00041 0.00049 0.00073
Si1 -0.00033 -0.00317 0.00070
Si2 -0.00005 -0.00026 -0.00080
Si3 -0.01382 0.02752 0.03434
Si4 -0.00024 -0.00150 -0.00061
Si5 0.00037 0.00007 0.00002
Si6 0.00006 -0.00024 -0.00052
Si7 -0.00039 0.00043 0.00014
Si8 0.00002 -0.00230 -0.00045
Fe1 -0.00055 0.00230 -0.00252
Fe2 -0.00065 0.00061 -0.00311
Fe3 0.00044 -0.00185 -0.00013
Fe4 -0.00034 0.00016 0.00010
Fe5 0.00043 0.00007 -0.00077
Fe6 -0.00011 -0.00041 -0.00005
Se1 -0.00004 0.00096 -0.00084
Se2 -0.00065 0.00019 -0.01293
Se3 -0.00002 0.00141 0.00006
Se4 0.00011 0.00275 -0.00111
Se5 0.00006 0.00816 -0.00244
Se6 0.00043 0.00014 -0.00010
Se7 -0.00004 0.01480 0.01813
Se8 0.00063 -0.00056 0.00176
Se9 0.01557 -0.05595 -0.03158
Se10 -0.00006 0.00148 -0.00028
Se11 -0.00016 0.00044 0.00072
Se12 0.00023 0.00287 0.00048
Se13 -0.00036 -0.00039 -0.00200
Se14 -0.00063 -0.00014 0.00008
Se15 0.00006 0.00018 0.00047
Se16 0.00002 0.00138 0.00042
Se17 0.00068 -0.00073 0.00008
Se18 0.00008 -0.00004 0.00040
Se19 0.00016 -0.00031 -0.00009
Se20 -0.00055 0.00007 0.00022
Se21 -0.00010 0.00004 -0.00003
Se22 0.00027 0.00065 0.00021
Se23 0.00016 0.00016 0.00108
Se24 -0.00046 -0.00002 0.00042

Se9 moved by 0.00198 -0.01487 0.00000; energy -165090.918914
F1 -0.00065 0.00001 0.00128
F2 0.00040 -0.00011 0.00112
Si1 0.00014 0.00258 -0.00274
Si2 0.00000 -0.00032 -0.00125
Si3 0.01258 -0.02708 -0.03409
Si4 -0.00026 -0.00123 -0.00119
Si5 0.00035 0.00032 0.00016
Si6 0.00012 0.00053 -0.00153
Si7 -0.00038 0.00058 -0.00004
Si8 0.00003 -0.00134 -0.00212
Fe1 0.00034 -0.00374 0.00271
Fe2 -0.00064 -0.00144 0.00299
Fe3 0.00041 0.00077 -0.00024
Fe4 -0.00034 0.00011 0.00015
Fe5 0.00053 -0.00043 -0.00119
Fe6 -0.00011 -0.00025 -0.00039
Se1 -0.00018 0.00101 -0.00013
Se2 0.00114 0.00018 0.01325
Se3 -0.00028 -0.00134 0.00089
Se4 0.00008 -0.00076 0.00128
Se5 0.00003 -0.00790 0.00353
Se6 0.00034 -0.00106 -0.00020
Se7 0.00124 -0.01524 -0.01816
Se8 0.00070 -0.00138 -0.00114
Se9 -0.01543 0.05659 0.03082
Se10 -0.00010 0.00044 0.00041
Se11 0.00009 0.00003 -0.00005
Se12 0.00009 -0.00142 0.00009
Se13 0.00000 0.00214 0.00169
Se14 -0.00063 -0.00024 0.00016
Se15 0.00005 0.00042 0.00023
Se16 0.00001 0.00108 0.00077
Se17 0.00068 -0.00075 0.00003
Se18 0.00011 0.00010 0.00045
Se19 0.00015 -0.00039 0.00001
Se20 -0.00051 -0.00056 0.00053
Se21 -0.00010 -0.00006 0.00009
Se22 0.00027 0.00048 0.00042
Se23 0.00017 -0.00016 0.00117
Se24 -0.00045 -0.00018 0.00021

Se9 moved by -0.00004 -0.00219 0.01484; energy -165090.918125
F1 -0.00065 -0.00011 0.00150
F2 0.00040 0.00010 0.00151
Si1 -0.00008 -0.00012 0.00103
Si2 -0.00003 -0.00054 -0.00149
Si3 -0.00054 0.03927 0.13312
Si4 -0.00023 -0.00184 -0.00149
Si5 0.00034 -0.00008 -0.00020
Si6 0.00009 0.00163 -0.00165
Si7 -0.00038 0.00061 -0.00007
Si8 0.00003 -0.00113 -0.00229
Fe1 -0.00019 -0.00908 0.01349
Fe2 -0.00066 -0.00087 0.00057
Fe3 0.00041 -0.00026 0.00114
Fe4 -0.00034 0.00020 -0.00004
Fe5 0.00042 -0.00012 -0.00120
Fe6 -0.00011 -0.00022 -0.00039
Se1 -0.00011 0.00145 -0.00073
Se2 0.00015 -0.00712 0.01898
Se3 -0.00013 -0.00049 -0.00043
Se4 0.00007 0.00128 0.00011
Se5 0.00016 -0.00097 -0.00130
Se6 0.00037 -0.00033 0.00108
Se7 0.00062 0.00382 -0.00194
Se8 0.00066 -0.00086 0.00070
Se9 0.00004 -0.02380 -0.17039
Se10 -0.00008 0.00036 0.00013
Se11 -0.00004 -0.00007 0.00012
Se12 0.00016 0.00129 -0.00035
Se13 -0.00014 -0.00162 0.00338
Se14 -0.00063 -0.00023 0.00019
Se15 0.00005 0.00014 0.00063
Se16 0.00001 0.00103 0.00075
Se17 0.00068 -0.00073 0.00023
Se18 0.00010 0.00013 0.00053
Se19 0.00016 -0.00042 0.00003
Se20 -0.00042 -0.00039 0.00177
Se21 -0.00010 -0.00008 0.00012
Se22 0.00027 0.00043 0.00045
Se23 0.00013 -0.00025 0.00165
Se24 -0.00044 0.00002 0.00069

Se9 moved by 0.00004 0.00219 -0.01484; energy -165090.918116
F1 -0.00064 0.00065 -0.00039
F2 0.00041 0.00028 0.00029
Si1 -0.00012 -0.00048 -0.00303
Si2 -0.00002 -0.00013 -0.00064
Si3 -0.00015 -0.03594 -0.13047
Si4 -0.00027 -0.00094 -0.00023
Si5 0.00038 0.00051 0.00040
Si6 0.00009 -0.00143 -0.00039
Si7 -0.00038 0.00039 0.00017
Si8 0.00002 -0.00248 -0.00033
Fe1 -0.00002 0.00769 -0.01348
Fe2 -0.00063 -0.00006 -0.00070
Fe3 0.00045 -0.00086 -0.00152
Fe4 -0.00034 0.00007 0.00028
Fe5 0.00055 -0.00026 -0.00074
Fe6 -0.00011 -0.00043 -0.00006
Se1 -0.00012 0.00056 -0.00025
Se2 0.00031 0.00721 -0.01825
Se3 -0.00015 0.00056 0.00138
Se4 0.00011 0.00062 0.00008
Se5 -0.00007 0.00148 0.00234
Se6 0.00041 -0.00057 -0.00140
Se7 0.00063 -0.00460 0.00150
Se8 0.00067 -0.00101 -0.00011
Se9 -0.00047 0.02197 0.16760
Se10 -0.00009 0.00158 -0.00001
Se11 -0.00002 0.00056 0.00060
Se12 0.00016 0.00019 0.00096
Se13 -0.00021 0.00347 -0.00379
Se14 -0.00062 -0.00015 0.00005
Se15 0.00006 0.00046 0.00008
Se16 0.00002 0.00142 0.00044
Se17 0.00067 -0.00075 -0.00013
Se18 0.00010 -0.00005 0.00033
Se19 0.00016 -0.00027 -0.00012
Se20 -0.00065 -0.00007 -0.00107
Se21 -0.00010 0.00006 -0.00006
Se22 0.00027 0.00069 0.00018
Se23 0.00020 0.00027 0.00056
Se24 -0.00048 -0.00024 -0.00008

Se10 moved by 0.01500 0.00000 0.00006; energy -165090.918280
F1 -0.00065 0.00028 0.00053
F2 0.01218 0.00012 0.00081
Si1 -0.00049 -0.00027 -0.00083
Si2 -0.00004 -0.00027 -0.00101
Si3 -0.00029 0.00043 0.00034
Si4 0.11609 -0.00476 -0.00173
Si5 0.00034 0.00020 0.00010
Si6 0.00039 0.00021 -0.00106
Si7 -0.00038 0.00050 0.00006
Si8 0.00003 -0.00182 -0.00128
Fe1 -0.00045 -0.00041 -0.00018
Fe2 -0.00072 -0.00040 0.00007
Fe3 0.00398 0.00036 0.00031
Fe4 -0.00034 0.00013 0.00013
Fe5 0.00047 -0.00018 -0.00097
Fe6 -0.00011 -0.00033 -0.00022
Se1 -0.00015 0.00094 -0.00049
Se2 0.00001 0.00021 0.00016
Se3 -0.00023 0.00004 0.00044
Se4 0.00759 0.00093 -0.00051
Se5 0.00361 -0.00004 0.00035
Se6 -0.00029 -0.00034 -0.00018
Se7 -0.00003 -0.00078 -0.00006
Se8 0.00075 -0.00096 0.00029
Se9 -0.00027 -0.00026 -0.00015
Se10 -0.14234 0.00405 0.00115
Se11 -0.00004 0.00024 0.00030
Se12 0.00204 0.00080 0.00021
Se13 -0.00035 0.00090 -0.00022
Se14 -0.00063 -0.00019 0.00011
Se15 0.00010 0.00029 0.00036
Se16 0.00001 0.00123 0.00059
Se17 0.00068 -0.00074 0.00005
Se18 0.00009 0.00003 0.00042
Se19 0.00016 -0.00035 -0.00004
Se20 -0.00051 -0.00025 0.00040
Se21 -0.00010 -0.00001 0.00002
Se22 0.00027 0.00057 0.00032
Se23 0.00007 -0.00001 0.00111
Se24 -0.00045 -0.00011 0.00031

Se10 moved by -0.01500 0.00000 -0.00006; energy -165090.918286
F1 -0.00065 0.00026 0.00058
F2 -0.01137 0.00005 0.00091
Si1 0.00028 -0.00021 -0.00120
Si2 -0.00001 -0.00040 -0.00111
Si3 -0.00042 0.00077 0.00023
Si4 -0.11655 -0.00453 -0.00289
Si5 0.00038 0.00023 0.00010
Si6 -0.00021 0.00002 -0.00099
Si7 -0.00038 0.00049 0.00004
Si8 0.00003 -0.00178 -0.00134
Fe1 0.00024 -0.00041 -0.00015
Fe2 -0.00057 -0.00054 -0.00021
Fe3 -0.00314 -0.00148 -0.00075
Fe4 -0.00034 0.00014 0.00012
Fe5 0.00050 -0.00021 -0.00099
Fe6 -0.00011 -0.00032 -0.00024
Se1 -0.00007 0.00107 -0.00049
Se2 0.00045 0.00014 0.00019
Se3 -0.00007 0.00000 0.00052
Se4 -0.00739 0.00103 0.00051
Se5 -0.00351 0.00054 0.00084
Se6 0.00106 -0.00058 -0.00008
Se7 0.00125 0.00016 -0.00022
Se8 0.00058 -0.00091 0.00032
Se9 -0.00014 -0.00029 -0.00016
Se10 0.14217 0.00445 0.00204
Se11 -0.00002 0.00026 0.00042
Se12 -0.00171 0.00062 0.00043
Se13 0.00000 0.00093 -0.00017
Se14 -0.00063 -0.00019 0.00013
Se15 0.00001 0.00029 0.00036
Se16 0.00002 0.00121 0.00061
Se17 0.00067 -0.00075 0.00005
Se18 0.00010 0.00005 0.00045
Se19 0.00015 -0.00035 -0.00004
Se20 -0.00056 -0.00022 0.00040
Se21 -0.00010 -0.00001 0.00004
Se22 0.00027 0.00056 0.00032
Se23 0.00026 0.00003 0.00110
Se24 -0.00046 -0.00011 0.00031

Se10 moved by -0.00198 0.01487 0.00000; energy -165090.918026
F1 -0.00065 0.00026 0.00059
F2 -0.00108 -0.00620 0.00282
Si1 0.00032 -0.00097 -0.00234
Si2 -0.00002 -0.00037 -0.00092
Si3 -0.00059 0.00055 0.00101
Si4 -0.01489 0.14946 0.05286
Si5 0.00038 0.00103 0.00058
Si6 0.00002 -0.00097 -0.00020
Si7 -0.00039 0.00017 0.00020
Si8 0.00003 -0.00176 -0.00135
Fe1 -0.00003 -0.00099 -0.00025
Fe2 -0.00059 -0.00045 0.00007
Fe3 0.00014 0.00947 -0.00180
Fe4 -0.00034 0.00019 0.00033
Fe5 0.00048 -0.00053 -0.00104
Fe6 -0.00011 -0.00037 -0.00021
Se1 -0.00012 0.00096 -0.00019
Se2 0.00031 0.00048 0.00006
Se3 0.00003 -0.00004 0.00037
Se4 -0.00123 0.01721 -0.00405
Se5 -0.00079 0.00483 0.00378
Se6 0.00064 0.00213 -0.00203
Se7 0.00088 0.00039 -0.00155
Se8 0.00073 -0.00052 -0.00045
Se9 -0.00024 0.00024 -0.00070
Se10 0.01790 -0.17702 -0.04969
Se11 -0.00003 0.00015 0.00029
Se12 -0.00036 -0.00013 0.00149
Se13 -0.00011 0.00169 -0.00046
Se14 -0.00063 -0.00015 0.00011
Se15 0.00005 0.00014 0.00040
Se16 0.00002 0.00121 0.00062
Se17 0.00068 -0.00080 -0.00017
Se18 0.00010 0.00003 0.00040
Se19 0.00016 -0.00022 -0.00011
Se20 -0.00059 0.00025 0.00054
Se21 -0.00010 0.00011 -0.00008
Se22 0.00027 0.00056 0.00031
Se23 0.00023 0.00053 0.00076
Se24 -0.00051 -0.00056 0.00000

Se10 moved by 0.00198 -0.01487 0.00000; energy -165090.917972
F1 -0.00065 0.00027 0.00052
F2 0.00198 0.00668 -0.00098
Si1 -0.00053 0.00045 0.00028
Si2 -0.00003 -0.00030 -0.00120
Si3 -0.00012 0.00065 -0.00043
Si4 0.01600 -0.15411 -0.05682
Si5 0.00034 -0.00062 -0.00040
Si6 0.00015 0.00125 -0.00186
Si7 -0.00038 0.00083 -0.00010
Si8 0.00003 -0.00185 -0.00126
Fe1 -0.00017 0.00018 -0.00008
Fe2 -0.00070 -0.00048 -0.00022
Fe3 0.00070 -0.01085 0.00179
Fe4 -0.00033 0.00009 -0.00008
Fe5 0.00048 0.00014 -0.00092
Fe6 -0.00011 -0.00028 -0.00025
Se1 -0.00010 0.00106 -0.00080
Se2 0.00015 -0.00014 0.00027
Se3 -0.00033 0.00008 0.00058
Se4 0.00149 -0.01572 0.00438
Se5 0.00086 -0.00432 -0.00262
Se6 0.00014 -0.00296 0.00170
Se7 0.00034 -0.00103 0.00125
Se8 0.00060 -0.00136 0.00108
Se9 -0.00018 -0.00079 0.00037
Se10 -0.01979 0.18115 0.05163
Se11 -0.00003 0.00035 0.00043
Se12 0.00069 0.00157 -0.00096
Se13 -0.00024 0.00014 0.00010
Se14 -0.00063 -0.00023 0.00013
Se15 0.00005 0.00045 0.00031
Se16 0.00001 0.00124 0.00058
Se17 0.00067 -0.00068 0.00028
Se18 0.00009 0.00004 0.00046
Se19 0.00016 -0.00048 0.00003
Se20 -0.00048 -0.00072 0.00023
Se21 -0.00010 -0.00013 0.00014
Se22 0.00027 0.00056 0.00033
Se23 0.00010 -0.00052 0.00146
Se24 -0.00041 0.00036 0.00063

Se10 moved by -0.00004 -0.00219 0.01484; energy -165090.918945
F1 -0.00065 0.00027 0.00056
F2 0.00023 0.01968 0.01519
Si1 -0.00033 -0.00386 0.00154
Si2 -0.00003 -0.00006 -0.00095
Si3 -0.00026 0.00104 0.00028
Si4 -0.00018 0.01760 0.04064
Si5 0.00035 -0.00110 -0.00085
Si6 0.00011 0.00052 -0.00136
Si7 -0.00038 0.00081 -0.00020
Si8 0.00003 -0.00183 -0.00130
Fe1 -0.00012 0.00060 0.00079
Fe2 -0.00067 -0.00046 -0.00019
Fe3 0.00026 0.00105 -0.00125
Fe4 -0.00033 0.00034 -0.00018
Fe5 0.00047 -0.00024 -0.00109
Fe6 -0.00011 -0.00028 -0.00028
Se1 -0.00011 0.00060 0.00005
Se2 0.00022 -0.00047 0.00004
Se3 -0.00021 0.00101 0.00003
Se4 0.00067 -0.01090 -0.00420
Se5 -0.00009 0.00136 0.00029
Se6 0.00028 -0.00241 0.00096
Se7 0.00047 -0.00103 0.00008
Se8 0.00064 -0.00028 -0.00087
Se9 -0.00020 -0.00070 -0.00006
Se10 0.00011 -0.02335 -0.05884
Se11 -0.00004 0.00019 0.00038
Se12 0.00033 0.00068 0.00626
Se13 -0.00022 0.00062 0.00011
Se14 -0.00062 -0.00027 0.00021
Se15 0.00004 0.00071 0.00015
Se16 0.00001 0.00122 0.00059
Se17 0.00066 -0.00076 0.00056
Se18 0.00009 -0.00012 0.00042
Se19 0.00016 -0.00047 0.00003
Se20 -0.00048 -0.00084 0.00019
Se21 -0.00010 -0.00013 0.00018
Se22 0.00027 0.00056 0.00033
Se23 0.00014 0.00002 0.00103
Se24 -0.00043 0.00067 0.00075

Se10 moved by 0.00004 0.00219 -0.01484; energy -165090.918943
F1 -0.00065 0.00027 0.00055
F2 0.00058 -0.01958 -0.01369
Si1 0.00013 0.00332 -0.00351
Si2 -0.00003 -0.00060 -0.00117
Si3 -0.00045 0.00019 0.00030
Si4 -0.00032 -0.01971 -0.04119
Si5 0.00037 0.00152 0.00104
Si6 0.00006 -0.00024 -0.00072
Si7 -0.00039 0.00019 0.00029
Si8 0.00003 -0.00178 -0.00131
Fe1 -0.00009 -0.00141 -0.00109
Fe2 -0.00062 -0.00047 0.00004
Fe3 0.00060 -0.00246 0.00114
Fe4 -0.00034 -0.00007 0.00042
Fe5 0.00049 -0.00013 -0.00087
Fe6 -0.00011 -0.00038 -0.00017
Se1 -0.00012 0.00141 -0.00102
Se2 0.00023 0.00080 0.00030
Se3 -0.00008 -0.00096 0.00093
Se4 -0.00048 0.01278 0.00434
Se5 0.00018 -0.00094 0.00081
Se6 0.00050 0.00155 -0.00122
Se7 0.00076 0.00039 -0.00038
Se8 0.00069 -0.00158 0.00147
Se9 -0.00022 0.00014 -0.00026
Se10 -0.00027 0.02515 0.05765
Se11 -0.00002 0.00031 0.00035
Se12 -0.00001 0.00075 -0.00551
Se13 -0.00014 0.00118 -0.00048
Se14 -0.00063 -0.00011 0.00003
Se15 0.00006 -0.00011 0.00057
Se16 0.00002 0.00123 0.00060
Se17 0.00069 -0.00072 -0.00045
Se18 0.00010 0.00019 0.00045
Se19 0.00016 -0.00023 -0.00011
Se20 -0.00058 0.00036 0.00058
Se21 -0.00010 0.00011 -0.00012
Se22 0.00027 0.00057 0.00031
Se23 0.00020 -0.00002 0.00121
Se24 -0.00049 -0.00088 -0.00012

Se11 moved by 0.01500 0.00000 0.00006; energy -165090.918909
F1 -0.00017 0.00024 0.00057
F2 0.00042 0.00018 0.00091
Si1 -0.00009 -0.00031 -0.00100
Si2 0.01130 -0.00071 -0.00132
Si3 0.00146 0.00053 0.00036
Si4 -0.00033 -0.00135 -0.00090
Si5 0.00052 0.00021 0.00008
Si6 0.00009 0.00014 -0.00104
Si7 -0.00037 0.00050 0.00006
Si8 0.00006 -0.00180 -0.00131
Fe1 0.00012 -0.00037 -0.00014
Fe2 0.04425 -0.00034 -0.00056
Fe3 0.00032 -0.00066 -0.00005
Fe4 -0.00042 0.00013 0.00013
Fe5 0.00048 -0.00019 -0.00098
Fe6 -0.00011 -0.00033 -0.00022
Se1 -0.00503 0.00115 -0.00055
Se2 0.00157 0.00004 0.00007
Se3 -0.00028 0.00003 0.00047
Se4 0.00004 0.00095 0.00009
Se5 0.00001 0.00022 0.00052
Se6 0.00037 -0.00045 -0.00013
Se7 -0.00105 0.00006 0.00053
Se8 -0.00238 -0.00076 0.00006
Se9 0.00080 -0.00027 -0.00017
Se10 -0.00009 0.00096 0.00005
Se11 -0.05894 -0.00001 0.00052
Se12 -0.00004 0.00077 0.00029
Se13 -0.00018 0.00090 -0.00019
Se14 -0.00074 -0.00018 0.00012
Se15 0.00026 0.00030 0.00035
Se16 -0.00002 0.00122 0.00060
Se17 0.00104 -0.00075 0.00005
Se18 0.00772 0.00008 0.00059
Se19 0.00014 -0.00035 -0.00004
Se20 -0.00054 -0.00024 0.00039
Se21 -0.00022 -0.00001 0.00004
Se22 0.00031 0.00056 0.00032
Se23 0.00017 0.00000 0.00112
Se24 -0.00045 -0.00010 0.00032

Se11 moved by -0.01500 0.00000 -0.00006; energy -165090.918904
F1 -0.00113 0.00027 0.00055
F2 0.00039 0.00019 0.00090
Si1 -0.00011 -0.00024 -0.00101
Si2 -0.01133 -0.00016 -0.00175
Si3 -0.00211 0.00074 0.00023
Si4 -0.00017 -0.00144 -0.00083
Si5 0.00020 0.00020 0.00011
Si6 0.00009 0.00014 -0.00103
Si7 -0.00039 0.00050 0.00004
Si8 -0.00001 -0.00180 -0.00132
Fe1 -0.00032 -0.00043 -0.00017
Fe2 -0.04557 0.00209 -0.00071
Fe3 0.00053 -0.00046 -0.00032
Fe4 -0.00026 0.00014 0.00012
Fe5 0.00048 -0.00019 -0.00097
Fe6 -0.00010 -0.00033 -0.00023
Se1 0.00476 0.00080 -0.00045
Se2 -0.00111 0.00026 0.00020
Se3 -0.00001 0.00002 0.00048
Se4 0.00014 0.00097 0.00010
Se5 0.00008 0.00019 0.00054
Se6 0.00040 -0.00045 -0.00013
Se7 0.00218 -0.00079 -0.00107
Se8 0.00369 -0.00123 0.00065
Se9 -0.00118 -0.00029 -0.00016
Se10 -0.00007 0.00096 0.00008
Se11 0.05896 -0.00163 0.00230
Se12 0.00036 0.00068 0.00031
Se13 -0.00017 0.00091 -0.00018
Se14 -0.00051 -0.00021 0.00012
Se15 -0.00015 0.00029 0.00036
Se16 0.00005 0.00122 0.00060
Se17 0.00031 -0.00073 0.00005
Se18 -0.00752 -0.00006 0.00048
Se19 0.00018 -0.00035 -0.00004
Se20 -0.00053 -0.00024 0.00038
Se21 0.00002 -0.00001 0.00002
Se22 0.00022 0.00056 0.00032
Se23 0.00017 0.00000 0.00111
Se24 -0.00047 -0.00010 0.00030

Se11 moved by -0.00198 0.01487 0.00000; energy -165090.918388
F1 -0.00072 0.00202 -0.00006
F2 0.00040 0.00016 0.00105
Si1 -0.00010 -0.00079 0.00022
Si2 -0.00177 0.05104 0.06572
Si3 -0.00059 -0.00070 0.00004
Si4 -0.00024 -0.00116 -0.00100
Si5 0.00033 -0.00102 0.00025
Si6 0.00009 0.00037 -0.00109
Si7 -0.00039 0.00046 0.00005
Si8 0.00002 -0.00384 -0.00058
Fe1 -0.00014 0.00000 0.00066
Fe2 -0.00784 0.05319 -0.01865
Fe3 0.00042 0.00001 -0.00020
Fe4 -0.00034 0.00046 0.00026
Fe5 0.00048 -0.00010 -0.00098
Fe6 -0.00011 -0.00055 -0.00048
Se1 0.00051 0.01461 0.00099
Se2 -0.00006 0.00285 0.00282
Se3 -0.00013 0.00007 -0.00018
Se4 0.00011 0.00073 0.00021
Se5 0.00005 0.00073 -0.00013
Se6 0.00039 -0.00052 -0.00011
Se7 0.00084 -0.00061 0.00166
Se8 0.00126 0.01738 0.00596
Se9 -0.00031 -0.00007 -0.00044
Se10 -0.00009 0.00086 -0.00001
Se11 0.00909 -0.13416 -0.05316
Se12 0.00023 0.00068 0.00008
Se13 -0.00020 0.00075 -0.00027
Se14 -0.00063 -0.00024 0.00021
Se15 0.00004 0.00066 -0.00008
Se16 0.00002 0.00206 0.00056
Se17 0.00064 -0.00034 -0.00017
Se18 -0.00084 -0.00580 -0.00567
Se19 0.00015 -0.00044 -0.00001
Se20 -0.00048 -0.00039 0.00030
Se21 -0.00009 0.00012 -0.00008
Se22 0.00027 0.00118 0.00063
Se23 0.00013 -0.00001 0.00120
Se24 -0.00042 0.00033 0.00046

Se11 moved by 0.00198 -0.01487 0.00000; energy -165090.918309
F1 -0.00057 -0.00153 0.00118
F2 0.00041 0.00020 0.00075
Si1 -0.00010 0.00029 -0.00228
Si2 0.00179 -0.05160 -0.06585
Si3 -0.00012 0.00190 0.00058
Si4 -0.00026 -0.00160 -0.00072
Si5 0.00039 0.00140 -0.00005
Si6 0.00009 -0.00011 -0.00098
Si7 -0.00038 0.00055 0.00004
Si8 0.00003 0.00021 -0.00203
Fe1 -0.00006 -0.00085 -0.00101
Fe2 0.00586 -0.05231 0.01725
Fe3 0.00043 -0.00109 -0.00013
Fe4 -0.00034 -0.00017 -0.00001
Fe5 0.00049 -0.00028 -0.00098
Fe6 -0.00011 -0.00010 0.00003
Se1 -0.00071 -0.01241 -0.00170
Se2 0.00051 -0.00252 -0.00254
Se3 -0.00016 -0.00003 0.00114
Se4 0.00007 0.00117 -0.00002
Se5 0.00004 -0.00036 0.00122
Se6 0.00038 -0.00037 -0.00016
Se7 0.00041 -0.00010 -0.00178
Se8 0.00009 -0.01901 -0.00550
Se9 -0.00011 -0.00048 0.00013
Se10 -0.00008 0.00106 0.00014
Se11 -0.00858 0.13251 0.05302
Se12 0.00009 0.00076 0.00052
Se13 -0.00015 0.00107 -0.00010
Se14 -0.00063 -0.00016 0.00004
Se15 0.00007 -0.00006 0.00078
Se16 0.00001 0.00039 0.00064
Se17 0.00072 -0.00114 0.00025
Se18 0.00103 0.00581 0.00640
Se19 0.00016 -0.00026 -0.00007
Se20 -0.00059 -0.00009 0.00048
Se21 -0.00011 -0.00015 0.00014
Se22 0.00027 -0.00005 0.00001
Se23 0.00021 0.00002 0.00103
Se24 -0.00049 -0.00053 0.00016

Se11 moved by -0.00004 -0.00219 0.01484; energy -165090.918110
F1 -0.00063 -0.00059 0.00012
F2 0.00038 0.00009 0.00137
Si1 -0.00001 -0.00060 -0.00116
Si2 -0.00037 0.04791 0.12975
Si3 -0.00051 0.00000 0.00215
Si4 -0.00024 -0.00116 -0.00127
Si5 0.00039 0.00414 -0.00070
Si6 0.00008 -0.00011 -0.00113
Si7 -0.00037 -0.00014 -0.00067
Si8 0.00003 0.00023 -0.00007
Fe1 -0.00011 0.00003 0.00044
Fe2 -0.00025 -0.02235 0.01455
Fe3 0.00050 0.00049 -0.00032
Fe4 -0.00030 -0.00045 -0.00048
Fe5 0.00050 -0.00036 -0.00100
Fe6 -0.00011 0.00006 -0.00056
Se1 -0.00014 0.00735 0.00056
Se2 0.00014 0.00309 0.00276
Se3 -0.00009 -0.00003 0.00059
Se4 -0.00001 0.00065 0.00027
Se5 0.00004 0.00019 0.00046
Se6 0.00039 -0.00037 -0.00012
Se7 0.00087 -0.00301 0.00715
Se8 0.00087 -0.00912 0.00146
Se9 -0.00025 0.00010 -0.00030
Se10 -0.00014 0.00089 0.00009
Se11 -0.00015 -0.03566 -0.17501
Se12 0.00013 0.00094 -0.00054
Se13 -0.00012 0.00089 -0.00001
Se14 -0.00059 -0.00024 0.00042
Se15 0.00001 -0.00090 0.00173
Se16 0.00001 0.00035 0.00045
Se17 0.00064 -0.00201 0.00170
Se18 0.00003 0.01044 0.01540
Se19 0.00016 0.00018 0.00001
Se20 -0.00067 0.00034 0.00046
Se21 -0.00008 0.00003 0.00051
Se22 0.00027 0.00019 -0.00017
Se23 0.00027 -0.00002 0.00113
Se24 -0.00057 -0.00146 -0.00003

Se11 moved by 0.00004 0.00219 -0.01484; energy -165090.918114
F1 -0.00066 0.00115 0.00094
F2 0.00043 0.00027 0.00047
Si1 -0.00018 0.00011 -0.00089
Si2 0.00029 -0.04434 -0.12485
Si3 -0.00020 0.00102 -0.00158
Si4 -0.00025 -0.00158 -0.00051
Si5 0.00033 -0.00372 0.00089
Si6 0.00009 0.00038 -0.00097
Si7 -0.00039 0.00119 0.00073
Si8 0.00003 -0.00389 -0.00247
Fe1 -0.00010 -0.00084 -0.00076
Fe2 -0.00104 0.02214 -0.01482
Fe3 0.00034 -0.00157 -0.00003
Fe4 -0.00038 0.00073 0.00072
Fe5 0.00047 -0.00003 -0.00097
Fe6 -0.00011 -0.00071 0.00011
Se1 -0.00009 -0.00532 -0.00152
Se2 0.00032 -0.00278 -0.00251
Se3 -0.00020 0.00007 0.00037
Se4 0.00020 0.00123 -0.00006
Se5 0.00005 0.00017 0.00061
Se6 0.00038 -0.00052 -0.00014
Se7 0.00036 0.00249 -0.00755
Se8 0.00046 0.00701 -0.00079
Se9 -0.00017 -0.00060 -0.00001
Se10 -0.00003 0.00102 0.00006
Se11 0.00013 0.03130 0.16850
Se12 0.00020 0.00049 0.00109
Se13 -0.00023 0.00092 -0.00036
Se14 -0.00067 -0.00017 -0.00016
Se15 0.00009 0.00149 -0.00100
Se16 0.00002 0.00211 0.00073
Se17 0.00072 0.00053 -0.00161
Se18 0.00016 -0.01019 -0.01401
Se19 0.00015 -0.00090 -0.00009
Se20 -0.00040 -0.00080 0.00032
Se21 -0.00012 -0.00007 -0.00044
Se22 0.00027 0.00095 0.00080
Se23 0.00007 0.00002 0.00112
Se24 -0.00035 0.00125 0.00065

Se12 moved by 0.01500 0.00000 0.00006; energy -165090.918838
F1 -0.00064 0.00028 0.00051
F2 0.00077 0.00029 0.00079
Si1 0.01238 0.00110 -0.00077
Si2 -0.00012 -0.00032 -0.00108
Si3 -0.00033 0.00036 0.00033
Si4 -0.00080 -0.00171 -0.00035
Si5 0.00036 0.00017 0.00011
Si6 0.00009 0.00020 -0.00105
Si7 -0.00037 0.00051 0.00009
Si8 0.00002 -0.00184 -0.00125
Fe1 0.00075 -0.00031 -0.00019
Fe2 -0.00056 -0.00031 0.00014
Fe3 0.04369 -0.00146 -0.00388
Fe4 -0.00034 0.00012 0.00014
Fe5 0.00048 -0.00018 -0.00097
Fe6 -0.00011 -0.00033 -0.00020
Se1 -0.00182 0.00109 -0.00086
Se2 -0.00030 0.00029 0.00019
Se3 0.00856 -0.00019 0.00040
Se4 -0.00074 0.00090 -0.00026
Se5 -0.00239 -0.00014 0.00068
Se6 0.00038 -0.00048 -0.00012
Se7 0.00395 -0.00072 0.00020
Se8 0.00423 -0.00131 0.00104
Se9 -0.00066 -0.00027 -0.00016
Se10 0.00180 0.00070 0.00019
Se11 -0.00023 0.00029 0.00034
Se12 -0.06744 0.00186 0.00267
Se13 -0.00017 0.00091 -0.00024
Se14 -0.00063 -0.00018 0.00009
Se15 0.00005 0.00030 0.00035
Se16 0.00003 0.00125 0.00058
Se17 0.00067 -0.00072 0.00003
Se18 -0.00006 0.00006 0.00042
Se19 0.00015 -0.00036 -0.00005
Se20 -0.00052 -0.00027 0.00040
Se21 -0.00012 -0.00001 0.00001
Se22 0.00027 0.00057 0.00031
Se23 0.00016 -0.00003 0.00111
Se24 -0.00046 -0.00009 0.00031

Se12 moved by -0.01500 0.00000 -0.00006; energy -165090.918846
F1 -0.00066 0.00025 0.00061
F2 0.00005 0.00008 0.00100
Si1 -0.01263 -0.00248 -0.00153
Si2 0.00006 -0.00037 -0.00107
Si3 -0.00037 0.00090 0.00022
Si4 0.00030 -0.00109 -0.00135
Si5 0.00036 0.00025 0.00008
Si6 0.00008 0.00007 -0.00102
Si7 -0.00039 0.00049 0.00001
Si8 0.00003 -0.00176 -0.00138
Fe1 -0.00096 -0.00051 -0.00011
Fe2 -0.00073 -0.00063 -0.00031
Fe3 -0.04283 -0.00078 0.00142
Fe4 -0.00034 0.00015 0.00011
Fe5 0.00048 -0.00020 -0.00099
Fe6 -0.00011 -0.00032 -0.00026
Se1 0.00160 0.00098 -0.00020
Se2 0.00075 0.00004 0.00014
Se3 -0.00887 0.00040 0.00072
Se4 0.00097 0.00098 0.00043
Se5 0.00249 0.00053 0.00038
Se6 0.00039 -0.00041 -0.00015
Se7 -0.00273 -0.00005 -0.00044
Se8 -0.00291 -0.00063 -0.00036
Se9 0.00024 -0.00030 -0.00016
Se10 -0.00195 0.00125 -0.00013
Se11 0.00017 0.00021 0.00040
Se12 0.06776 0.00159 0.00025
Se13 -0.00018 0.00092 -0.00013
Se14 -0.00062 -0.00021 0.00015
Se15 0.00005 0.00029 0.00036
Se16 0.00000 0.00120 0.00062
Se17 0.00068 -0.00076 0.00007
Se18 0.00025 0.00002 0.00044
Se19 0.00016 -0.00034 -0.00003
Se20 -0.00054 -0.00022 0.00038
Se21 -0.00008 -0.00001 0.00005
Se22 0.00027 0.00055 0.00032
Se23 0.00017 0.00003 0.00111
Se24 -0.00046 -0.00012 0.00031

Se12 moved by -0.00198 0.01487 0.00000; energy -165090.917813
F1 -0.00065 0.00018 0.00155
F2 0.00033 -0.00089 0.00119
Si1 -0.00036 0.14271 0.02208
Si2 -0.00003 -0.00151 -0.00118
Si3 -0.00056 -0.00108 -0.00250
Si4 -0.00024 0.00298 -0.00296
Si5 0.00037 0.00025 0.00004
Si6 0.00009 -0.00081 -0.00075
Si7 -0.00039 0.00080 0.00009
Si8 0.00003 -0.00159 -0.00272
Fe1 -0.00008 -0.00415 -0.00126
Fe2 -0.00060 0.00021 -0.00020
Fe3 -0.00656 0.01176 0.01643
Fe4 -0.00034 0.00015 0.00011
Fe5 0.00047 -0.00035 -0.00115
Fe6 -0.00011 -0.00013 -0.00073
Se1 0.00016 0.00075 -0.00592
Se2 0.00032 0.00325 -0.00046
Se3 -0.00129 0.01499 0.00485
Se4 -0.00035 0.00238 0.00825
Se5 0.00048 0.01317 -0.00167
Se6 0.00038 0.00008 -0.00017
Se7 0.00058 0.01750 -0.00003
Se8 0.00012 0.00147 0.00509
Se9 -0.00023 0.00186 0.00071
Se10 -0.00024 0.00016 -0.00007
Se11 0.00004 0.00019 0.00058
Se12 0.00909 -0.20580 -0.04391
Se13 -0.00019 0.00073 0.00002
Se14 -0.00062 -0.00021 0.00008
Se15 0.00005 0.00032 0.00034
Se16 0.00001 0.00113 0.00111
Se17 0.00067 -0.00078 0.00010
Se18 0.00011 0.00017 0.00061
Se19 0.00016 -0.00057 0.00012
Se20 -0.00052 -0.00002 0.00036
Se21 -0.00009 -0.00020 0.00011
Se22 0.00027 0.00056 0.00049
Se23 0.00018 0.00041 0.00102
Se24 -0.00047 -0.00008 0.00035

Se12 moved by 0.00198 -0.01487 0.00000; energy -165090.917873
F1 -0.00064 0.00036 -0.00043
F2 0.00048 0.00128 0.00064
Si1 0.00047 -0.13348 -0.02203
Si2 -0.00002 0.00089 -0.00094
Si3 -0.00017 0.00225 0.00300
Si4 -0.00026 -0.00588 0.00122
Si5 0.00036 0.00016 0.00014
Si6 0.00009 0.00109 -0.00132
Si7 -0.00038 0.00021 0.00000
Si8 0.00002 -0.00202 0.00009
Fe1 -0.00012 0.00324 0.00096
Fe2 -0.00068 -0.00107 0.00016
Fe3 0.00773 -0.01310 -0.01745
Fe4 -0.00034 0.00013 0.00014
Fe5 0.00050 -0.00002 -0.00081
Fe6 -0.00011 -0.00052 0.00026
Se1 -0.00039 0.00130 0.00487
Se2 0.00014 -0.00299 0.00081
Se3 0.00097 -0.01438 -0.00367
Se4 0.00052 -0.00037 -0.00813
Se5 -0.00037 -0.01224 0.00252
Se6 0.00039 -0.00098 -0.00009
Se7 0.00069 -0.01845 -0.00025
Se8 0.00122 -0.00349 -0.00438
Se9 -0.00019 -0.00240 -0.00102
Se10 0.00008 0.00176 0.00028
Se11 -0.00010 0.00027 0.00013
Se12 -0.00942 0.19714 0.04297
Se13 -0.00016 0.00107 -0.00038
Se14 -0.00063 -0.00018 0.00017
Se15 0.00005 0.00027 0.00037
Se16 0.00002 0.00132 0.00009
Se17 0.00068 -0.00071 0.00001
Se18 0.00008 -0.00009 0.00025
Se19 0.00016 -0.00013 -0.00019
Se20 -0.00054 -0.00046 0.00040
Se21 -0.00011 0.00018 -0.00005
Se22 0.00027 0.00057 0.00015
Se23 0.00015 -0.00040 0.00121
Se24 -0.00045 -0.00013 0.00027

Se12 moved by -0.00004 -0.00219 0.01484; energy -165090.918852
F1 -0.00065 0.00020 0.00097
F2 0.00034 0.00165 0.00169
Si1 -0.00015 -0.00279 0.01851
Si2 -0.00002 0.00259 0.00156
Si3 -0.00058 -0.00032 0.00222
Si4 -0.00029 -0.00842 0.00008
Si5 0.00037 0.00060 -0.00025
Si6 0.00008 0.00065 -0.00139
Si7 -0.00037 0.00022 -0.00070
Si8 0.00003 -0.00136 -0.00182
Fe1 -0.00020 -0.00148 0.00375
Fe2 -0.00062 -0.00304 0.00168
Fe3 -0.00042 0.00900 0.03455
Fe4 -0.00034 0.00045 -0.00012
Fe5 0.00048 0.00001 -0.00096
Fe6 -0.00011 -0.00030 -0.00055
Se1 -0.00025 -0.00507 0.01069
Se2 0.00022 0.00078 -0.00123
Se3 -0.00007 0.01393 0.00119
Se4 -0.00041 0.00889 0.00344
Se5 0.00008 -0.00970 -0.00215
Se6 0.00038 -0.00057 0.00001
Se7 0.00079 -0.00028 -0.00234
Se8 0.00080 0.00537 0.00108
Se9 -0.00024 -0.00041 -0.00092
Se10 -0.00023 0.00230 0.00608
Se11 -0.00005 0.00002 -0.00055
Se12 0.00188 -0.01185 -0.07942
Se13 -0.00019 0.00057 0.00010
Se14 -0.00063 -0.00045 0.00057
Se15 0.00005 0.00013 0.00052
Se16 0.00001 0.00090 0.00081
Se17 0.00068 -0.00098 0.00033
Se18 0.00011 -0.00113 -0.00012
Se19 0.00015 -0.00012 0.00009
Se20 -0.00054 -0.00017 0.00003
Se21 -0.00012 0.00009 0.00040
Se22 0.00027 0.00045 0.00034
Se23 0.00017 -0.00011 0.00140
Se24 -0.00047 -0.00024 0.00039

Se12 moved by 0.00004 0.00219 -0.01484; energy -165090.918695
F1 -0.00064 0.00033 0.00013
F2 0.00048 -0.00130 0.00012
Si1 -0.00008 0.00133 -0.02034
Si2 -0.00003 -0.00297 -0.00359
Si3 -0.00013 0.00141 -0.00160
Si4 -0.00021 0.00569 -0.00185
Si5 0.00035 -0.00013 0.00042
Si6 0.00009 -0.00039 -0.00068
Si7 -0.00039 0.00077 0.00074
Si8 0.00002 -0.00222 -0.00078
Fe1 -0.00001 0.00069 -0.00403
Fe2 -0.00067 0.00219 -0.00167
Fe3 0.00122 -0.01118 -0.03565
Fe4 -0.00034 -0.00015 0.00035
Fe5 0.00048 -0.00040 -0.00101
Fe6 -0.00011 -0.00035 0.00007
Se1 0.00002 0.00677 -0.01123
Se2 0.00023 -0.00044 0.00154
Se3 -0.00023 -0.01377 -0.00029
Se4 0.00061 -0.00699 -0.00319
Se5 0.00001 0.01011 0.00320
Se6 0.00039 -0.00032 -0.00028
Se7 0.00044 -0.00033 0.00189
Se8 0.00053 -0.00721 -0.00032
Se9 -0.00018 -0.00015 0.00058
Se10 0.00008 -0.00035 -0.00609
Se11 -0.00002 0.00045 0.00122
Se12 -0.00148 0.01524 0.08012
Se13 -0.00016 0.00125 -0.00046
Se14 -0.00063 0.00005 -0.00030
Se15 0.00006 0.00044 0.00021
Se16 0.00002 0.00153 0.00038
Se17 0.00068 -0.00052 -0.00021
Se18 0.00009 0.00112 0.00096
Se19 0.00016 -0.00057 -0.00017
Se20 -0.00053 -0.00030 0.00075
Se21 -0.00008 -0.00010 -0.00033
Se22 0.00027 0.00067 0.00029
Se23 0.00016 0.00012 0.00083
Se24 -0.00045 0.00001 0.00023

Se13 moved by 0.01500 0.00000 0.00006; energy -165090.919221
F1 -0.00065 0.00026 0.00058
F2 0.00048 0.00013 0.00076
Si1 -0.00007 -0.00026 -0.00105
Si2 -0.00002 -0.00028 -0.00114
Si3 0.00005 0.00075 0.00043
Si4 -0.00032 -0.00138 -0.00068
Si5 0.00046 0.00017 0.00004
Si6 0.00732 -0.00121 -0.00236
Si7 -0.00042 0.00065 -0.00005
Si8 0.00003 -0.00181 -0.00134
Fe1 -0.00015 -0.00042 -0.00013
Fe2 -0.00064 -0.00043 -0.00010
Fe3 0.00057 -0.00061 -0.00004
Fe4 -0.00048 0.00025 0.00008
Fe5 -0.00065 -0.00025 -0.00210
Fe6 -0.00013 -0.00029 -0.00026
Se1 -0.00011 0.00098 -0.00047
Se2 0.00010 0.00019 0.00009
Se3 -0.00015 0.00002 0.00048
Se4 0.00113 0.00103 0.00003
Se5 0.00003 0.00017 0.00053
Se6 0.00412 -0.00001 -0.00005
Se7 0.00055 -0.00036 -0.00021
Se8 0.00067 -0.00097 0.00030
Se9 0.00049 -0.00038 -0.00010
Se10 -0.00026 0.00100 0.00003
Se11 -0.00003 0.00023 0.00041
Se12 0.00016 0.00071 0.00029
Se13 -0.01649 0.00151 0.00192
Se14 -0.00071 -0.00026 0.00019
Se15 -0.00090 0.00032 0.00050
Se16 0.00001 0.00123 0.00060
Se17 0.00067 -0.00090 0.00017
Se18 0.00009 0.00001 0.00045
Se19 0.00022 -0.00041 -0.00003
Se20 0.00868 0.00042 0.00059
Se21 -0.00013 -0.00008 0.00008
Se22 0.00026 0.00056 0.00032
Se23 -0.00416 0.00024 0.00132
Se24 0.00036 -0.00053 -0.00011

Se13 moved by -0.01500 0.00000 -0.00006; energy -165090.919234
F1 -0.00065 0.00028 0.00053
F2 0.00033 0.00027 0.00111
Si1 -0.00012 -0.00029 -0.00097
Si2 -0.00003 -0.00041 -0.00097
Si3 -0.00076 0.00044 0.00006
Si4 -0.00017 -0.00139 -0.00115
Si5 0.00027 0.00041 0.00021
Si6 -0.00718 0.00232 0.00112
Si7 -0.00035 0.00032 0.00018
Si8 0.00002 -0.00180 -0.00127
Fe1 -0.00006 -0.00038 -0.00020
Fe2 -0.00064 -0.00053 -0.00005
Fe3 0.00028 -0.00051 -0.00037
Fe4 -0.00019 0.00000 0.00020
Fe5 0.00161 0.00007 0.00058
Fe6 -0.00009 -0.00036 -0.00019
Se1 -0.00011 0.00105 -0.00052
Se2 0.00036 0.00013 0.00027
Se3 -0.00014 0.00003 0.00048
Se4 -0.00093 0.00091 0.00023
Se5 0.00006 0.00024 0.00054
Se6 -0.00334 -0.00100 -0.00027
Se7 0.00069 -0.00028 -0.00004
Se8 0.00066 -0.00090 0.00032
Se9 -0.00091 -0.00019 -0.00017
Se10 0.00009 0.00092 0.00010
Se11 -0.00003 0.00028 0.00030
Se12 0.00016 0.00074 0.00032
Se13 0.01619 -0.00022 -0.00371
Se14 -0.00055 -0.00011 0.00003
Se15 0.00101 0.00028 0.00012
Se16 0.00002 0.00122 0.00060
Se17 0.00068 -0.00062 -0.00009
Se18 0.00010 0.00007 0.00042
Se19 0.00009 -0.00027 -0.00006
Se20 -0.00978 -0.00135 0.00063
Se21 -0.00008 0.00007 -0.00003
Se22 0.00028 0.00056 0.00031
Se23 0.00449 -0.00028 0.00079
Se24 -0.00128 0.00026 0.00062

Se13 moved by -0.00198 0.01487 0.00000; energy -165090.918103
F1 -0.00065 0.00014 0.00057
F2 0.00038 -0.00006 0.00081
Si1 -0.00003 -0.00040 -0.00147
Si2 -0.00003 -0.00040 -0.00103
Si3 -0.00049 0.00340 0.00341
Si4 -0.00025 -0.00170 0.00003
Si5 -0.00012 0.00086 0.00174
Si6 -0.00207 0.06350 0.03085
Si7 -0.00039 0.00027 -0.00035
Si8 0.00003 -0.00133 -0.00127
Fe1 -0.00010 -0.00085 0.00051
Fe2 -0.00064 -0.00025 -0.00004
Fe3 0.00042 -0.00029 0.00233
Fe4 -0.00036 -0.00230 0.00123
Fe5 0.00153 -0.00759 -0.01312
Fe6 -0.00011 -0.00032 -0.00031
Se1 -0.00011 0.00097 -0.00061
Se2 0.00023 0.00096 -0.00175
Se3 -0.00010 0.00007 0.00030
Se4 -0.00014 0.00545 0.00011
Se5 0.00004 -0.00020 0.00051
Se6 -0.00014 0.01640 0.00367
Se7 0.00076 -0.00139 -0.00165
Se8 0.00067 -0.00127 0.00057
Se9 -0.00033 -0.00151 -0.00291
Se10 -0.00007 0.00172 -0.00010
Se11 -0.00003 0.00010 0.00030
Se12 0.00016 0.00056 -0.00006
Se13 0.00277 -0.16144 0.02776
Se14 -0.00067 0.00055 -0.00003
Se15 0.00025 0.00565 -0.00574
Se16 0.00001 0.00096 0.00070
Se17 0.00075 0.00029 -0.00176
Se18 0.00010 0.00017 0.00046
Se19 0.00014 -0.00024 0.00056
Se20 -0.00196 0.07378 -0.06289
Se21 -0.00010 0.00026 0.00009
Se22 0.00026 0.00043 0.00033
Se23 0.00071 0.00521 0.01415
Se24 -0.00032 -0.00015 0.00407

Se13 moved by 0.00198 -0.01487 0.00000; energy -165090.918167
F1 -0.00065 0.00041 0.00051
F2 0.00043 0.00041 0.00103
Si1 -0.00017 -0.00016 -0.00054
Si2 -0.00002 -0.00029 -0.00105
Si3 -0.00023 -0.00229 -0.00290
Si4 -0.00025 -0.00098 -0.00178
Si5 0.00086 -0.00057 -0.00155
Si6 0.00219 -0.06785 -0.03551
Si7 -0.00038 0.00078 0.00043
Si8 0.00002 -0.00233 -0.00132
Fe1 -0.00010 0.00003 -0.00084
Fe2 -0.00065 -0.00071 -0.00008
Fe3 0.00043 -0.00077 -0.00268
Fe4 -0.00032 0.00256 -0.00099
Fe5 -0.00054 0.00722 0.01102
Fe6 -0.00010 -0.00033 -0.00013
Se1 -0.00011 0.00107 -0.00039
Se2 0.00023 -0.00062 0.00210
Se3 -0.00019 -0.00002 0.00065
Se4 0.00032 -0.00344 0.00017
Se5 0.00005 0.00061 0.00055
Se6 0.00087 -0.01798 -0.00405
Se7 0.00048 0.00080 0.00138
Se8 0.00066 -0.00058 0.00006
Se9 -0.00007 0.00101 0.00257
Se10 -0.00009 0.00019 0.00023
Se11 -0.00003 0.00041 0.00039
Se12 0.00016 0.00090 0.00067
Se13 -0.00308 0.16548 -0.02148
Se14 -0.00058 -0.00092 0.00029
Se15 -0.00014 -0.00502 0.00646
Se16 0.00002 0.00152 0.00049
Se17 0.00059 -0.00171 0.00185
Se18 0.00009 -0.00009 0.00039
Se19 0.00018 -0.00047 -0.00062
Se20 0.00093 -0.07155 0.05982
Se21 -0.00010 -0.00029 -0.00003
Se22 0.00027 0.00070 0.00031
Se23 -0.00038 -0.00507 -0.01209
Se24 -0.00062 -0.00007 -0.00332

Se13 moved by -0.00004 -0.00219 0.01484; energy -165090.917948
F1 -0.00065 0.00021 0.00070
F2 0.00040 0.00117 0.00232
Si1 -0.00005 -0.00047 -0.00094
Si2 -0.00002 -0.00005 -0.00132
Si3 -0.00034 0.00122 0.00310
Si4 -0.00025 -0.00151 -0.00361
Si5 0.00039 -0.00083 -0.00014
Si6 -0.00072 0.03189 0.04789
Si7 -0.00037 0.00037 -0.00031
Si8 0.00003 -0.00181 -0.00150
Fe1 -0.00011 -0.00092 0.00002
Fe2 -0.00064 -0.00033 -0.00007
Fe3 0.00055 -0.00036 -0.00085
Fe4 -0.00031 0.00073 -0.00067
Fe5 -0.00069 0.00499 0.01502
Fe6 -0.00012 -0.00021 -0.00058
Se1 -0.00012 0.00076 -0.00023
Se2 0.00023 0.00007 0.00018
Se3 -0.00012 0.00015 0.00056
Se4 0.00001 0.00234 0.00238
Se5 0.00004 0.00044 0.00047
Se6 -0.00002 -0.00666 -0.00735
Se7 0.00066 -0.00097 -0.00054
Se8 0.00068 -0.00090 -0.00010
Se9 -0.00023 -0.00198 0.00360
Se10 -0.00011 0.00058 0.00034
Se11 -0.00004 0.00018 0.00054
Se12 0.00010 0.00094 0.00066
Se13 0.00321 0.04771 -0.17928
Se14 -0.00061 -0.00030 0.00051
Se15 0.00003 -0.00384 0.00353
Se16 0.00001 0.00124 0.00080
Se17 0.00066 -0.00029 0.00019
Se18 0.00009 -0.00010 0.00051
Se19 0.00020 -0.00042 0.00081
Se20 -0.00138 -0.07753 0.10250
Se21 -0.00009 -0.00005 0.00007
Se22 0.00026 0.00055 0.00038
Se23 -0.00001 0.00378 0.01010
Se24 -0.00057 0.00020 0.00031

Se13 moved by 0.00004 0.00219 -0.01484; energy -165090.917941
F1 -0.00065 0.00032 0.00041
F2 0.00041 -0.00082 -0.00056
Si1 -0.00015 -0.00008 -0.00108
Si2 -0.00003 -0.00061 -0.00082
Si3 -0.00037 0.00007 -0.00237
Si4 -0.00025 -0.00128 0.00196
Si5 0.00033 0.00115 0.00030
Si6 0.00092 -0.03256 -0.05022
Si7 -0.00039 0.00068 0.00038
Si8 0.00002 -0.00180 -0.00112
Fe1 -0.00010 0.00011 -0.00032
Fe2 -0.00065 -0.00061 -0.00008
Fe3 0.00031 -0.00076 0.00053
Fe4 -0.00037 -0.00044 0.00090
Fe5 0.00169 -0.00538 -0.01736
Fe6 -0.00010 -0.00044 0.00012
Se1 -0.00011 0.00125 -0.00075
Se2 0.00023 0.00027 0.00014
Se3 -0.00017 -0.00009 0.00039
Se4 0.00017 -0.00041 -0.00224
Se5 0.00005 -0.00005 0.00059
Se6 0.00080 0.00594 0.00708
Se7 0.00058 0.00028 0.00022
Se8 0.00065 -0.00098 0.00072
Se9 -0.00019 0.00135 -0.00384
Se10 -0.00006 0.00137 -0.00022
Se11 -0.00002 0.00031 0.00020
Se12 0.00022 0.00051 -0.00006
Se13 -0.00369 -0.05050 0.18481
Se14 -0.00064 -0.00010 -0.00024
Se15 0.00007 0.00446 -0.00278
Se16 0.00002 0.00122 0.00040
Se17 0.00069 -0.00118 -0.00006
Se18 0.00010 0.00017 0.00036
Se19 0.00011 -0.00029 -0.00089
Se20 0.00037 0.08264 -0.10701
Se21 -0.00011 0.00001 0.00000
Se22 0.00027 0.00058 0.00026
Se23 0.00036 -0.00391 -0.00811
Se24 -0.00034 -0.00039 0.00037

Se14 moved by 0.01500 0.00000 0.00006; energy -165090.919027
F1 -0.00072 0.00027 0.00060
F2 0.00043 0.00018 0.00096
Si1 -0.00010 -0.00028 -0.00102
Si2 0.00009 -0.00030 -0.00111
Si3 -0.00036 0.00063 0.00030
Si4 -0.00025 -0.00138 -0.00093
Si5 -0.00051 -0.00008 0.00035
Si6 0.00000 0.00016 -0.00094
Si7 0.01560 0.00004 -0.00028
Si8 0.00016 -0.00185 -0.00139
Fe1 -0.00010 -0.00040 -0.00016
Fe2 -0.00064 -0.00044 -0.00009
Fe3 0.00043 -0.00056 -0.00017
Fe4 0.03560 -0.00175 -0.00156
Fe5 0.00060 -0.00015 -0.00091
Fe6 0.00077 -0.00041 -0.00030
Se1 -0.00018 0.00099 -0.00048
Se2 0.00022 0.00017 0.00016
Se3 -0.00014 0.00003 0.00048
Se4 0.00010 0.00095 0.00010
Se5 0.00005 0.00020 0.00054
Se6 0.00039 -0.00046 -0.00016
Se7 0.00062 -0.00034 -0.00014
Se8 0.00076 -0.00096 0.00030
Se9 -0.00021 -0.00028 -0.00016
Se10 -0.00008 0.00096 0.00008
Se11 -0.00013 0.00024 0.00040
Se12 0.00015 0.00073 0.00030
Se13 -0.00024 0.00084 -0.00018
Se14 -0.04216 0.00160 0.00105
Se15 -0.00171 0.00007 0.00090
Se16 -0.00030 0.00127 0.00062
Se17 -0.00731 0.00008 0.00033
Se18 -0.00027 0.00004 0.00045
Se19 -0.00364 -0.00056 0.00029
Se20 -0.00039 -0.00014 0.00032
Se21 0.00513 0.00023 -0.00013
Se22 -0.00006 0.00056 0.00035
Se23 -0.00062 0.00012 0.00114
Se24 -0.00098 -0.00002 0.00010

Se14 moved by -0.01500 0.00000 -0.00006; energy -165090.919060
F1 -0.00058 0.00027 0.00053
F2 0.00037 0.00018 0.00089
Si1 -0.00010 -0.00027 -0.00100
Si2 -0.00018 -0.00038 -0.00101
Si3 -0.00035 0.00060 0.00028
Si4 -0.00025 -0.00138 -0.00085
Si5 0.00144 0.00052 -0.00021
Si6 0.00018 0.00010 -0.00110
Si7 -0.01695 0.00017 0.00099
Si8 -0.00009 -0.00178 -0.00127
Fe1 -0.00010 -0.00040 -0.00016
Fe2 -0.00064 -0.00050 -0.00007
Fe3 0.00043 -0.00056 -0.00018
Fe4 -0.03686 -0.00032 0.00022
Fe5 0.00036 -0.00023 -0.00104
Fe6 -0.00102 -0.00032 -0.00018
Se1 -0.00005 0.00103 -0.00051
Se2 0.00024 0.00017 0.00017
Se3 -0.00014 0.00002 0.00048
Se4 0.00009 0.00095 0.00010
Se5 0.00004 0.00020 0.00053
Se6 0.00038 -0.00043 -0.00011
Se7 0.00061 -0.00032 -0.00014
Se8 0.00057 -0.00091 0.00032
Se9 -0.00020 -0.00028 -0.00016
Se10 -0.00008 0.00096 0.00006
Se11 0.00010 0.00027 0.00032
Se12 0.00017 0.00072 0.00030
Se13 -0.00007 0.00095 -0.00020
Se14 0.03921 0.00112 -0.00004
Se15 0.00280 0.00048 -0.00004
Se16 0.00037 0.00120 0.00059
Se17 0.01053 -0.00133 -0.00013
Se18 0.00058 0.00005 0.00042
Se19 0.00384 -0.00028 -0.00014
Se20 -0.00073 -0.00031 0.00043
Se21 -0.00584 -0.00015 0.00002
Se22 0.00059 0.00057 0.00031
Se23 0.00097 -0.00016 0.00107
Se24 0.00033 -0.00022 0.00050

Se14 moved by -0.00198 0.01487 0.00000; energy -165090.918689
F1 -0.00063 0.00057 -0.00039
F2 0.00040 0.00020 0.00063
Si1 -0.00011 -0.00026 -0.00073
Si2 -0.00006 -0.00054 -0.00067
Si3 -0.00034 0.00039 0.00019
Si4 -0.00025 -0.00147 -0.00049
Si5 0.00059 -0.00297 0.00137
Si6 0.00015 0.00107 -0.00209
Si7 -0.00251 0.03616 -0.04997
Si8 0.00000 -0.00162 0.00028
Fe1 -0.00010 -0.00050 -0.00012
Fe2 -0.00065 -0.00074 0.00010
Fe3 0.00041 -0.00050 -0.00014
Fe4 -0.00598 0.03741 0.01597
Fe5 0.00040 -0.00060 -0.00133
Fe6 -0.00021 0.00133 0.00305
Se1 -0.00011 0.00157 -0.00116
Se2 0.00023 0.00020 0.00021
Se3 -0.00015 0.00001 0.00040
Se4 0.00011 0.00099 0.00008
Se5 0.00005 0.00035 0.00037
Se6 0.00039 -0.00076 0.00005
Se7 0.00060 -0.00027 -0.00016
Se8 0.00065 -0.00099 0.00099
Se9 -0.00021 -0.00023 -0.00020
Se10 -0.00008 0.00100 -0.00001
Se11 0.00000 0.00021 0.00031
Se12 0.00018 0.00070 0.00004
Se13 -0.00024 0.00169 -0.00016
Se14 0.00442 -0.09712 0.04041
Se15 0.00075 0.00592 -0.00179
Se16 0.00009 0.00102 -0.00004
Se17 0.00238 0.01085 0.00702
Se18 0.00020 0.00003 -0.00038
Se19 0.00069 0.00789 -0.01237
Se20 -0.00037 -0.00116 0.00126
Se21 -0.00108 -0.00456 -0.00297
Se22 0.00033 0.00073 -0.00104
Se23 0.00025 0.00276 0.00253
Se24 -0.00019 0.00121 0.00094

Se14 moved by 0.00198 -0.01487 0.00000; energy -165090.918544
F1 -0.00066 0.00006 0.00140
F2 0.00041 0.00016 0.00117
Si1 -0.00009 -0.00027 -0.00125
Si2 0.00000 -0.00015 -0.00142
Si3 -0.00037 0.00082 0.00040
Si4 -0.00025 -0.00129 -0.00125
Si5 0.00013 0.00307 -0.00106
Si6 0.00003 -0.00085 -0.00014
Si7 0.00188 -0.03422 0.04815
Si8 0.00005 -0.00240 -0.00282
Fe1 -0.00010 -0.00032 -0.00019
Fe2 -0.00064 -0.00023 -0.00022
Fe3 0.00044 -0.00060 -0.00020
Fe4 0.00599 -0.03836 -0.01674
Fe5 0.00057 0.00011 -0.00067
Fe6 0.00000 -0.00189 -0.00353
Se1 -0.00012 0.00049 0.00014
Se2 0.00023 0.00015 0.00012
Se3 -0.00014 0.00004 0.00054
Se4 0.00008 0.00091 0.00010
Se5 0.00004 0.00007 0.00067
Se6 0.00038 -0.00012 -0.00028
Se7 0.00063 -0.00038 -0.00013
Se8 0.00068 -0.00087 -0.00032
Se9 -0.00020 -0.00033 -0.00013
Se10 -0.00009 0.00092 0.00014
Se11 -0.00006 0.00028 0.00040
Se12 0.00014 0.00073 0.00054
Se13 -0.00011 0.00023 -0.00017
Se14 -0.00660 0.09758 -0.03728
Se15 -0.00066 -0.00532 0.00255
Se16 -0.00006 0.00164 0.00120
Se17 -0.00099 -0.01234 -0.00710
Se18 -0.00001 0.00004 0.00120
Se19 -0.00036 -0.00874 0.01220
Se20 -0.00071 0.00069 -0.00041
Se21 0.00092 0.00417 0.00322
Se22 0.00021 0.00048 0.00168
Se23 0.00010 -0.00263 -0.00018
Se24 -0.00073 -0.00129 -0.00037

Se14 moved by -0.00004 -0.00219 0.01484; energy -165090.917725
F1 -0.00065 -0.00039 0.00132
F2 0.00040 0.00022 0.00142
Si1 -0.00009 -0.00018 -0.00127
Si2 -0.00003 -0.00009 -0.00178
Si3 -0.00037 0.00083 0.00037
Si4 -0.00024 -0.00131 -0.00161
Si5 0.00033 0.00441 0.00369
Si6 0.00007 -0.00034 -0.00141
Si7 -0.00148 -0.05643 0.15246
Si8 0.00004 -0.00111 -0.00190
Fe1 -0.00010 -0.00030 -0.00021
Fe2 -0.00063 0.00000 -0.00033
Fe3 0.00046 -0.00067 -0.00029
Fe4 -0.00088 0.01642 0.02594
Fe5 0.00050 -0.00039 -0.00058
Fe6 -0.00012 0.00235 -0.00141
Se1 -0.00011 -0.00009 0.00069
Se2 0.00023 0.00014 0.00017
Se3 -0.00014 0.00003 0.00056
Se4 0.00007 0.00093 0.00023
Se5 0.00004 0.00001 0.00070
Se6 0.00038 -0.00047 -0.00039
Se7 0.00064 -0.00037 -0.00007
Se8 0.00067 -0.00073 -0.00090
Se9 -0.00020 -0.00033 -0.00009
Se10 -0.00009 0.00094 0.00016
Se11 -0.00004 0.00034 0.00067
Se12 0.00013 0.00067 0.00075
Se13 -0.00009 0.00069 0.00018
Se14 0.00081 0.05036 -0.19954
Se15 0.00007 -0.00624 0.00093
Se16 0.00001 0.00041 0.00057
Se17 0.00084 0.00374 -0.00103
Se18 0.00009 0.00024 0.00106
Se19 0.00016 -0.00459 0.00236
Se20 -0.00072 0.00127 -0.00003
Se21 -0.00006 -0.00979 0.01786
Se22 0.00026 0.00019 0.00089
Se23 0.00040 0.00122 0.00145
Se24 -0.00056 -0.00159 -0.00161

Se14 moved by 0.00004 0.00219 -0.01484; energy -165090.917818
F1 -0.00064 0.00099 -0.00026
F2 0.00041 0.00014 0.00038
Si1 -0.00011 -0.00036 -0.00072
Si2 -0.00003 -0.00057 -0.00033
Si3 -0.00034 0.00039 0.00022
Si4 -0.00025 -0.00146 -0.00011
Si5 0.00039 -0.00420 -0.00338
Si6 0.00011 0.00057 -0.00079
Si7 0.00079 0.06335 -0.16215
Si8 0.00002 -0.00276 -0.00068
Fe1 -0.00010 -0.00052 -0.00010
Fe2 -0.00065 -0.00094 0.00020
Fe3 0.00039 -0.00044 -0.00004
Fe4 0.00019 -0.01645 -0.02548
Fe5 0.00047 -0.00007 -0.00143
Fe6 -0.00010 -0.00300 0.00094
Se1 -0.00012 0.00214 -0.00169
Se2 0.00023 0.00020 0.00016
Se3 -0.00015 0.00002 0.00038
Se4 0.00012 0.00098 -0.00004
Se5 0.00005 0.00040 0.00035
Se6 0.00039 -0.00042 0.00015
Se7 0.00060 -0.00028 -0.00023
Se8 0.00066 -0.00115 0.00156
Se9 -0.00021 -0.00023 -0.00023
Se10 -0.00008 0.00098 -0.00003
Se11 -0.00002 0.00015 0.00005
Se12 0.00019 0.00077 -0.00018
Se13 -0.00026 0.00120 -0.00052
Se14 -0.00213 -0.05632 0.20963
Se15 0.00004 0.00688 -0.00026
Se16 0.00002 0.00218 0.00061
Se17 0.00053 -0.00503 0.00120
Se18 0.00010 -0.00018 -0.00023
Se19 0.00015 0.00376 -0.00239
Se20 -0.00035 -0.00174 0.00086
Se21 -0.00014 0.00975 -0.01820
Se22 0.00027 0.00099 -0.00025
Se23 -0.00006 -0.00119 0.00083
Se24 -0.00036 0.00146 0.00220

Se15 moved by 0.01500 0.00000 0.00006; energy -165090.918529
F1 -0.00067 0.00027 0.00055
F2 0.00204 0.00019 0.00095
Si1 -0.00010 -0.00027 -0.00100
Si2 -0.00029 -0.00037 -0.00104
Si3 -0.00034 0.00060 0.00028
Si4 -0.00016 -0.00139 -0.00086
Si5 0.09407 -0.00076 -0.00251
Si6 0.00010 0.00017 -0.00113
Si7 -0.00062 0.00042 0.00021
Si8 0.00007 -0.00180 -0.00128
Fe1 -0.00011 -0.00040 -0.00016
Fe2 -0.00065 -0.00049 -0.00007
Fe3 0.00043 -0.00056 -0.00018
Fe4 0.00204 0.00020 0.00035
Fe5 0.00020 -0.00043 -0.00054
Fe6 -0.00014 -0.00030 -0.00023
Se1 -0.00009 0.00103 -0.00051
Se2 0.00023 0.00017 0.00017
Se3 -0.00015 0.00003 0.00048
Se4 0.00008 0.00095 0.00010
Se5 0.00005 0.00020 0.00053
Se6 0.00031 -0.00045 -0.00012
Se7 0.00062 -0.00032 -0.00014
Se8 0.00067 -0.00092 0.00032
Se9 -0.00024 -0.00028 -0.00016
Se10 -0.00004 0.00096 0.00006
Se11 0.00018 0.00026 0.00033
Se12 0.00016 0.00072 0.00030
Se13 -0.00112 0.00095 -0.00020
Se14 -0.00313 0.00016 0.00020
Se15 -0.10945 0.00158 0.00217
Se16 0.00008 0.00121 0.00059
Se17 0.00973 -0.00148 0.00010
Se18 0.00108 0.00005 0.00042
Se19 -0.00024 -0.00032 -0.00010
Se20 0.00092 -0.00026 0.00042
Se21 -0.00120 -0.00010 0.00011
Se22 0.00021 0.00057 0.00032
Se23 0.00016 0.00001 0.00111
Se24 0.00530 0.00019 0.00015

Se15 moved by -0.01500 0.00000 -0.00006; energy -165090.918524
F1 -0.00063 0.00026 0.00057
F2 -0.00123 0.00019 0.00103
Si1 -0.00010 -0.00028 -0.00102
Si2 0.00023 -0.00030 -0.00109
Si3 -0.00037 0.00063 0.00030
Si4 -0.00034 -0.00137 -0.00096
Si5 -0.09325 -0.00193 -0.00234
Si6 0.00007 0.00010 -0.00087
Si7 -0.00034 0.00069 -0.00022
Si8 -0.00002 -0.00180 -0.00134
Fe1 -0.00010 -0.00040 -0.00016
Fe2 -0.00064 -0.00045 -0.00008
Fe3 0.00043 -0.00056 -0.00018
Fe4 -0.00295 -0.00029 0.00003
Fe5 0.00077 0.00012 -0.00145
Fe6 -0.00009 -0.00034 -0.00023
Se1 -0.00013 0.00099 -0.00048
Se2 0.00023 0.00017 0.00017
Se3 -0.00014 0.00003 0.00048
Se4 0.00010 0.00095 0.00011
Se5 0.00005 0.00020 0.00054
Se6 0.00046 -0.00045 -0.00016
Se7 0.00062 -0.00034 -0.00014
Se8 0.00066 -0.00095 0.00030
Se9 -0.00018 -0.00028 -0.00016
Se10 -0.00013 0.00095 0.00008
Se11 -0.00023 0.00024 0.00039
Se12 0.00016 0.00073 0.00031
Se13 0.00079 0.00086 -0.00019
Se14 0.00128 -0.00066 0.00006
Se15 0.10993 0.00222 0.00360
Se16 -0.00003 0.00123 0.00061
Se17 -0.00772 0.00000 -0.00005
Se18 -0.00085 0.00003 0.00045
Se19 0.00051 -0.00038 0.00003
Se20 -0.00202 -0.00020 0.00029
Se21 0.00080 0.00010 -0.00005
Se22 0.00032 0.00055 0.00032
Se23 0.00018 -0.00003 0.00107
Se24 -0.00613 -0.00023 0.00043

Se15 moved by -0.00198 0.01487 0.00000; energy -165090.918789
F1 -0.00064 0.00041 0.00028
F2 0.00018 0.00053 0.00415
Si1 -0.00011 -0.00038 -0.00086
Si2 0.00000 -0.00168 0.00049
Si3 -0.00034 0.00072 0.00058
Si4 -0.00025 -0.00107 -0.00346
Si5 -0.01183 0.05247 0.05138
Si6 0.00008 -0.00117 -0.00329
Si7 -0.00048 -0.00316 0.00457
Si8 0.00002 -0.00186 -0.00083
Fe1 -0.00010 -0.00063 -0.00013
Fe2 -0.00064 -0.00123 0.00022
Fe3 0.00043 -0.00044 -0.00039
Fe4 -0.00069 0.00052 0.00072
Fe5 0.00065 -0.00073 -0.00054
Fe6 -0.00010 -0.00108 0.00021
Se1 -0.00012 0.00174 -0.00117
Se2 0.00023 0.00026 -0.00005
Se3 -0.00015 0.00005 0.00044
Se4 0.00010 0.00074 0.00054
Se5 0.00004 0.00038 0.00048
Se6 0.00039 -0.00013 0.00040
Se7 0.00060 -0.00039 -0.00030
Se8 0.00066 -0.00065 0.00089
Se9 -0.00021 -0.00041 -0.00034
Se10 -0.00009 0.00080 0.00046
Se11 -0.00005 0.00060 -0.00076
Se12 0.00017 0.00075 0.00015
Se13 -0.00002 0.00622 -0.00350
Se14 -0.00052 0.00536 -0.00564
Se15 0.01402 -0.07921 -0.04653
Se16 0.00002 0.00125 0.00048
Se17 -0.00006 -0.00417 -0.01116
Se18 -0.00001 0.00083 0.00016
Se19 0.00019 0.00222 -0.00144
Se20 -0.00080 0.00134 0.00061
Se21 -0.00004 0.00226 -0.00129
Se22 0.00028 0.00088 -0.00003
Se23 0.00008 0.00001 0.00166
Se24 -0.00089 0.01800 0.01282

Se15 moved by 0.00198 -0.01487 0.00000; energy -165090.918701
F1 -0.00065 0.00013 0.00084
F2 0.00063 -0.00018 -0.00228
Si1 -0.00009 -0.00017 -0.00116
Si2 -0.00005 0.00107 -0.00267
Si3 -0.00037 0.00052 0.00001
Si4 -0.00025 -0.00170 0.00167
Si5 0.01335 -0.05155 -0.05192
Si6 0.00009 0.00144 0.00123
Si7 -0.00028 0.00433 -0.00456
Si8 0.00004 -0.00180 -0.00180
Fe1 -0.00010 -0.00018 -0.00019
Fe2 -0.00065 0.00033 -0.00038
Fe3 0.00043 -0.00067 0.00005
Fe4 0.00003 0.00015 -0.00085
Fe5 0.00032 0.00027 -0.00137
Fe6 -0.00011 0.00045 -0.00069
Se1 -0.00011 0.00025 0.00021
Se2 0.00022 0.00007 0.00037
Se3 -0.00014 0.00000 0.00052
Se4 0.00009 0.00116 -0.00036
Se5 0.00005 0.00002 0.00059
Se6 0.00038 -0.00076 -0.00068
Se7 0.00064 -0.00028 0.00001
Se8 0.00067 -0.00124 -0.00029
Se9 -0.00021 -0.00016 0.00002
Se10 -0.00008 0.00112 -0.00032
Se11 -0.00001 -0.00011 0.00152
Se12 0.00015 0.00070 0.00045
Se13 -0.00034 -0.00444 0.00324
Se14 -0.00071 -0.00572 0.00587
Se15 -0.01475 0.07937 0.04833
Se16 0.00001 0.00122 0.00072
Se17 0.00138 0.00267 0.01136
Se18 0.00020 -0.00079 0.00072
Se19 0.00012 -0.00298 0.00138
Se20 -0.00026 -0.00200 0.00020
Se21 -0.00015 -0.00234 0.00138
Se22 0.00026 0.00025 0.00067
Se23 0.00026 0.00001 0.00054
Se24 -0.00001 -0.01846 -0.01240

Se15 moved by -0.00004 -0.00219 0.01484; energy -165090.918303
F1 -0.00065 0.00025 0.00080
F2 0.00040 0.00037 0.00184
Si1 -0.00009 -0.00017 -0.00114
Si2 0.00000 0.00155 -0.00309
Si3 -0.00037 0.00039 -0.00019
Si4 -0.00026 -0.00136 0.00143
Si5 -0.00016 0.04554 0.10476
Si6 0.00006 0.00041 0.00162
Si7 -0.00022 0.00265 -0.00044
Si8 0.00002 -0.00211 -0.00177
Fe1 -0.00010 -0.00021 -0.00025
Fe2 -0.00065 0.00046 -0.00043
Fe3 0.00043 -0.00060 -0.00016
Fe4 -0.00034 -0.00441 0.01290
Fe5 0.00061 -0.00031 -0.00172
Fe6 -0.00010 0.00020 -0.00044
Se1 -0.00012 0.00024 0.00024
Se2 0.00022 0.00005 0.00047
Se3 -0.00014 -0.00001 0.00054
Se4 0.00009 0.00102 -0.00013
Se5 0.00005 0.00008 0.00059
Se6 0.00035 -0.00091 -0.00093
Se7 0.00063 -0.00025 0.00016
Se8 0.00067 -0.00130 -0.00030
Se9 -0.00020 -0.00014 0.00016
Se10 -0.00008 0.00103 -0.00020
Se11 -0.00005 -0.00024 0.00184
Se12 0.00015 0.00071 0.00048
Se13 0.00000 -0.00606 0.00264
Se14 -0.00008 -0.00317 0.00129
Se15 0.00025 -0.03481 -0.14155
Se16 0.00000 0.00139 0.00067
Se17 0.00002 -0.00337 0.02182
Se18 0.00004 -0.00121 0.00089
Se19 0.00019 -0.00118 0.00004
Se20 -0.00056 0.00463 -0.00004
Se21 0.00004 -0.00141 0.00010
Se22 0.00027 0.00046 0.00044
Se23 0.00014 0.00006 0.00057
Se24 -0.00049 0.00171 -0.00351

Se15 moved by 0.00004 0.00219 -0.01484; energy -165090.918355
F1 -0.00065 0.00029 0.00032
F2 0.00041 0.00000 0.00006
Si1 -0.00010 -0.00038 -0.00088
Si2 -0.00005 -0.00218 0.00093
Si3 -0.00035 0.00084 0.00077
Si4 -0.00024 -0.00141 -0.00310
Si5 0.00086 -0.04731 -0.10530
Si6 0.00011 -0.00015 -0.00364
Si7 -0.00054 -0.00156 0.00045
Si8 0.00003 -0.00152 -0.00086
Fe1 -0.00011 -0.00059 -0.00007
Fe2 -0.00064 -0.00138 0.00028
Fe3 0.00042 -0.00051 -0.00018
Fe4 -0.00033 0.00536 -0.01336
Fe5 0.00036 -0.00013 -0.00026
Fe6 -0.00012 -0.00084 -0.00003
Se1 -0.00011 0.00176 -0.00121
Se2 0.00023 0.00028 -0.00013
Se3 -0.00015 0.00006 0.00042
Se4 0.00010 0.00089 0.00031
Se5 0.00004 0.00032 0.00048
Se6 0.00042 0.00001 0.00064
Se7 0.00061 -0.00041 -0.00044
Se8 0.00066 -0.00059 0.00091
Se9 -0.00022 -0.00042 -0.00048
Se10 -0.00008 0.00089 0.00033
Se11 -0.00002 0.00073 -0.00110
Se12 0.00017 0.00075 0.00012
Se13 -0.00035 0.00764 -0.00287
Se14 -0.00114 0.00269 -0.00097
Se15 -0.00016 0.03658 0.14383
Se16 0.00003 0.00108 0.00053
Se17 0.00130 0.00208 -0.02220
Se18 0.00015 0.00127 0.00000
Se19 0.00012 0.00044 -0.00010
Se20 -0.00051 -0.00487 0.00073
Se21 -0.00023 0.00136 -0.00002
Se22 0.00027 0.00067 0.00020
Se23 0.00020 -0.00004 0.00166
Se24 -0.00042 -0.00167 0.00426

Se16 moved by 0.01500 0.00000 0.00006; energy -165090.919058
F1 -0.00576 0.00008 0.00055
F2 0.00040 0.00019 0.00091
Si1 -0.00016 -0.00028 -0.00102
Si2 0.00000 -0.00032 -0.00107
Si3 -0.00037 0.00062 0.00029
Si4 -0.00025 -0.00139 -0.00087
Si5 0.00037 0.00023 0.00008
Si6 0.00012 0.00014 -0.00103
Si7 -0.00150 0.00050 0.00002
Si8 0.01468 -0.00214 -0.00113
Fe1 -0.00010 -0.00040 -0.00016
Fe2 -0.00061 -0.00048 -0.00007
Fe3 0.00043 -0.00056 -0.00017
Fe4 -0.00040 0.00014 0.00013
Fe5 0.00048 -0.00018 -0.00098
Fe6 0.02897 -0.00018 0.00145
Se1 -0.00058 0.00105 -0.00047
Se2 0.00023 0.00016 0.00016
Se3 0.00001 0.00003 0.00047
Se4 0.00009 0.00096 0.00010
Se5 0.00007 0.00020 0.00054
Se6 0.00040 -0.00045 -0.00014
Se7 0.00063 -0.00033 -0.00015
Se8 0.00066 -0.00094 0.00033
Se9 -0.00021 -0.00028 -0.00016
Se10 -0.00008 0.00096 0.00006
Se11 -0.00007 0.00025 0.00035
Se12 0.00018 0.00073 0.00030
Se13 -0.00018 0.00090 -0.00020
Se14 -0.00095 -0.00017 0.00013
Se15 0.00011 0.00030 0.00034
Se16 -0.03895 0.00148 -0.00110
Se17 0.00092 -0.00076 0.00005
Se18 0.00042 0.00002 0.00044
Se19 -0.00558 -0.00032 -0.00022
Se20 -0.00054 -0.00024 0.00038
Se21 -0.00055 -0.00009 0.00005
Se22 0.00795 0.00071 0.00035
Se23 0.00015 0.00001 0.00111
Se24 -0.00043 -0.00013 0.00031

Se16 moved by -0.01500 0.00000 -0.00006; energy -165090.919057
F1 0.00446 0.00017 0.00059
F2 0.00041 0.00018 0.00091
Si1 -0.00004 -0.00027 -0.00101
Si2 -0.00005 -0.00034 -0.00106
Si3 -0.00035 0.00061 0.00029
Si4 -0.00025 -0.00139 -0.00087
Si5 0.00035 0.00020 0.00010
Si6 0.00005 0.00014 -0.00103
Si7 0.00075 0.00056 0.00003
Si8 -0.01462 -0.00234 -0.00132
Fe1 -0.00011 -0.00040 -0.00016
Fe2 -0.00067 -0.00047 -0.00008
Fe3 0.00043 -0.00056 -0.00017
Fe4 -0.00027 0.00016 0.00010
Fe5 0.00048 -0.00019 -0.00098
Fe6 -0.02919 -0.00019 0.00040
Se1 0.00035 0.00097 -0.00051
Se2 0.00022 0.00017 0.00017
Se3 -0.00030 0.00003 0.00048
Se4 0.00010 0.00095 0.00009
Se5 0.00002 0.00020 0.00053
Se6 0.00037 -0.00045 -0.00013
Se7 0.00060 -0.00033 -0.00014
Se8 0.00067 -0.00094 0.00031
Se9 -0.00020 -0.00028 -0.00016
Se10 -0.00008 0.00096 0.00007
Se11 0.00001 0.00024 0.00036
Se12 0.00014 0.00073 0.00030
Se13 -0.00017 0.00091 -0.00018
Se14 -0.00030 -0.00022 0.00013
Se15 0.00000 0.00028 0.00037
Se16 0.03891 0.00171 -0.00010
Se17 0.00044 -0.00073 0.00006
Se18 -0.00022 0.00004 0.00043
Se19 0.00596 -0.00038 0.00000
Se20 -0.00053 -0.00024 0.00039
Se21 0.00037 -0.00002 0.00003
Se22 -0.00745 0.00061 0.00034
Se23 0.00018 -0.00001 0.00111
Se24 -0.00049 -0.00009 0.00030

Se16 moved by -0.00198 0.01487 0.00000; energy -165090.917578
F1 0.00007 0.01236 -0.00527
F2 0.00041 0.00019 0.00095
Si1 -0.00011 -0.00034 -0.00068
Si2 -0.00003 -0.00172 0.00173
Si3 -0.00034 -0.00010 0.00023
Si4 -0.00025 -0.00132 -0.00094
Si5 0.00039 0.00059 0.00000
Si6 0.00007 0.00018 -0.00047
Si7 -0.00024 0.00359 0.00266
Si8 -0.00181 0.18420 0.02072
Fe1 -0.00011 -0.00030 0.00000
Fe2 -0.00065 -0.00179 0.00047
Fe3 0.00039 -0.00050 -0.00008
Fe4 -0.00032 -0.00123 0.00107
Fe5 0.00048 0.00049 -0.00096
Fe6 -0.00397 0.01748 0.00874
Se1 0.00000 0.00507 -0.00142
Se2 0.00024 0.00032 0.00033
Se3 -0.00018 0.00028 0.00023
Se4 0.00013 0.00088 0.00008
Se5 0.00004 0.00031 0.00042
Se6 0.00038 -0.00049 -0.00026
Se7 0.00058 0.00001 -0.00036
Se8 0.00065 -0.00020 0.00124
Se9 -0.00020 -0.00012 -0.00034
Se10 -0.00007 0.00094 0.00006
Se11 -0.00002 0.00109 -0.00044
Se12 0.00018 0.00062 -0.00005
Se13 -0.00017 0.00067 -0.00019
Se14 -0.00054 -0.00064 -0.00071
Se15 0.00003 0.00026 0.00054
Se16 0.00508 -0.23506 -0.02920
Se17 0.00061 -0.00034 0.00010
Se18 0.00006 0.00074 -0.00139
Se19 0.00095 -0.00474 -0.00019
Se20 -0.00059 -0.00021 0.00031
Se21 -0.00001 0.00344 -0.00503
Se22 -0.00083 0.01614 0.00685
Se23 0.00021 -0.00030 0.00080
Se24 -0.00053 -0.00049 0.00044

Se16 moved by 0.00198 -0.01487 0.00000; energy -165090.917681
F1 -0.00133 -0.01121 0.00599
F2 0.00040 0.00017 0.00091
Si1 -0.00009 -0.00018 -0.00124
Si2 -0.00002 0.00088 -0.00366
Si3 -0.00037 0.00125 0.00032
Si4 -0.00025 -0.00141 -0.00086
Si5 0.00035 0.00011 0.00015
Si6 0.00010 0.00003 -0.00178
Si7 -0.00053 -0.00161 -0.00294
Si8 0.00208 -0.17597 -0.02217
Fe1 -0.00010 -0.00054 -0.00031
Fe2 -0.00064 0.00076 -0.00055
Fe3 0.00045 -0.00059 -0.00026
Fe4 -0.00036 0.00176 -0.00089
Fe5 0.00049 -0.00102 -0.00103
Fe6 0.00372 -0.01818 -0.00916
Se1 -0.00023 -0.00300 0.00028
Se2 0.00022 0.00003 0.00002
Se3 -0.00011 -0.00023 0.00070
Se4 0.00007 0.00100 0.00013
Se5 0.00005 0.00013 0.00059
Se6 0.00039 -0.00038 0.00004
Se7 0.00065 -0.00063 0.00007
Se8 0.00068 -0.00163 -0.00051
Se9 -0.00022 -0.00043 0.00001
Se10 -0.00009 0.00097 0.00007
Se11 -0.00004 -0.00058 0.00107
Se12 0.00014 0.00080 0.00060
Se13 -0.00018 0.00122 -0.00013
Se14 -0.00071 -0.00004 0.00116
Se15 0.00007 0.00023 0.00023
Se16 -0.00524 0.22478 0.02932
Se17 0.00075 -0.00126 0.00007
Se18 0.00014 -0.00065 0.00216
Se19 -0.00064 0.00347 0.00007
Se20 -0.00050 -0.00022 0.00056
Se21 -0.00019 -0.00381 0.00529
Se22 0.00134 -0.01446 -0.00593
Se23 0.00015 0.00034 0.00151
Se24 -0.00042 0.00012 0.00007

Se16 moved by -0.00004 -0.00219 0.01484; energy -165090.918760
F1 -0.00065 -0.01938 0.00136
F2 0.00040 0.00021 0.00098
Si1 -0.00008 -0.00082 -0.00218
Si2 -0.00003 0.00023 -0.00070
Si3 -0.00037 0.00135 0.00037
Si4 -0.00025 -0.00151 -0.00093
Si5 0.00037 0.00055 0.00004
Si6 0.00011 0.00024 -0.00115
Si7 -0.00041 0.00298 0.00104
Si8 -0.00001 0.00400 0.02201
Fe1 -0.00010 -0.00002 -0.00040
Fe2 -0.00064 -0.00014 -0.00037
Fe3 0.00047 -0.00068 -0.00039
Fe4 -0.00035 0.00056 -0.00007
Fe5 0.00048 -0.00049 -0.00099
Fe6 0.00015 0.00372 0.04857
Se1 -0.00012 0.00049 -0.00041
Se2 0.00023 -0.00001 0.00000
Se3 -0.00013 0.00017 0.00048
Se4 0.00006 0.00107 0.00012
Se5 0.00004 -0.00025 0.00121
Se6 0.00039 -0.00048 -0.00001
Se7 0.00065 -0.00058 -0.00008
Se8 0.00068 -0.00108 0.00027
Se9 -0.00021 -0.00048 0.00000
Se10 -0.00009 0.00098 0.00006
Se11 -0.00003 0.00009 0.00033
Se12 0.00013 0.00125 0.00064
Se13 -0.00018 0.00107 0.00004
Se14 -0.00062 -0.00077 0.00014
Se15 0.00004 0.00017 0.00039
Se16 -0.00005 0.00610 -0.08094
Se17 0.00067 -0.00096 0.00012
Se18 0.00008 -0.00001 0.00032
Se19 0.00000 -0.00024 0.01291
Se20 -0.00055 -0.00019 0.00047
Se21 -0.00015 -0.00330 0.00172
Se22 0.00036 0.00667 -0.00592
Se23 0.00016 -0.00014 0.00094
Se24 -0.00048 -0.00033 0.00002

Se16 moved by 0.00004 0.00219 -0.01484; energy -165090.918733
F1 -0.00064 0.02021 -0.00027
F2 0.00041 0.00016 0.00083
Si1 -0.00011 0.00027 0.00016
Si2 -0.00002 -0.00088 -0.00147
Si3 -0.00034 -0.00012 0.00021
Si4 -0.00025 -0.00126 -0.00081
Si5 0.00035 -0.00013 0.00015
Si6 0.00007 0.00003 -0.00097
Si7 -0.00036 -0.00184 -0.00090
Si8 0.00007 -0.00865 -0.02489
Fe1 -0.00011 -0.00079 0.00008
Fe2 -0.00065 -0.00080 0.00022
Fe3 0.00039 -0.00043 0.00004
Fe4 -0.00033 -0.00028 0.00032
Fe5 0.00049 0.00007 -0.00097
Fe6 -0.00035 -0.00413 -0.04701
Se1 -0.00011 0.00152 -0.00055
Se2 0.00023 0.00034 0.00034
Se3 -0.00016 -0.00012 0.00048
Se4 0.00013 0.00084 0.00007
Se5 0.00005 0.00065 -0.00015
Se6 0.00038 -0.00041 -0.00025
Se7 0.00059 -0.00007 -0.00021
Se8 0.00065 -0.00080 0.00035
Se9 -0.00020 -0.00008 -0.00031
Se10 -0.00007 0.00094 0.00007
Se11 -0.00003 0.00040 0.00039
Se12 0.00019 0.00021 -0.00004
Se13 -0.00018 0.00077 -0.00040
Se14 -0.00064 0.00038 0.00009
Se15 0.00006 0.00042 0.00032
Se16 0.00005 -0.00302 0.08019
Se17 0.00068 -0.00052 -0.00001
Se18 0.00011 0.00008 0.00056
Se19 0.00030 -0.00052 -0.01280
Se20 -0.00052 -0.00029 0.00032
Se21 -0.00005 0.00322 -0.00167
Se22 0.00018 -0.00565 0.00653
Se23 0.00017 0.00016 0.00132
Se24 -0.00044 0.00013 0.00060

Se17 moved by 0.01500 0.00000 0.00006; energy -165090.919029
F1 -0.00066 0.00026 0.00054
F2 0.00049 0.00019 0.00087
Si1 -0.00010 -0.00027 -0.00100
Si2 -0.00037 -0.00034 -0.00106
Si3 -0.00035 0.00060 0.00028
Si4 -0.00024 -0.00139 -0.00083
Si5 0.01259 0.00069 -0.00054
Si6 0.00005 0.00012 -0.00114
Si7 -0.00289 0.00052 0.00019
Si8 0.00010 -0.00178 -0.00127
Fe1 -0.00011 -0.00040 -0.00016
Fe2 -0.00064 -0.00049 -0.00008
Fe3 0.00043 -0.00056 -0.00018
Fe4 0.03476 0.00000 0.00075
Fe5 0.00003 -0.00009 -0.00143
Fe6 -0.00020 -0.00028 -0.00020
Se1 0.00000 0.00103 -0.00050
Se2 0.00025 0.00016 0.00017
Se3 -0.00015 0.00002 0.00048
Se4 0.00009 0.00096 0.00010
Se5 0.00004 0.00020 0.00053
Se6 0.00034 -0.00045 -0.00010
Se7 0.00062 -0.00032 -0.00014
Se8 0.00070 -0.00092 0.00032
Se9 -0.00020 -0.00028 -0.00015
Se10 -0.00008 0.00096 0.00006
Se11 0.00035 0.00026 0.00033
Se12 0.00016 0.00072 0.00030
Se13 -0.00015 0.00098 -0.00018
Se14 -0.01059 0.00029 0.00024
Se15 0.00945 0.00060 0.00009
Se16 0.00029 0.00120 0.00059
Se17 -0.04315 -0.00154 0.00005
Se18 0.00363 0.00004 0.00024
Se19 -0.00032 -0.00031 -0.00014
Se20 -0.00051 -0.00033 0.00044
Se21 -0.00177 -0.00014 0.00020
Se22 0.00024 0.00057 0.00032
Se23 0.00024 0.00004 0.00120
Se24 -0.00239 -0.00054 0.00083

Se17 moved by -0.01500 0.00000 -0.00006; energy -165090.918995
F1 -0.00064 0.00028 0.00056
F2 0.00031 0.00018 0.00098
Si1 -0.00010 -0.00028 -0.00101
Si2 0.00027 -0.00033 -0.00107
Si3 -0.00036 0.00063 0.00030
Si4 -0.00026 -0.00137 -0.00095
Si5 -0.01158 0.00043 0.00032
Si6 0.00012 0.00013 -0.00093
Si7 0.00145 0.00030 0.00002
Si8 -0.00003 -0.00184 -0.00135
Fe1 -0.00010 -0.00041 -0.00016
Fe2 -0.00064 -0.00046 -0.00007
Fe3 0.00043 -0.00055 -0.00018
Fe4 -0.03633 0.00234 0.00139
Fe5 0.00093 -0.00030 -0.00050
Fe6 -0.00006 -0.00043 -0.00021
Se1 -0.00022 0.00100 -0.00049
Se2 0.00021 0.00017 0.00016
Se3 -0.00014 0.00003 0.00048
Se4 0.00010 0.00095 0.00010
Se5 0.00005 0.00020 0.00054
Se6 0.00043 -0.00044 -0.00017
Se7 0.00062 -0.00034 -0.00015
Se8 0.00064 -0.00095 0.00032
Se9 -0.00022 -0.00028 -0.00016
Se10 -0.00009 0.00095 0.00008
Se11 -0.00038 0.00024 0.00039
Se12 0.00016 0.00073 0.00030
Se13 -0.00015 0.00084 -0.00018
Se14 0.00728 -0.00077 -0.00016
Se15 -0.00813 -0.00012 0.00095
Se16 -0.00021 0.00127 0.00061
Se17 0.04688 -0.00278 -0.00117
Se18 -0.00328 0.00005 0.00049
Se19 0.00049 -0.00031 0.00004
Se20 -0.00062 -0.00011 0.00030
Se21 0.00094 0.00024 -0.00027
Se22 0.00029 0.00056 0.00032
Se23 0.00012 -0.00003 0.00099
Se24 0.00181 0.00058 -0.00044

Se17 moved by -0.00198 0.01487 0.00000; energy -165090.918612
F1 -0.00064 0.00048 0.00025
F2 0.00040 0.00007 0.00057
Si1 -0.00010 -0.00027 -0.00086
Si2 0.00002 -0.00212 0.00061
Si3 -0.00035 0.00049 0.00037
Si4 -0.00025 -0.00121 -0.00061
Si5 -0.00159 0.03692 -0.05240
Si6 0.00006 -0.00049 -0.00238
Si7 0.00011 -0.00279 0.00329
Si8 0.00001 -0.00196 -0.00108
Fe1 -0.00011 -0.00046 -0.00010
Fe2 -0.00064 -0.00121 0.00022
Fe3 0.00040 -0.00049 -0.00004
Fe4 -0.00619 0.03666 0.02017
Fe5 0.00058 -0.00087 0.00021
Fe6 -0.00009 -0.00197 0.00064
Se1 -0.00013 0.00165 -0.00104
Se2 0.00023 0.00019 0.00009
Se3 -0.00015 0.00001 0.00042
Se4 0.00010 0.00092 0.00000
Se5 0.00005 0.00027 0.00043
Se6 0.00034 -0.00009 -0.00006
Se7 0.00061 -0.00021 -0.00034
Se8 0.00065 -0.00075 0.00093
Se9 -0.00022 -0.00027 -0.00015
Se10 -0.00008 0.00090 0.00003
Se11 -0.00009 0.00064 -0.00082
Se12 0.00018 0.00070 0.00007
Se13 -0.00031 0.00193 0.00041
Se14 0.00127 0.01140 0.00635
Se15 -0.00187 -0.00314 -0.00289
Se16 -0.00004 0.00170 0.00045
Se17 0.00750 -0.10256 0.04043
Se18 -0.00042 0.00078 0.00041
Se19 0.00026 0.00136 -0.00054
Se20 -0.00033 0.00080 0.00034
Se21 0.00033 0.00640 -0.00313
Se22 0.00028 0.00064 0.00005
Se23 -0.00001 0.00107 0.00034
Se24 0.00021 0.01488 -0.01065

Se17 moved by 0.00198 -0.01487 0.00000; energy -165090.918559
F1 -0.00065 0.00006 0.00087
F2 0.00042 0.00030 0.00119
Si1 -0.00009 -0.00027 -0.00116
Si2 -0.00007 0.00148 -0.00276
Si3 -0.00037 0.00077 0.00024
Si4 -0.00025 -0.00158 -0.00106
Si5 0.00214 -0.03759 0.05489
Si6 0.00010 0.00070 0.00016
Si7 -0.00086 0.00418 -0.00345
Si8 0.00004 -0.00171 -0.00156
Fe1 -0.00010 -0.00035 -0.00021
Fe2 -0.00065 0.00030 -0.00038
Fe3 0.00045 -0.00063 -0.00028
Fe4 0.00491 -0.03533 -0.01887
Fe5 0.00041 0.00045 -0.00230
Fe6 -0.00013 0.00136 -0.00114
Se1 -0.00010 0.00033 0.00008
Se2 0.00023 0.00015 0.00023
Se3 -0.00014 0.00004 0.00053
Se4 0.00009 0.00100 0.00017
Se5 0.00004 0.00012 0.00064
Se6 0.00042 -0.00080 -0.00018
Se7 0.00063 -0.00046 0.00005
Se8 0.00068 -0.00113 -0.00033
Se9 -0.00019 -0.00029 -0.00017
Se10 -0.00009 0.00103 0.00009
Se11 0.00002 -0.00015 0.00159
Se12 0.00014 0.00076 0.00053
Se13 -0.00003 -0.00001 -0.00076
Se14 -0.00246 -0.01184 -0.00583
Se15 0.00189 0.00401 0.00346
Se16 0.00006 0.00078 0.00075
Se17 -0.00534 0.10077 -0.04382
Se18 0.00060 -0.00071 0.00045
Se19 0.00006 -0.00221 0.00054
Se20 -0.00075 -0.00129 0.00050
Se21 -0.00051 -0.00643 0.00320
Se22 0.00026 0.00048 0.00059
Se23 0.00033 -0.00106 0.00194
Se24 -0.00117 -0.01524 0.01156

Se17 moved by -0.00004 -0.00219 0.01484; energy -165090.917744
F1 -0.00065 0.00006 0.00091
F2 0.00040 0.00034 0.00366
Si1 -0.00010 -0.00031 -0.00116
Si2 -0.00003 0.00075 -0.00007
Si3 -0.00036 0.00059 -0.00005
Si4 -0.00024 -0.00103 -0.00391
Si5 -0.00038 -0.06278 0.14303
Si6 0.00009 0.00027 0.00053
Si7 -0.00030 0.00356 0.00289
Si8 0.00003 -0.00172 -0.00174
Fe1 -0.00010 -0.00038 -0.00031
Fe2 -0.00065 0.00039 -0.00045
Fe3 0.00046 -0.00051 -0.00068
Fe4 -0.00111 0.01756 0.02919
Fe5 0.00053 0.00028 -0.00127
Fe6 -0.00010 0.00134 -0.00061
Se1 -0.00012 0.00016 -0.00001
Se2 0.00023 0.00012 0.00037
Se3 -0.00014 0.00005 0.00056
Se4 0.00008 0.00068 0.00070
Se5 0.00004 0.00024 0.00070
Se6 0.00039 -0.00072 -0.00051
Se7 0.00061 -0.00042 0.00026
Se8 0.00068 -0.00109 -0.00038
Se9 -0.00020 -0.00026 0.00002
Se10 -0.00009 0.00074 0.00054
Se11 -0.00004 -0.00003 0.00217
Se12 0.00014 0.00078 0.00061
Se13 -0.00002 -0.00101 -0.00040
Se14 -0.00046 0.00506 -0.00085
Se15 0.00012 -0.01048 0.02145
Se16 0.00001 0.00118 0.00069
Se17 0.00217 0.05918 -0.20477
Se18 -0.00009 -0.00038 0.00681
Se19 0.00019 -0.00164 -0.00084
Se20 -0.00071 0.00278 -0.00039
Se21 0.00002 -0.00589 0.00092
Se22 0.00027 0.00030 0.00045
Se23 0.00020 -0.00045 0.00121
Se24 -0.00079 -0.00728 0.00072

Se17 moved by 0.00004 0.00219 -0.01484; energy -165090.917851
F1 -0.00065 0.00047 0.00021
F2 0.00041 0.00003 -0.00186
Si1 -0.00010 -0.00024 -0.00087
Si2 -0.00002 -0.00133 -0.00222
Si3 -0.00036 0.00066 0.00065
Si4 -0.00026 -0.00176 0.00220
Si5 0.00105 0.05744 -0.13455
Si6 0.00008 0.00000 -0.00261
Si7 -0.00046 -0.00231 -0.00306
Si8 0.00003 -0.00192 -0.00089
Fe1 -0.00011 -0.00042 -0.00001
Fe2 -0.00063 -0.00130 0.00030
Fe3 0.00039 -0.00061 0.00035
Fe4 0.00043 -0.01680 -0.02892
Fe5 0.00046 -0.00065 -0.00072
Fe6 -0.00012 -0.00196 0.00013
Se1 -0.00010 0.00182 -0.00094
Se2 0.00023 0.00021 -0.00005
Se3 -0.00015 0.00001 0.00039
Se4 0.00011 0.00124 -0.00052
Se5 0.00005 0.00016 0.00037
Se6 0.00038 -0.00018 0.00025
Se7 0.00063 -0.00024 -0.00055
Se8 0.00066 -0.00080 0.00097
Se9 -0.00022 -0.00031 -0.00035
Se10 -0.00008 0.00118 -0.00041
Se11 -0.00002 0.00051 -0.00143
Se12 0.00018 0.00068 -0.00001
Se13 -0.00032 0.00283 0.00004
Se14 -0.00078 -0.00567 0.00109
Se15 -0.00002 0.01097 -0.02022
Se16 0.00002 0.00128 0.00051
Se17 -0.00077 -0.05529 0.19650
Se18 0.00028 0.00038 -0.00608
Se19 0.00013 0.00085 0.00082
Se20 -0.00037 -0.00321 0.00115
Se21 -0.00022 0.00583 -0.00077
Se22 0.00026 0.00083 0.00019
Se23 0.00012 0.00045 0.00101
Se24 -0.00013 0.00715 -0.00011

Se18 moved by 0.01500 0.00000 0.00006; energy -165090.918261
F1 -0.00068 0.00029 0.00055
F2 0.00042 0.00018 0.00090
Si1 -0.00009 -0.00027 -0.00101
Si2 0.12594 0.00099 -0.00391
Si3 -0.00008 0.00060 0.00031
Si4 -0.00026 -0.00138 -0.00087
Si5 0.00107 0.00024 0.00004
Si6 0.00009 0.00013 -0.00104
Si7 -0.00032 0.00050 0.00007
Si8 -0.00038 -0.00185 -0.00129
Fe1 -0.00016 -0.00040 -0.00015
Fe2 -0.00166 -0.00050 -0.00025
Fe3 0.00041 -0.00058 -0.00015
Fe4 -0.00049 0.00013 0.00016
Fe5 0.00048 -0.00020 -0.00099
Fe6 0.00006 -0.00030 -0.00022
Se1 0.00416 0.00101 -0.00046
Se2 0.00056 0.00015 0.00016
Se3 -0.00017 0.00002 0.00048
Se4 0.00007 0.00095 0.00010
Se5 -0.00001 0.00020 0.00053
Se6 0.00038 -0.00045 -0.00013
Se7 0.00059 -0.00025 -0.00002
Se8 0.00215 -0.00091 0.00029
Se9 -0.00005 -0.00027 -0.00016
Se10 -0.00009 0.00096 0.00006
Se11 0.00759 0.00028 0.00042
Se12 0.00001 0.00072 0.00030
Se13 -0.00018 0.00091 -0.00019
Se14 -0.00104 -0.00015 0.00013
Se15 0.00102 0.00031 0.00032
Se16 0.00033 0.00122 0.00058
Se17 0.00412 -0.00081 -0.00003
Se18 -0.14540 -0.00120 0.00324
Se19 0.00011 -0.00034 -0.00005
Se20 -0.00052 -0.00024 0.00039
Se21 -0.00062 -0.00001 0.00006
Se22 0.00289 0.00039 0.00037
Se23 0.00017 0.00000 0.00112
Se24 -0.00044 -0.00012 0.00033

Se18 moved by -0.01500 0.00000 -0.00006; energy -165090.918256
F1 -0.00061 0.00026 0.00056
F2 0.00040 0.00019 0.00091
Si1 -0.00010 -0.00029 -0.00100
Si2 -0.12596 0.00127 -0.00499
Si3 -0.00063 0.00062 0.00027
Si4 -0.00024 -0.00139 -0.00087
Si5 -0.00035 0.00022 0.00018
Si6 0.00009 0.00014 -0.00102
Si7 -0.00045 0.00049 0.00003
Si8 0.00043 -0.00179 -0.00132
Fe1 -0.00004 -0.00041 -0.00016
Fe2 0.00037 -0.00037 0.00010
Fe3 0.00044 -0.00053 -0.00020
Fe4 -0.00019 0.00014 0.00009
Fe5 0.00049 -0.00019 -0.00097
Fe6 -0.00027 -0.00033 -0.00024
Se1 -0.00439 0.00092 -0.00062
Se2 -0.00011 0.00018 0.00017
Se3 -0.00012 0.00003 0.00047
Se4 0.00012 0.00095 0.00009
Se5 0.00011 0.00021 0.00053
Se6 0.00039 -0.00045 -0.00014
Se7 0.00065 -0.00040 -0.00028
Se8 -0.00082 -0.00087 0.00033
Se9 -0.00037 -0.00028 -0.00016
Se10 -0.00008 0.00096 0.00007
Se11 -0.00765 0.00018 0.00037
Se12 0.00031 0.00073 0.00028
Se13 -0.00017 0.00090 -0.00018
Se14 -0.00022 -0.00024 0.00012
Se15 -0.00091 0.00026 0.00041
Se16 -0.00030 0.00123 0.00061
Se17 -0.00276 -0.00070 0.00028
Se18 0.14557 -0.00157 0.00424
Se19 0.00020 -0.00036 -0.00003
Se20 -0.00055 -0.00023 0.00038
Se21 0.00041 -0.00002 -0.00002
Se22 -0.00236 0.00064 0.00029
Se23 0.00016 0.00000 0.00111
Se24 -0.00048 -0.00011 0.00028

Se18 moved by -0.00198 0.01487 0.00000; energy -165090.918936
F1 -0.00064 0.00161 0.00020
F2 0.00040 0.00014 0.00058
Si1 -0.00008 -0.00099 -0.00102
Si2 -0.01683 0.04241 -0.05821
Si3 -0.00039 0.00097 0.00014
Si4 -0.00025 -0.00137 -0.00043
Si5 0.00025 -0.00252 0.00036
Si6 0.00009 0.00021 -0.00105
Si7 -0.00040 0.00089 -0.00014
Si8 0.00009 -0.00427 -0.00083
Fe1 -0.00009 -0.00061 -0.00023
Fe2 -0.00060 0.00283 -0.00039
Fe3 0.00040 -0.00003 -0.00008
Fe4 -0.00034 0.00101 0.00033
Fe5 0.00048 -0.00014 -0.00101
Fe6 -0.00014 -0.00101 -0.00003
Se1 -0.00072 0.01146 -0.01553
Se2 0.00017 0.00012 0.00014
Se3 -0.00013 0.00017 0.00042
Se4 0.00008 0.00087 -0.00005
Se5 0.00005 0.00044 0.00049
Se6 0.00038 -0.00047 -0.00013
Se7 0.00062 -0.00128 0.00088
Se8 0.00051 0.00234 0.00242
Se9 -0.00023 -0.00035 -0.00008
Se10 -0.00009 0.00095 -0.00009
Se11 -0.00100 -0.00560 0.00990
Se12 0.00021 0.00087 -0.00082
Se13 -0.00021 0.00103 -0.00030
Se14 -0.00058 -0.00020 0.00033
Se15 -0.00006 0.00109 -0.00074
Se16 -0.00004 0.00191 0.00066
Se17 0.00022 0.00001 -0.00019
Se18 0.01963 -0.05966 0.06185
Se19 0.00017 0.00005 -0.00003
Se20 -0.00046 -0.00063 0.00045
Se21 0.00000 0.00116 0.00107
Se22 -0.00017 0.00586 -0.00052
Se23 0.00011 0.00004 0.00110
Se24 -0.00041 0.00070 0.00058

Se18 moved by 0.00198 -0.01487 0.00000; energy -165090.918830
F1 -0.00066 -0.00111 0.00091
F2 0.00041 0.00022 0.00123
Si1 -0.00012 0.00041 -0.00099
Si2 0.01605 -0.04416 0.05619
Si3 -0.00032 0.00023 0.00042
Si4 -0.00025 -0.00139 -0.00131
Si5 0.00047 0.00300 -0.00018
Si6 0.00009 0.00006 -0.00103
Si7 -0.00037 0.00012 0.00025
Si8 -0.00004 0.00067 -0.00182
Fe1 -0.00012 -0.00020 -0.00009
Fe2 -0.00068 -0.00360 0.00025
Fe3 0.00045 -0.00106 -0.00026
Fe4 -0.00033 -0.00075 -0.00007
Fe5 0.00049 -0.00024 -0.00095
Fe6 -0.00008 0.00036 -0.00042
Se1 0.00045 -0.00927 0.01434
Se2 0.00028 0.00022 0.00019
Se3 -0.00016 -0.00011 0.00053
Se4 0.00011 0.00103 0.00023
Se5 0.00004 -0.00003 0.00058
Se6 0.00039 -0.00043 -0.00014
Se7 0.00061 0.00061 -0.00115
Se8 0.00081 -0.00427 -0.00183
Se9 -0.00019 -0.00021 -0.00024
Se10 -0.00007 0.00097 0.00022
Se11 0.00095 0.00603 -0.00907
Se12 0.00012 0.00060 0.00139
Se13 -0.00015 0.00078 -0.00007
Se14 -0.00068 -0.00018 -0.00009
Se15 0.00017 -0.00053 0.00148
Se16 0.00007 0.00053 0.00054
Se17 0.00114 -0.00150 0.00030
Se18 -0.01870 0.06068 -0.06103
Se19 0.00015 -0.00074 -0.00006
Se20 -0.00060 0.00017 0.00033
Se21 -0.00019 -0.00112 -0.00099
Se22 0.00073 -0.00486 0.00121
Se23 0.00022 -0.00003 0.00113
Se24 -0.00051 -0.00092 0.00003

Se18 moved by -0.00004 -0.00219 0.01484; energy -165090.917981
F1 -0.00064 -0.00014 -0.00016
F2 0.00040 0.00016 0.00111
Si1 -0.00008 -0.00045 -0.00103
Si2 -0.00044 -0.05828 0.14953
Si3 -0.00036 0.00086 0.00016
Si4 -0.00025 -0.00129 -0.00108
Si5 0.00036 0.00113 0.00115
Si6 0.00009 0.00003 -0.00115
Si7 -0.00038 0.00100 -0.00156
Si8 0.00001 0.00118 0.00133
Fe1 -0.00009 -0.00064 -0.00028
Fe2 -0.00072 0.00294 -0.00042
Fe3 0.00044 -0.00028 -0.00023
Fe4 -0.00035 0.00095 0.00009
Fe5 0.00049 -0.00030 -0.00108
Fe6 -0.00010 0.00084 -0.00062
Se1 -0.00006 -0.00784 0.00248
Se2 0.00021 0.00053 0.00063
Se3 -0.00013 0.00006 0.00053
Se4 0.00006 0.00087 0.00018
Se5 0.00004 0.00037 0.00055
Se6 0.00039 -0.00041 -0.00009
Se7 0.00062 -0.00075 0.00087
Se8 0.00071 -0.00116 0.00058
Se9 -0.00020 -0.00029 -0.00008
Se10 -0.00010 0.00093 0.00007
Se11 -0.00006 -0.00494 0.01261
Se12 0.00015 0.00089 -0.00005
Se13 -0.00016 0.00093 -0.00008
Se14 -0.00061 -0.00099 0.00062
Se15 0.00003 -0.00010 0.00093
Se16 0.00002 -0.00066 0.00020
Se17 0.00052 -0.00088 0.00659
Se18 0.00067 0.06923 -0.17491
Se19 0.00016 0.00007 0.00021
Se20 -0.00058 0.00000 0.00046
Se21 -0.00009 -0.00040 0.00146
Se22 0.00031 -0.00254 -0.00076
Se23 0.00019 0.00000 0.00113
Se24 -0.00050 -0.00064 0.00009

Se18 moved by 0.00004 0.00219 -0.01484; energy -165090.917941
F1 -0.00065 0.00071 0.00123
F2 0.00041 0.00021 0.00071
Si1 -0.00012 -0.00008 -0.00098
Si2 0.00038 0.05966 -0.15444
Si3 -0.00036 0.00035 0.00042
Si4 -0.00025 -0.00149 -0.00067
Si5 0.00036 -0.00074 -0.00091
Si6 0.00008 0.00024 -0.00093
Si7 -0.00039 0.00007 0.00162
Si8 0.00005 -0.00485 -0.00387
Fe1 -0.00011 -0.00017 -0.00004
Fe2 -0.00057 -0.00389 0.00025
Fe3 0.00041 -0.00083 -0.00012
Fe4 -0.00033 -0.00062 0.00017
Fe5 0.00048 -0.00009 -0.00089
Fe6 -0.00011 -0.00148 0.00016
Se1 -0.00017 0.00993 -0.00335
Se2 0.00025 -0.00019 -0.00030
Se3 -0.00016 -0.00002 0.00042
Se4 0.00013 0.00104 0.00001
Se5 0.00005 0.00002 0.00051
Se6 0.00038 -0.00049 -0.00018
Se7 0.00061 0.00009 -0.00114
Se8 0.00062 -0.00076 0.00002
Se9 -0.00022 -0.00026 -0.00025
Se10 -0.00007 0.00099 0.00006
Se11 0.00000 0.00540 -0.01224
Se12 0.00017 0.00056 0.00066
Se13 -0.00020 0.00089 -0.00028
Se14 -0.00064 0.00058 -0.00037
Se15 0.00007 0.00069 -0.00021
Se16 0.00001 0.00309 0.00098
Se17 0.00083 -0.00058 -0.00637
Se18 -0.00046 -0.07118 0.17865
Se19 0.00015 -0.00080 -0.00028
Se20 -0.00049 -0.00047 0.00031
Se21 -0.00011 0.00035 -0.00138
Se22 0.00022 0.00368 0.00136
Se23 0.00014 0.00000 0.00111
Se24 -0.00042 0.00042 0.00053

Se19 moved by 0.01500 0.00000 0.00006; energy -165090.919023
F1 -0.00090 0.00030 0.00054
F2 0.00041 0.00019 0.00090
Si1 -0.00009 -0.00027 -0.00100
Si2 0.00000 -0.00033 -0.00106
Si3 -0.00036 0.00061 0.00029
Si4 -0.00025 -0.00139 -0.00086
Si5 0.00042 0.00011 0.00011
Si6 -0.00030 0.00017 -0.00089
Si7 0.01374 0.00127 0.00000
Si8 0.00007 -0.00192 -0.00128
Fe1 -0.00010 -0.00040 -0.00016
Fe2 -0.00065 -0.00047 -0.00007
Fe3 0.00043 -0.00055 -0.00017
Fe4 0.00068 0.00019 0.00002
Fe5 0.00043 -0.00012 -0.00094
Fe6 0.03292 -0.00041 -0.00105
Se1 -0.00016 0.00101 -0.00050
Se2 0.00023 0.00017 0.00017
Se3 -0.00016 0.00003 0.00047
Se4 0.00010 0.00096 0.00009
Se5 0.00004 0.00020 0.00053
Se6 0.00027 -0.00046 -0.00015
Se7 0.00062 -0.00033 -0.00014
Se8 0.00073 -0.00094 0.00032
Se9 -0.00021 -0.00028 -0.00016
Se10 -0.00008 0.00096 0.00006
Se11 -0.00005 0.00025 0.00036
Se12 0.00015 0.00072 0.00030
Se13 -0.00011 0.00090 -0.00014
Se14 -0.00439 -0.00013 0.00012
Se15 -0.00032 0.00029 0.00039
Se16 -0.00579 0.00127 0.00057
Se17 0.00030 -0.00068 0.00009
Se18 0.00005 0.00004 0.00043
Se19 -0.04372 -0.00087 0.00079
Se20 -0.00054 -0.00025 0.00036
Se21 0.00645 -0.00012 0.00003
Se22 -0.00024 0.00057 0.00033
Se23 0.00016 -0.00012 0.00114
Se24 0.00020 -0.00015 0.00017

Se19 moved by -0.01500 0.00000 -0.00006; energy -165090.919017
F1 -0.00041 0.00025 0.00054
F2 0.00040 0.00019 0.00091
Si1 -0.00011 -0.00027 -0.00101
Si2 -0.00005 -0.00035 -0.00104
Si3 -0.00035 0.00061 0.00029
Si4 -0.00025 -0.00139 -0.00087
Si5 0.00030 0.00029 0.00006
Si6 0.00047 0.00010 -0.00120
Si7 -0.01449 0.00059 -0.00014
Si8 -0.00001 -0.00174 -0.00134
Fe1 -0.00010 -0.00040 -0.00016
Fe2 -0.00064 -0.00048 -0.00008
Fe3 0.00043 -0.00056 -0.00017
Fe4 -0.00135 0.00009 0.00017
Fe5 0.00053 -0.00027 -0.00102
Fe6 -0.03315 -0.00064 -0.00196
Se1 -0.00007 0.00102 -0.00049
Se2 0.00023 0.00017 0.00017
Se3 -0.00012 0.00003 0.00048
Se4 0.00009 0.00095 0.00010
Se5 0.00005 0.00020 0.00053
Se6 0.00050 -0.00044 -0.00012
Se7 0.00062 -0.00033 -0.00014
Se8 0.00060 -0.00093 0.00031
Se9 -0.00021 -0.00028 -0.00016
Se10 -0.00009 0.00096 0.00006
Se11 -0.00001 0.00026 0.00035
Se12 0.00017 0.00073 0.00030
Se13 -0.00024 0.00091 -0.00024
Se14 0.00313 -0.00009 0.00012
Se15 0.00043 0.00033 0.00032
Se16 0.00576 0.00121 0.00078
Se17 0.00107 -0.00079 0.00003
Se18 0.00015 0.00003 0.00042
Se19 0.04408 -0.00044 0.00187
Se20 -0.00053 -0.00024 0.00042
Se21 -0.00664 -0.00007 0.00002
Se22 0.00076 0.00064 0.00034
Se23 0.00017 0.00014 0.00109
Se24 -0.00111 -0.00002 0.00048

Se19 moved by -0.00198 0.01487 0.00000; energy -165090.917878
F1 -0.00060 -0.00024 -0.00105
F2 0.00041 0.00025 0.00039
Si1 -0.00010 0.00004 -0.00067
Si2 -0.00003 -0.00001 -0.00195
Si3 -0.00035 0.00049 0.00033
Si4 -0.00025 -0.00161 -0.00021
Si5 0.00034 -0.00282 0.00107
Si6 0.00017 0.00051 -0.00085
Si7 -0.00213 0.15956 0.01029
Si8 0.00000 0.00095 0.00219
Fe1 -0.00011 -0.00048 -0.00008
Fe2 -0.00064 -0.00039 -0.00001
Fe3 0.00043 -0.00064 -0.00007
Fe4 -0.00035 -0.00347 0.00033
Fe5 0.00050 -0.00028 -0.00137
Fe6 -0.00442 0.01507 0.00916
Se1 -0.00010 0.00043 -0.00030
Se2 0.00023 0.00023 0.00020
Se3 -0.00014 -0.00005 0.00041
Se4 0.00009 0.00106 -0.00001
Se5 0.00005 0.00020 0.00038
Se6 0.00041 -0.00069 0.00011
Se7 0.00062 -0.00026 -0.00015
Se8 0.00065 -0.00053 -0.00021
Se9 -0.00021 -0.00023 -0.00023
Se10 -0.00008 0.00107 -0.00003
Se11 -0.00003 0.00017 0.00080
Se12 0.00016 0.00048 0.00044
Se13 -0.00025 0.00111 -0.00018
Se14 -0.00027 0.00768 -0.00258
Se15 0.00013 0.00281 -0.00002
Se16 0.00082 -0.00248 0.00014
Se17 0.00073 0.00094 -0.00088
Se18 0.00011 0.00046 0.00083
Se19 0.00590 -0.20455 -0.01565
Se20 -0.00039 -0.00103 0.00045
Se21 -0.00105 0.01868 0.00283
Se22 0.00037 0.00412 -0.00570
Se23 0.00001 -0.00009 0.00050
Se24 -0.00063 0.00354 0.00135

Se19 moved by 0.00198 -0.01487 0.00000; energy -165090.917671
F1 -0.00069 0.00114 0.00178
F2 0.00040 0.00010 0.00150
Si1 -0.00010 -0.00053 -0.00117
Si2 -0.00002 -0.00089 0.00015
Si3 -0.00036 0.00061 0.00021
Si4 -0.00024 -0.00108 -0.00164
Si5 0.00040 0.00374 -0.00090
Si6 0.00001 -0.00038 -0.00162
Si7 0.00115 -0.16804 -0.01092
Si8 0.00005 -0.00604 -0.00451
Fe1 -0.00010 -0.00039 -0.00022
Fe2 -0.00065 -0.00075 -0.00002
Fe3 0.00041 -0.00043 -0.00028
Fe4 -0.00033 0.00430 -0.00020
Fe5 0.00047 -0.00045 -0.00068
Fe6 0.00425 -0.01551 -0.00959
Se1 -0.00013 0.00186 -0.00093
Se2 0.00023 0.00012 0.00015
Se3 -0.00015 0.00008 0.00050
Se4 0.00011 0.00080 0.00023
Se5 0.00004 0.00027 0.00060
Se6 0.00036 -0.00014 -0.00027
Se7 0.00061 -0.00034 -0.00016
Se8 0.00068 -0.00126 0.00111
Se9 -0.00020 -0.00030 -0.00010
Se10 -0.00008 0.00082 0.00017
Se11 -0.00003 0.00035 -0.00025
Se12 0.00017 0.00092 0.00006
Se13 -0.00009 0.00091 -0.00007
Se14 -0.00099 -0.00891 0.00335
Se15 -0.00003 -0.00239 0.00084
Se16 -0.00078 0.00574 0.00103
Se17 0.00062 -0.00261 0.00110
Se18 0.00008 -0.00033 -0.00016
Se19 -0.00541 0.21455 0.01580
Se20 -0.00071 0.00066 0.00053
Se21 0.00087 -0.01978 -0.00269
Se22 0.00017 -0.00263 0.00626
Se23 0.00036 0.00018 0.00188
Se24 -0.00035 -0.00397 -0.00088

Se19 moved by -0.00004 -0.00219 0.01484; energy -165090.918661
F1 -0.00066 -0.00055 0.00063
F2 0.00040 0.00011 0.00131
Si1 -0.00009 -0.00049 -0.00145
Si2 -0.00002 -0.00028 -0.00109
Si3 -0.00036 0.00075 0.00025
Si4 -0.00025 -0.00119 -0.00137
Si5 0.00035 0.00270 0.00084
Si6 0.00014 0.00002 -0.00009
Si7 -0.00035 -0.00828 0.01651
Si8 0.00003 -0.00048 0.00009
Fe1 -0.00010 -0.00025 -0.00026
Fe2 -0.00064 -0.00039 -0.00020
Fe3 0.00044 -0.00055 -0.00035
Fe4 -0.00049 0.00195 0.00394
Fe5 0.00051 -0.00064 -0.00090
Fe6 0.00013 0.00249 0.04786
Se1 -0.00012 0.00080 -0.00041
Se2 0.00023 0.00012 0.00018
Se3 -0.00014 0.00012 0.00058
Se4 0.00008 0.00090 0.00021
Se5 0.00004 0.00007 0.00079
Se6 0.00040 -0.00039 0.00005
Se7 0.00063 -0.00037 -0.00008
Se8 0.00067 -0.00105 0.00020
Se9 -0.00021 -0.00034 -0.00008
Se10 -0.00009 0.00087 0.00014
Se11 -0.00003 0.00029 0.00034
Se12 0.00015 0.00091 0.00042
Se13 -0.00016 0.00150 0.00077
Se14 -0.00037 -0.01378 0.00118
Se15 -0.00002 -0.00150 0.00028
Se16 -0.00013 0.00172 0.01337
Se17 0.00058 -0.00155 -0.00072
Se18 0.00009 0.00000 0.00060
Se19 0.00012 0.01440 -0.08398
Se20 -0.00063 0.00031 0.00041
Se21 0.00000 0.00730 -0.00637
Se22 0.00021 -0.00292 0.00285
Se23 0.00028 -0.00109 0.00388
Se24 -0.00066 -0.00125 -0.00034

Se19 moved by 0.00004 0.00219 -0.01484; energy -165090.918742
F1 -0.00063 0.00114 0.00045
F2 0.00041 0.00026 0.00050
Si1 -0.00010 -0.00005 -0.00055
Si2 -0.00003 -0.00041 -0.00103
Si3 -0.00035 0.00047 0.00033
Si4 -0.00025 -0.00158 -0.00037
Si5 0.00037 -0.00229 -0.00061
Si6 0.00003 0.00025 -0.00198
Si7 -0.00042 0.01030 -0.01647
Si8 0.00002 -0.00335 -0.00277
Fe1 -0.00010 -0.00056 -0.00005
Fe2 -0.00064 -0.00057 0.00005
Fe3 0.00041 -0.00057 0.00000
Fe4 -0.00019 -0.00165 -0.00367
Fe5 0.00045 0.00024 -0.00106
Fe6 -0.00037 -0.00334 -0.05040
Se1 -0.00011 0.00124 -0.00059
Se2 0.00023 0.00022 0.00015
Se3 -0.00015 -0.00007 0.00037
Se4 0.00010 0.00101 -0.00002
Se5 0.00005 0.00034 0.00026
Se6 0.00037 -0.00051 -0.00031
Se7 0.00061 -0.00028 -0.00021
Se8 0.00066 -0.00081 0.00044
Se9 -0.00021 -0.00022 -0.00024
Se10 -0.00008 0.00105 -0.00001
Se11 -0.00003 0.00021 0.00038
Se12 0.00017 0.00054 0.00017
Se13 -0.00020 0.00035 -0.00111
Se14 -0.00088 0.01312 -0.00083
Se15 0.00012 0.00209 0.00043
Se16 0.00017 0.00082 -0.01243
Se17 0.00077 0.00008 0.00082
Se18 0.00011 0.00008 0.00026
Se19 0.00021 -0.01574 0.08599
Se20 -0.00044 -0.00078 0.00038
Se21 -0.00021 -0.00725 0.00646
Se22 0.00032 0.00413 -0.00221
Se23 0.00006 0.00109 -0.00149
Se24 -0.00026 0.00103 0.00092

Se20 moved by 0.01500 0.00000 0.00006; energy -165090.919026
F1 -0.00065 0.00028 0.00046
F2 0.00151 0.00031 0.00120
Si1 -0.00016 -0.00028 -0.00093
Si2 -0.00003 -0.00049 -0.00086
Si3 -0.00060 0.00031 -0.00003
Si4 -0.00025 -0.00135 -0.00119
Si5 0.00029 0.00010 0.00032
Si6 -0.00033 0.00113 0.00081
Si7 -0.00032 0.00017 0.00030
Si8 0.00003 -0.00171 -0.00120
Fe1 -0.00006 -0.00035 -0.00021
Fe2 -0.00064 -0.00058 -0.00003
Fe3 0.00017 -0.00045 -0.00041
Fe4 -0.00008 -0.00014 0.00020
Fe5 0.02906 0.00270 0.00246
Fe6 -0.00010 -0.00039 -0.00011
Se1 -0.00011 0.00110 -0.00057
Se2 0.00041 0.00011 0.00033
Se3 -0.00016 0.00003 0.00047
Se4 0.00149 0.00095 0.00034
Se5 0.00007 0.00025 0.00054
Se6 0.00236 -0.00062 -0.00054
Se7 0.00064 -0.00025 0.00001
Se8 0.00065 -0.00087 0.00037
Se9 0.00073 -0.00017 -0.00003
Se10 -0.00006 0.00091 0.00011
Se11 -0.00003 0.00031 0.00023
Se12 0.00017 0.00074 0.00029
Se13 0.00907 0.00062 -0.00101
Se14 -0.00046 0.00000 -0.00004
Se15 0.00152 0.00026 0.00028
Se16 0.00001 0.00118 0.00058
Se17 0.00074 -0.00052 -0.00011
Se18 0.00011 0.00011 0.00040
Se19 0.00015 -0.00019 -0.00011
Se20 -0.04379 -0.00325 -0.00262
Se21 -0.00006 0.00012 -0.00008
Se22 0.00026 0.00053 0.00030
Se23 -0.00227 -0.00040 -0.00050
Se24 0.00072 -0.00023 0.00058

Se20 moved by -0.01500 0.00000 -0.00006; energy -165090.919024
F1 -0.00064 0.00025 0.00064
F2 -0.00070 0.00010 0.00063
Si1 -0.00004 -0.00027 -0.00108
Si2 -0.00002 -0.00018 -0.00126
Si3 -0.00011 0.00090 0.00059
Si4 -0.00025 -0.00141 -0.00055
Si5 0.00044 0.00041 -0.00005
Si6 0.00050 -0.00064 -0.00277
Si7 -0.00045 0.00084 -0.00020
Si8 0.00003 -0.00190 -0.00142
Fe1 -0.00014 -0.00045 -0.00011
Fe2 -0.00064 -0.00036 -0.00013
Fe3 0.00069 -0.00066 0.00006
Fe4 -0.00060 0.00039 0.00008
Fe5 -0.02817 -0.00457 -0.00570
Fe6 -0.00012 -0.00027 -0.00034
Se1 -0.00012 0.00092 -0.00041
Se2 0.00004 0.00022 0.00002
Se3 -0.00013 0.00002 0.00049
Se4 -0.00131 0.00097 -0.00012
Se5 0.00002 0.00015 0.00053
Se6 -0.00160 -0.00029 0.00027
Se7 0.00060 -0.00040 -0.00029
Se8 0.00068 -0.00100 0.00025
Se9 -0.00115 -0.00038 -0.00031
Se10 -0.00011 0.00101 0.00002
Se11 -0.00003 0.00020 0.00049
Se12 0.00015 0.00072 0.00031
Se13 -0.00939 0.00159 -0.00002
Se14 -0.00079 -0.00039 0.00028
Se15 -0.00142 0.00041 0.00034
Se16 0.00002 0.00128 0.00062
Se17 0.00061 -0.00096 0.00018
Se18 0.00008 -0.00004 0.00046
Se19 0.00016 -0.00051 0.00003
Se20 0.04279 0.00341 0.00533
Se21 -0.00014 -0.00014 0.00014
Se22 0.00027 0.00060 0.00033
Se23 0.00261 0.00047 0.00266
Se24 -0.00165 -0.00004 0.00000

Se20 moved by -0.00198 0.01487 0.00000; energy -165090.918374
F1 -0.00065 0.00021 0.00070
F2 0.00027 0.00325 -0.00077
Si1 -0.00007 -0.00047 -0.00094
Si2 -0.00002 0.00035 -0.00185
Si3 -0.00033 0.00029 -0.00041
Si4 -0.00024 -0.00261 0.00171
Si5 0.00022 -0.01026 -0.00549
Si6 0.00022 0.01613 -0.00501
Si7 -0.00035 0.00262 -0.00160
Si8 0.00003 -0.00190 -0.00156
Fe1 -0.00011 -0.00006 -0.00019
Fe2 -0.00064 -0.00013 -0.00028
Fe3 0.00050 -0.00111 -0.00025
Fe4 -0.00031 0.00303 -0.00273
Fe5 -0.00033 0.02538 0.01602
Fe6 -0.00011 0.00009 -0.00057
Se1 -0.00012 0.00065 -0.00013
Se2 0.00021 -0.00008 0.00059
Se3 -0.00013 0.00010 0.00043
Se4 -0.00010 0.00196 0.00163
Se5 0.00004 0.00016 0.00054
Se6 0.00022 0.00098 0.00170
Se7 0.00062 -0.00017 0.00015
Se8 0.00067 -0.00102 0.00000
Se9 -0.00032 0.00003 -0.00029
Se10 -0.00010 0.00145 -0.00047
Se11 -0.00003 0.00010 0.00093
Se12 0.00013 0.00094 0.00040
Se13 -0.00032 0.07237 -0.06761
Se14 -0.00057 -0.00113 0.00152
Se15 -0.00020 0.00200 0.00550
Se16 0.00002 0.00124 0.00065
Se17 0.00054 0.00027 0.00328
Se18 0.00009 -0.00037 0.00062
Se19 0.00015 -0.00121 0.00039
Se20 0.00165 -0.12769 0.04759
Se21 -0.00009 -0.00100 0.00072
Se22 0.00027 0.00047 0.00046
Se23 -0.00065 0.01223 0.00442
Se24 -0.00007 0.00289 0.00019

Se20 moved by 0.00198 -0.01487 0.00000; energy -165090.918397
F1 -0.00065 0.00032 0.00040
F2 0.00053 -0.00274 0.00261
Si1 -0.00012 -0.00007 -0.00108
Si2 -0.00003 -0.00102 -0.00027
Si3 -0.00039 0.00091 0.00095
Si4 -0.00026 -0.00015 -0.00345
Si5 0.00052 0.01024 0.00551
Si6 -0.00009 -0.01620 0.00326
Si7 -0.00041 -0.00161 0.00170
Si8 0.00003 -0.00171 -0.00104
Fe1 -0.00010 -0.00074 -0.00013
Fe2 -0.00064 -0.00082 0.00013
Fe3 0.00036 -0.00001 -0.00012
Fe4 -0.00037 -0.00268 0.00289
Fe5 0.00172 -0.02627 -0.01881
Fe6 -0.00011 -0.00074 0.00013
Se1 -0.00011 0.00137 -0.00086
Se2 0.00025 0.00040 -0.00024
Se3 -0.00015 -0.00005 0.00052
Se4 0.00029 -0.00006 -0.00140
Se5 0.00005 0.00024 0.00053
Se6 0.00053 -0.00195 -0.00203
Se7 0.00062 -0.00047 -0.00042
Se8 0.00066 -0.00084 0.00062
Se9 -0.00009 -0.00058 -0.00003
Se10 -0.00007 0.00047 0.00060
Se11 -0.00003 0.00041 -0.00020
Se12 0.00019 0.00051 0.00021
Se13 -0.00020 -0.07333 0.07112
Se14 -0.00069 0.00075 -0.00127
Se15 0.00029 -0.00135 -0.00453
Se16 0.00001 0.00121 0.00054
Se17 0.00080 -0.00172 -0.00306
Se18 0.00010 0.00045 0.00025
Se19 0.00016 0.00051 -0.00047
Se20 -0.00281 0.13109 -0.05048
Se21 -0.00011 0.00097 -0.00066
Se22 0.00027 0.00065 0.00018
Se23 0.00096 -0.01243 -0.00231
Se24 -0.00091 -0.00296 0.00068

Se20 moved by -0.00004 -0.00219 0.01484; energy -165090.918316
F1 -0.00065 0.00014 0.00080
F2 0.00041 -0.00042 -0.00007
Si1 -0.00009 -0.00038 -0.00120
Si2 -0.00003 -0.00040 -0.00113
Si3 -0.00041 0.00138 0.00177
Si4 -0.00023 -0.00150 0.00081
Si5 -0.00016 0.00318 0.00507
Si6 0.00015 -0.01515 -0.01491
Si7 -0.00041 0.00005 0.00015
Si8 0.00003 -0.00155 -0.00146
Fe1 -0.00010 -0.00021 0.00035
Fe2 -0.00064 -0.00036 -0.00014
Fe3 0.00035 -0.00085 0.00160
Fe4 -0.00039 -0.00217 0.00204
Fe5 0.00355 0.00499 0.00140
Fe6 -0.00011 -0.00045 -0.00022
Se1 -0.00011 0.00100 -0.00055
Se2 0.00023 0.00033 -0.00038
Se3 -0.00013 0.00003 0.00031
Se4 0.00010 0.00192 0.00140
Se5 0.00005 -0.00011 0.00043
Se6 0.00049 0.00204 0.00189
Se7 0.00068 -0.00082 -0.00085
Se8 0.00066 -0.00118 0.00052
Se9 -0.00014 -0.00047 0.00125
Se10 -0.00008 0.00105 -0.00003
Se11 -0.00003 0.00018 0.00034
Se12 0.00018 0.00067 -0.00008
Se13 -0.00080 -0.07386 0.10824
Se14 -0.00069 0.00075 -0.00037
Se15 0.00012 0.00028 -0.00071
Se16 0.00001 0.00111 0.00065
Se17 0.00077 -0.00092 -0.00117
Se18 0.00011 0.00016 0.00049
Se19 0.00013 -0.00030 -0.00007
Se20 -0.00331 0.07042 -0.12461
Se21 -0.00011 0.00031 -0.00005
Se22 0.00027 0.00060 0.00028
Se23 0.00067 0.01125 0.00946
Se24 -0.00034 -0.00075 0.00876

Se20 moved by 0.00004 0.00219 -0.01484; energy -165090.918414
F1 -0.00065 0.00042 0.00029
F2 0.00040 0.00072 0.00180
Si1 -0.00011 -0.00017 -0.00081
Si2 -0.00002 -0.00027 -0.00099
Si3 -0.00030 -0.00017 -0.00117
Si4 -0.00027 -0.00126 -0.00241
Si5 0.00087 -0.00305 -0.00512
Si6 0.00002 0.01520 0.01288
Si7 -0.00036 0.00109 -0.00015
Si8 0.00003 -0.00213 -0.00114
Fe1 -0.00010 -0.00059 -0.00066
Fe2 -0.00064 -0.00058 0.00000
Fe3 0.00050 -0.00026 -0.00190
Fe4 -0.00028 0.00249 -0.00190
Fe5 -0.00267 -0.00588 -0.00408
Fe6 -0.00011 -0.00018 -0.00025
Se1 -0.00011 0.00102 -0.00044
Se2 0.00022 0.00001 0.00071
Se3 -0.00016 0.00002 0.00064
Se4 0.00009 0.00003 -0.00116
Se5 0.00004 0.00050 0.00063
Se6 0.00027 -0.00296 -0.00216
Se7 0.00056 0.00018 0.00055
Se8 0.00067 -0.00069 0.00011
Se9 -0.00028 -0.00008 -0.00158
Se10 -0.00009 0.00088 0.00015
Se11 -0.00003 0.00031 0.00038
Se12 0.00014 0.00078 0.00067
Se13 0.00041 0.07017 -0.10365
Se14 -0.00056 -0.00117 0.00068
Se15 -0.00002 0.00034 0.00148
Se16 0.00002 0.00137 0.00055
Se17 0.00058 -0.00048 0.00132
Se18 0.00009 -0.00008 0.00037
Se19 0.00018 -0.00046 0.00004
Se20 0.00236 -0.06478 0.12109
Se21 -0.00009 -0.00038 0.00015
Se22 0.00026 0.00053 0.00037
Se23 -0.00033 -0.01107 -0.00717
Se24 -0.00054 0.00063 -0.00811

Se21 moved by 0.01500 0.00000 0.00006; energy -165090.918564
F1 -0.00098 0.00028 0.00056
F2 0.00041 0.00018 0.00092
Si1 -0.00010 -0.00029 -0.00101
Si2 0.00012 -0.00033 -0.00106
Si3 -0.00038 0.00062 0.00029
Si4 -0.00025 -0.00138 -0.00088
Si5 0.00087 -0.00001 0.00019
Si6 0.00007 0.00013 -0.00103
Si7 0.08889 0.00202 0.00287
Si8 0.00086 -0.00184 -0.00131
Fe1 -0.00010 -0.00041 -0.00016
Fe2 -0.00063 -0.00046 -0.00006
Fe3 0.00043 -0.00055 -0.00018
Fe4 0.00248 0.00047 -0.00014
Fe5 0.00048 -0.00019 -0.00098
Fe6 0.00284 -0.00043 -0.00025
Se1 0.00017 0.00105 -0.00058
Se2 0.00022 0.00017 0.00017
Se3 -0.00015 0.00003 0.00048
Se4 0.00010 0.00095 0.00009
Se5 0.00005 0.00021 0.00053
Se6 0.00038 -0.00045 -0.00014
Se7 0.00066 -0.00034 -0.00016
Se8 0.00113 -0.00098 0.00032
Se9 -0.00022 -0.00028 -0.00016
Se10 -0.00008 0.00096 0.00007
Se11 -0.00015 0.00024 0.00037
Se12 0.00014 0.00074 0.00028
Se13 -0.00020 0.00090 -0.00018
Se14 0.00474 -0.00040 0.00019
Se15 -0.00089 0.00021 0.00048
Se16 -0.00045 0.00124 0.00056
Se17 -0.00053 -0.00050 0.00022
Se18 -0.00041 0.00007 0.00044
Se19 0.00670 -0.00050 0.00012
Se20 -0.00049 -0.00023 0.00038
Se21 -0.10453 -0.00143 -0.00297
Se22 -0.00051 0.00056 0.00031
Se23 0.00018 0.00000 0.00109
Se24 -0.00087 -0.00007 0.00028

Se21 moved by -0.01500 0.00000 -0.00006; energy -165090.918568
F1 -0.00031 0.00027 0.00054
F2 0.00040 0.00019 0.00090
Si1 -0.00010 -0.00027 -0.00101
Si2 -0.00018 -0.00036 -0.00103
Si3 -0.00033 0.00061 0.00029
Si4 -0.00025 -0.00139 -0.00086
Si5 -0.00013 0.00037 0.00001
Si6 0.00011 0.00014 -0.00105
Si7 -0.08972 0.00200 0.00216
Si8 -0.00080 -0.00176 -0.00134
Fe1 -0.00010 -0.00040 -0.00016
Fe2 -0.00066 -0.00050 -0.00008
Fe3 0.00042 -0.00056 -0.00017
Fe4 -0.00322 -0.00003 0.00020
Fe5 0.00048 -0.00020 -0.00098
Fe6 -0.00306 -0.00044 -0.00012
Se1 -0.00040 0.00102 -0.00046
Se2 0.00024 0.00017 0.00017
Se3 -0.00014 0.00003 0.00048
Se4 0.00009 0.00096 0.00010
Se5 0.00004 0.00020 0.00053
Se6 0.00039 -0.00045 -0.00013
Se7 0.00058 -0.00032 -0.00013
Se8 0.00020 -0.00091 0.00033
Se9 -0.00019 -0.00028 -0.00016
Se10 -0.00008 0.00096 0.00006
Se11 0.00009 0.00026 0.00034
Se12 0.00018 0.00072 0.00030
Se13 -0.00015 0.00091 -0.00019
Se14 -0.00614 0.00018 0.00002
Se15 0.00109 0.00038 0.00023
Se16 0.00048 0.00123 0.00064
Se17 0.00207 -0.00098 -0.00009
Se18 0.00062 0.00001 0.00040
Se19 -0.00640 -0.00033 -0.00005
Se20 -0.00058 -0.00026 0.00039
Se21 0.10429 -0.00160 -0.00191
Se22 0.00104 0.00057 0.00032
Se23 0.00016 0.00001 0.00114
Se24 -0.00002 -0.00015 0.00034

Se21 moved by -0.00198 0.01487 0.00000; energy -165090.918775
F1 -0.00060 0.00094 -0.00028
F2 0.00041 0.00025 0.00037
Si1 -0.00010 -0.00005 -0.00071
Si2 -0.00005 -0.00049 -0.00042
Si3 -0.00035 0.00049 0.00034
Si4 -0.00025 -0.00161 -0.00018
Si5 0.00024 -0.00352 0.00330
Si6 0.00011 0.00076 -0.00124
Si7 -0.01276 0.05700 0.05413
Si8 -0.00009 -0.00317 -0.00052
Fe1 -0.00010 -0.00047 -0.00008
Fe2 -0.00064 -0.00064 0.00000
Fe3 0.00043 -0.00063 -0.00006
Fe4 -0.00066 -0.00613 0.00681
Fe5 0.00049 -0.00021 -0.00113
Fe6 -0.00049 0.00430 0.00267
Se1 -0.00017 0.00045 0.00017
Se2 0.00023 0.00021 0.00017
Se3 -0.00014 -0.00003 0.00041
Se4 0.00009 0.00106 -0.00002
Se5 0.00005 0.00022 0.00038
Se6 0.00039 -0.00071 0.00010
Se7 0.00061 -0.00023 -0.00018
Se8 0.00059 -0.00030 0.00039
Se9 -0.00021 -0.00023 -0.00022
Se10 -0.00008 0.00107 -0.00003
Se11 -0.00001 0.00038 0.00042
Se12 0.00016 0.00053 0.00035
Se13 -0.00025 0.00120 -0.00016
Se14 -0.00108 -0.00454 -0.01032
Se15 0.00008 0.00258 -0.00070
Se16 0.00005 0.00497 -0.00217
Se17 0.00066 0.00553 -0.00484
Se18 0.00017 0.00116 0.00019
Se19 -0.00080 0.01892 0.01022
Se20 -0.00041 -0.00120 0.00062
Se21 0.01443 -0.08148 -0.05799
Se22 0.00038 0.00116 -0.00035
Se23 0.00004 -0.00005 0.00068
Se24 -0.00035 0.00251 -0.00010

Se21 moved by 0.00198 -0.01487 0.00000; energy -165090.918681
F1 -0.00069 -0.00031 0.00129
F2 0.00040 0.00012 0.00146
Si1 -0.00010 -0.00049 -0.00126
Si2 0.00000 -0.00022 -0.00165
Si3 -0.00036 0.00070 0.00023
Si4 -0.00024 -0.00114 -0.00157
Si5 0.00049 0.00401 -0.00314
Si6 0.00006 -0.00051 -0.00095
Si7 0.01124 -0.05616 -0.05358
Si8 0.00014 -0.00087 -0.00201
Fe1 -0.00010 -0.00035 -0.00023
Fe2 -0.00065 -0.00035 -0.00012
Fe3 0.00042 -0.00047 -0.00029
Fe4 0.00000 0.00645 -0.00662
Fe5 0.00048 -0.00026 -0.00085
Fe6 0.00027 -0.00424 -0.00324
Se1 -0.00006 0.00169 -0.00125
Se2 0.00023 0.00012 0.00016
Se3 -0.00015 0.00008 0.00053
Se4 0.00010 0.00084 0.00021
Se5 0.00005 0.00020 0.00066
Se6 0.00038 -0.00017 -0.00034
Se7 0.00062 -0.00042 -0.00011
Se8 0.00074 -0.00157 0.00033
Se9 -0.00021 -0.00032 -0.00010
Se10 -0.00008 0.00084 0.00017
Se11 -0.00005 0.00011 0.00028
Se12 0.00016 0.00092 0.00021
Se13 -0.00010 0.00067 -0.00018
Se14 -0.00014 0.00405 0.01053
Se15 0.00001 -0.00201 0.00144
Se16 -0.00002 -0.00227 0.00327
Se17 0.00068 -0.00718 0.00506
Se18 0.00002 -0.00111 0.00062
Se19 0.00107 -0.01954 -0.00999
Se20 -0.00066 0.00074 0.00021
Se21 -0.01384 0.08110 0.05752
Se22 0.00016 0.00005 0.00099
Se23 0.00030 0.00008 0.00161
Se24 -0.00058 -0.00280 0.00067

Se21 moved by -0.00004 -0.00219 0.01484; energy -165090.918378
F1 -0.00065 -0.00134 0.00133
F2 0.00040 0.00007 0.00147
Si1 -0.00009 -0.00035 -0.00143
Si2 -0.00003 0.00064 -0.00273
Si3 -0.00037 0.00086 0.00030
Si4 -0.00025 -0.00112 -0.00163
Si5 0.00039 0.00273 0.00012
Si6 0.00007 -0.00080 -0.00101
Si7 -0.00062 0.04567 0.10784
Si8 0.00004 0.00134 -0.00021
Fe1 -0.00010 -0.00029 -0.00027
Fe2 -0.00064 -0.00026 -0.00039
Fe3 0.00046 -0.00058 -0.00038
Fe4 -0.00055 0.00272 0.00546
Fe5 0.00048 -0.00045 -0.00084
Fe6 -0.00010 0.00893 0.00093
Se1 -0.00019 0.00045 0.00138
Se2 0.00023 0.00012 0.00017
Se3 -0.00014 0.00007 0.00059
Se4 0.00007 0.00087 0.00025
Se5 0.00004 0.00004 0.00078
Se6 0.00038 -0.00003 -0.00028
Se7 0.00063 -0.00042 0.00000
Se8 0.00066 -0.00083 0.00036
Se9 -0.00020 -0.00034 -0.00007
Se10 -0.00009 0.00083 0.00021
Se11 -0.00002 0.00013 0.00080
Se12 0.00014 0.00083 0.00066
Se13 -0.00011 0.00095 -0.00013
Se14 -0.00083 -0.00275 0.01950
Se15 0.00015 -0.00136 0.00038
Se16 0.00003 -0.00436 0.00191
Se17 0.00096 -0.00480 0.00115
Se18 0.00013 0.00089 0.00201
Se19 0.00018 -0.00059 -0.00756
Se20 -0.00066 0.00058 0.00037
Se21 0.00016 -0.04653 -0.13180
Se22 0.00027 -0.00047 0.00000
Se23 0.00028 0.00013 0.00103
Se24 -0.00050 -0.00119 -0.00032

Se21 moved by 0.00004 0.00219 -0.01484; energy -165090.918472
F1 -0.00064 0.00194 -0.00026
F2 0.00041 0.00030 0.00035
Si1 -0.00011 -0.00019 -0.00057
Si2 -0.00002 -0.00136 0.00068
Si3 -0.00035 0.00036 0.00028
Si4 -0.00025 -0.00165 -0.00012
Si5 0.00033 -0.00233 0.00010
Si6 0.00010 0.00105 -0.00112
Si7 -0.00012 -0.04248 -0.10681
Si8 0.00002 -0.00515 -0.00242
Fe1 -0.00011 -0.00052 -0.00005
Fe2 -0.00065 -0.00070 0.00025
Fe3 0.00039 -0.00052 0.00004
Fe4 -0.00012 -0.00258 -0.00499
Fe5 0.00048 0.00003 -0.00114
Fe6 -0.00011 -0.00955 -0.00152
Se1 -0.00004 0.00161 -0.00243
Se2 0.00023 0.00022 0.00016
Se3 -0.00015 -0.00002 0.00036
Se4 0.00012 0.00104 -0.00007
Se5 0.00005 0.00036 0.00027
Se6 0.00039 -0.00086 0.00003
Se7 0.00061 -0.00024 -0.00029
Se8 0.00067 -0.00105 0.00027
Se9 -0.00021 -0.00021 -0.00026
Se10 -0.00008 0.00109 -0.00008
Se11 -0.00004 0.00038 -0.00010
Se12 0.00018 0.00062 -0.00008
Se13 -0.00024 0.00089 -0.00022
Se14 -0.00041 0.00220 -0.01871
Se15 -0.00005 0.00195 0.00033
Se16 0.00000 0.00701 -0.00076
Se17 0.00039 0.00332 -0.00106
Se18 0.00006 -0.00083 -0.00120
Se19 0.00013 -0.00046 0.00743
Se20 -0.00040 -0.00105 0.00043
Se21 -0.00037 0.04488 0.13047
Se22 0.00026 0.00163 0.00066
Se23 0.00006 -0.00012 0.00123
Se24 -0.00042 0.00098 0.00092

Se22 moved by 0.01500 0.00000 0.00006; energy -165090.918328
F1 0.01131 0.00019 0.00054
F2 0.00041 0.00019 0.00091
Si1 -0.00011 -0.00027 -0.00101
Si2 -0.00055 -0.00037 -0.00103
Si3 -0.00036 0.00061 0.00029
Si4 -0.00025 -0.00139 -0.00087
Si5 0.00035 0.00022 0.00010
Si6 0.00010 0.00014 -0.00101
Si7 0.00017 0.00045 0.00008
Si8 0.11163 -0.00374 -0.00377
Fe1 -0.00010 -0.00040 -0.00016
Fe2 -0.00063 -0.00048 -0.00007
Fe3 0.00043 -0.00056 -0.00017
Fe4 -0.00031 0.00013 0.00012
Fe5 0.00045 -0.00018 -0.00096
Fe6 0.00426 -0.00027 -0.00031
Se1 0.00009 0.00102 -0.00050
Se2 0.00024 0.00017 0.00017
Se3 -0.00013 0.00003 0.00047
Se4 0.00009 0.00095 0.00009
Se5 0.00005 0.00020 0.00053
Se6 0.00039 -0.00045 -0.00014
Se7 0.00062 -0.00033 -0.00014
Se8 0.00068 -0.00093 0.00032
Se9 -0.00021 -0.00028 -0.00016
Se10 -0.00008 0.00096 0.00007
Se11 0.00001 0.00026 0.00035
Se12 0.00016 0.00073 0.00030
Se13 -0.00019 0.00090 -0.00019
Se14 -0.00095 -0.00018 0.00012
Se15 0.00000 0.00030 0.00036
Se16 0.00772 0.00124 0.00062
Se17 0.00065 -0.00074 0.00006
Se18 0.00272 -0.00002 0.00044
Se19 -0.00034 -0.00034 -0.00010
Se20 -0.00054 -0.00024 0.00039
Se21 -0.00087 0.00000 0.00004
Se22 -0.13637 0.00257 0.00278
Se23 0.00015 0.00000 0.00111
Se24 -0.00067 -0.00011 0.00035

Se22 moved by -0.01500 0.00000 -0.00006; energy -165090.918320
F1 -0.01261 0.00022 0.00042
F2 0.00041 0.00018 0.00091
Si1 -0.00009 -0.00027 -0.00100
Si2 0.00049 -0.00032 -0.00104
Si3 -0.00035 0.00061 0.00029
Si4 -0.00025 -0.00139 -0.00087
Si5 0.00038 0.00021 0.00008
Si6 0.00007 0.00013 -0.00104
Si7 -0.00093 0.00052 0.00004
Si8 -0.11155 -0.00379 -0.00462
Fe1 -0.00010 -0.00040 -0.00016
Fe2 -0.00066 -0.00048 -0.00007
Fe3 0.00043 -0.00056 -0.00017
Fe4 -0.00036 0.00014 0.00012
Fe5 0.00052 -0.00019 -0.00099
Fe6 -0.00448 -0.00025 -0.00024
Se1 -0.00031 0.00102 -0.00051
Se2 0.00022 0.00017 0.00017
Se3 -0.00016 0.00003 0.00048
Se4 0.00009 0.00095 0.00009
Se5 0.00004 0.00020 0.00053
Se6 0.00038 -0.00045 -0.00013
Se7 0.00062 -0.00033 -0.00014
Se8 0.00065 -0.00093 0.00032
Se9 -0.00021 -0.00028 -0.00016
Se10 -0.00008 0.00096 0.00006
Se11 -0.00007 0.00025 0.00035
Se12 0.00016 0.00073 0.00030
Se13 -0.00017 0.00091 -0.00018
Se14 -0.00030 -0.00021 0.00013
Se15 0.00011 0.00029 0.00036
Se16 -0.00770 0.00133 0.00046
Se17 0.00070 -0.00075 0.00005
Se18 -0.00253 0.00019 0.00037
Se19 0.00067 -0.00036 -0.00001
Se20 -0.00053 -0.00024 0.00038
Se21 0.00067 -0.00002 0.00003
Se22 0.13688 0.00229 0.00403
Se23 0.00019 0.00000 0.00111
Se24 -0.00025 -0.00012 0.00025

Se22 moved by -0.00198 0.01487 0.00000; energy -165090.918547
F1 -0.00219 -0.00884 -0.01148
F2 0.00041 0.00020 0.00091
Si1 -0.00010 -0.00042 -0.00101
Si2 0.00005 -0.00189 0.00160
Si3 -0.00035 0.00023 0.00028
Si4 -0.00025 -0.00139 -0.00088
Si5 0.00039 -0.00026 0.00070
Si6 0.00008 0.00021 -0.00072
Si7 -0.00047 0.00033 0.00085
Si8 -0.01463 0.07494 0.07261
Fe1 -0.00011 -0.00022 -0.00008
Fe2 -0.00064 -0.00121 0.00024
Fe3 0.00042 -0.00057 -0.00015
Fe4 -0.00034 -0.00035 0.00047
Fe5 0.00049 0.00034 -0.00099
Fe6 -0.00065 0.01161 0.00256
Se1 -0.00014 0.00164 -0.00116
Se2 0.00023 0.00026 0.00033
Se3 -0.00015 0.00022 0.00040
Se4 0.00011 0.00094 0.00009
Se5 0.00005 0.00017 0.00060
Se6 0.00039 -0.00049 -0.00021
Se7 0.00061 -0.00009 -0.00027
Se8 0.00065 -0.00026 0.00016
Se9 -0.00020 -0.00019 -0.00028
Se10 -0.00008 0.00096 0.00006
Se11 -0.00004 0.00086 0.00007
Se12 0.00017 0.00072 0.00019
Se13 -0.00018 0.00078 -0.00022
Se14 -0.00059 -0.00008 -0.00025
Se15 0.00007 0.00061 0.00030
Se16 -0.00097 0.01637 0.00890
Se17 0.00069 -0.00066 -0.00020
Se18 -0.00038 0.00545 -0.00192
Se19 0.00020 0.00299 -0.00305
Se20 -0.00057 -0.00033 0.00041
Se21 0.00000 0.00053 -0.00093
Se22 0.01828 -0.10318 -0.06963
Se23 0.00019 -0.00013 0.00102
Se24 -0.00046 0.00017 0.00066

Se22 moved by 0.00198 -0.01487 0.00000; energy -165090.918570
F1 0.00089 0.00939 0.01268
F2 0.00040 0.00017 0.00091
Si1 -0.00009 -0.00012 -0.00100
Si2 -0.00010 0.00122 -0.00370
Si3 -0.00036 0.00100 0.00029
Si4 -0.00025 -0.00138 -0.00086
Si5 0.00033 0.00069 -0.00051
Si6 0.00009 0.00005 -0.00137
Si7 -0.00029 0.00080 -0.00081
Si8 0.01563 -0.07752 -0.07591
Fe1 -0.00010 -0.00059 -0.00024
Fe2 -0.00064 0.00025 -0.00038
Fe3 0.00044 -0.00055 -0.00020
Fe4 -0.00033 0.00065 -0.00023
Fe5 0.00048 -0.00073 -0.00098
Fe6 0.00044 -0.01326 -0.00285
Se1 -0.00009 0.00040 0.00016
Se2 0.00023 0.00007 0.00000
Se3 -0.00014 -0.00017 0.00055
Se4 0.00008 0.00096 0.00010
Se5 0.00005 0.00023 0.00047
Se6 0.00038 -0.00041 -0.00005
Se7 0.00063 -0.00057 -0.00002
Se8 0.00068 -0.00160 0.00047
Se9 -0.00021 -0.00037 -0.00004
Se10 -0.00009 0.00096 0.00007
Se11 -0.00002 -0.00036 0.00065
Se12 0.00015 0.00073 0.00041
Se13 -0.00018 0.00104 -0.00015
Se14 -0.00067 -0.00033 0.00052
Se15 0.00003 -0.00002 0.00041
Se16 0.00104 -0.01426 -0.00792
Se17 0.00067 -0.00083 0.00031
Se18 0.00054 -0.00526 0.00275
Se19 0.00012 -0.00375 0.00301
Se20 -0.00050 -0.00015 0.00038
Se21 -0.00020 -0.00058 0.00101
Se22 -0.01873 0.10445 0.07087
Se23 0.00015 0.00014 0.00123
Se24 -0.00046 -0.00040 -0.00003

Se22 moved by -0.00004 -0.00219 0.01484; energy -165090.918453
F1 -0.00070 0.00521 0.01977
F2 0.00040 0.00018 0.00100
Si1 -0.00009 -0.00041 -0.00137
Si2 -0.00004 -0.00066 0.00055
Si3 -0.00036 0.00108 0.00031
Si4 -0.00025 -0.00138 -0.00098
Si5 0.00036 0.00096 0.00006
Si6 0.00009 0.00009 -0.00105
Si7 -0.00038 0.00342 0.00101
Si8 -0.00026 0.04510 0.10791
Fe1 -0.00010 -0.00043 -0.00030
Fe2 -0.00064 -0.00041 -0.00025
Fe3 0.00044 -0.00057 -0.00025
Fe4 -0.00035 0.00066 0.00027
Fe5 0.00048 -0.00040 -0.00090
Fe6 -0.00010 0.00430 0.00358
Se1 -0.00011 0.00144 -0.00087
Se2 0.00023 0.00002 0.00000
Se3 -0.00014 -0.00006 0.00060
Se4 0.00008 0.00097 0.00011
Se5 0.00004 0.00013 0.00067
Se6 0.00039 -0.00043 -0.00011
Se7 0.00063 -0.00048 -0.00014
Se8 0.00067 -0.00094 0.00034
Se9 -0.00021 -0.00040 -0.00002
Se10 -0.00009 0.00095 0.00008
Se11 -0.00003 0.00047 -0.00004
Se12 0.00015 0.00089 0.00037
Se13 -0.00017 0.00094 -0.00012
Se14 -0.00061 -0.00157 0.00055
Se15 0.00005 -0.00011 0.00043
Se16 0.00002 0.00537 -0.00587
Se17 0.00068 -0.00102 0.00019
Se18 0.00015 -0.00162 -0.00041
Se19 0.00015 -0.00687 0.00208
Se20 -0.00054 -0.00008 0.00036
Se21 -0.00010 -0.00076 -0.00026
Se22 0.00052 -0.05335 -0.12941
Se23 0.00017 -0.00003 0.00092
Se24 -0.00042 -0.00021 0.00121

Se22 moved by 0.00004 0.00219 -0.01484; energy -165090.918435
F1 -0.00059 -0.00467 -0.01923
F2 0.00041 0.00019 0.00081
Si1 -0.00010 -0.00014 -0.00064
Si2 -0.00001 -0.00001 -0.00266
Si3 -0.00035 0.00014 0.00027
Si4 -0.00025 -0.00139 -0.00076
Si5 0.00036 -0.00052 0.00011
Si6 0.00008 0.00018 -0.00102
Si7 -0.00039 -0.00239 -0.00089
Si8 0.00030 -0.05053 -0.11101
Fe1 -0.00011 -0.00038 -0.00002
Fe2 -0.00064 -0.00054 0.00010
Fe3 0.00042 -0.00055 -0.00010
Fe4 -0.00032 -0.00038 -0.00002
Fe5 0.00049 0.00002 -0.00105
Fe6 -0.00012 -0.00500 -0.00396
Se1 -0.00012 0.00059 -0.00012
Se2 0.00023 0.00031 0.00034
Se3 -0.00015 0.00011 0.00035
Se4 0.00011 0.00094 0.00007
Se5 0.00005 0.00027 0.00039
Se6 0.00038 -0.00047 -0.00016
Se7 0.00061 -0.00018 -0.00015
Se8 0.00066 -0.00092 0.00028
Se9 -0.00021 -0.00016 -0.00030
Se10 -0.00008 0.00097 0.00005
Se11 -0.00003 0.00003 0.00076
Se12 0.00017 0.00056 0.00023
Se13 -0.00018 0.00087 -0.00025
Se14 -0.00065 0.00117 -0.00030
Se15 0.00006 0.00069 0.00029
Se16 0.00001 -0.00289 0.00717
Se17 0.00068 -0.00046 -0.00007
Se18 0.00004 0.00167 0.00128
Se19 0.00016 0.00606 -0.00211
Se20 -0.00052 -0.00039 0.00041
Se21 -0.00010 0.00074 0.00031
Se22 0.00003 0.05641 0.13081
Se23 0.00016 0.00003 0.00131
Se24 -0.00050 -0.00001 -0.00055

Se23 moved by 0.01500 0.00000 0.00006; energy -165090.918939
F1 -0.00066 0.00026 0.00062
F2 0.00038 0.00019 0.00076
Si1 -0.00006 -0.00029 -0.00104
Si2 -0.00003 -0.00022 -0.00121
Si3 -0.00033 0.00073 0.00043
Si4 -0.00024 -0.00150 -0.00072
Si5 0.00050 0.00044 0.00037
Si6 0.01285 0.00159 -0.00204
Si7 -0.00046 0.00091 -0.00021
Si8 0.00003 -0.00186 -0.00138
Fe1 -0.00011 -0.00039 -0.00012
Fe2 -0.00064 -0.00039 -0.00010
Fe3 0.00047 -0.00061 -0.00006
Fe4 -0.00026 0.00028 0.00017
Fe5 0.03963 0.00663 0.00043
Fe6 -0.00019 -0.00028 -0.00029
Se1 -0.00011 0.00094 -0.00043
Se2 0.00020 0.00018 0.00011
Se3 -0.00011 0.00003 0.00047
Se4 -0.00015 0.00100 0.00002
Se5 0.00002 0.00017 0.00054
Se6 0.00847 -0.00081 -0.00018
Se7 0.00063 -0.00038 -0.00020
Se8 0.00067 -0.00097 0.00026
Se9 -0.00033 -0.00030 -0.00020
Se10 -0.00018 0.00101 0.00004
Se11 -0.00003 0.00021 0.00046
Se12 0.00015 0.00074 0.00031
Se13 -0.00450 0.00090 -0.00039
Se14 -0.00142 -0.00021 0.00036
Se15 0.00004 0.00020 0.00031
Se16 0.00000 0.00125 0.00059
Se17 0.00073 -0.00091 0.00007
Se18 0.00010 -0.00002 0.00045
Se19 0.00015 -0.00054 0.00005
Se20 -0.00297 -0.00138 0.00072
Se21 -0.00009 -0.00015 0.00013
Se22 0.00025 0.00058 0.00032
Se23 -0.05390 -0.00684 0.00111
Se24 0.00147 -0.00018 -0.00053

Se23 moved by -0.01500 0.00000 -0.00006; energy -165090.918949
F1 -0.00064 0.00028 0.00049
F2 0.00043 0.00018 0.00105
Si1 -0.00014 -0.00025 -0.00098
Si2 -0.00002 -0.00046 -0.00091
Si3 -0.00039 0.00051 0.00016
Si4 -0.00026 -0.00127 -0.00103
Si5 0.00023 -0.00002 -0.00018
Si6 -0.01270 -0.00108 -0.00089
Si7 -0.00031 0.00014 0.00029
Si8 0.00002 -0.00176 -0.00123
Fe1 -0.00010 -0.00041 -0.00020
Fe2 -0.00064 -0.00055 -0.00005
Fe3 0.00038 -0.00050 -0.00028
Fe4 -0.00042 0.00001 0.00008
Fe5 -0.03862 -0.00452 -0.00202
Fe6 -0.00002 -0.00038 -0.00016
Se1 -0.00011 0.00108 -0.00056
Se2 0.00026 0.00015 0.00022
Se3 -0.00018 0.00002 0.00048
Se4 0.00033 0.00091 0.00016
Se5 0.00007 0.00023 0.00053
Se6 -0.00773 -0.00023 0.00005
Se7 0.00061 -0.00028 -0.00008
Se8 0.00066 -0.00090 0.00036
Se9 -0.00008 -0.00026 -0.00012
Se10 0.00001 0.00091 0.00009
Se11 -0.00003 0.00029 0.00027
Se12 0.00017 0.00071 0.00029
Se13 0.00415 0.00084 -0.00009
Se14 0.00017 -0.00016 -0.00009
Se15 0.00006 0.00038 0.00040
Se16 0.00003 0.00120 0.00060
Se17 0.00062 -0.00057 0.00004
Se18 0.00009 0.00009 0.00041
Se19 0.00016 -0.00018 -0.00014
Se20 0.00193 0.00087 -0.00002
Se21 -0.00011 0.00011 -0.00006
Se22 0.00029 0.00055 0.00031
Se23 0.05422 0.00430 0.00164
Se24 -0.00239 0.00001 0.00115

Se23 moved by -0.00198 0.01487 0.00000; energy -165090.918623
F1 -0.00064 0.00019 0.00049
F2 0.00040 0.00097 0.00143
Si1 -0.00008 -0.00115 -0.00092
Si2 -0.00002 -0.00038 -0.00100
Si3 -0.00038 0.00105 0.00094
Si4 -0.00025 -0.00343 -0.00178
Si5 0.00017 -0.00085 -0.00004
Si6 -0.00081 0.02349 -0.01778
Si7 -0.00037 0.00135 0.00028
Si8 0.00002 -0.00130 -0.00118
Fe1 -0.00011 -0.00001 0.00026
Fe2 -0.00064 -0.00048 -0.00015
Fe3 0.00048 -0.00111 -0.00006
Fe4 -0.00036 -0.00037 0.00021
Fe5 0.00011 0.04846 0.00920
Fe6 -0.00008 -0.00025 0.00012
Se1 -0.00012 0.00100 -0.00051
Se2 0.00024 0.00013 0.00000
Se3 -0.00013 0.00028 0.00014
Se4 0.00008 0.00217 0.00053
Se5 0.00005 0.00035 0.00052
Se6 -0.00076 -0.00107 -0.01568
Se7 0.00065 -0.00076 -0.00038
Se8 0.00067 -0.00098 0.00035
Se9 -0.00020 -0.00012 -0.00040
Se10 -0.00009 0.00148 0.00016
Se11 -0.00003 0.00024 0.00033
Se12 0.00013 0.00113 0.00024
Se13 0.00064 0.00601 0.00447
Se14 -0.00039 0.00247 0.00168
Se15 0.00008 0.00031 0.00041
Se16 0.00003 0.00092 0.00040
Se17 0.00071 0.00033 -0.00023
Se18 0.00010 0.00008 0.00043
Se19 0.00003 -0.00050 -0.00116
Se20 -0.00070 0.01231 0.01336
Se21 -0.00010 -0.00007 0.00014
Se22 0.00027 0.00043 0.00027
Se23 0.00198 -0.09592 0.00679
Se24 -0.00059 0.00362 -0.00189

Se23 moved by 0.00198 -0.01487 0.00000; energy -165090.918667
F1 -0.00065 0.00035 0.00062
F2 0.00041 -0.00059 0.00038
Si1 -0.00012 0.00060 -0.00109
Si2 -0.00003 -0.00029 -0.00113
Si3 -0.00034 0.00018 -0.00035
Si4 -0.00025 0.00064 0.00004
Si5 0.00056 0.00131 0.00026
Si6 0.00096 -0.02292 0.01545
Si7 -0.00040 -0.00027 -0.00026
Si8 0.00003 -0.00237 -0.00144
Fe1 -0.00010 -0.00079 -0.00057
Fe2 -0.00065 -0.00046 0.00000
Fe3 0.00038 -0.00001 -0.00028
Fe4 -0.00032 0.00065 0.00003
Fe5 0.00046 -0.04658 -0.01065
Fe6 -0.00014 -0.00040 -0.00058
Se1 -0.00011 0.00102 -0.00048
Se2 0.00022 0.00020 0.00034
Se3 -0.00016 -0.00022 0.00081
Se4 0.00011 -0.00026 -0.00035
Se5 0.00004 0.00005 0.00054
Se6 0.00155 0.00018 0.01549
Se7 0.00059 0.00010 0.00009
Se8 0.00066 -0.00089 0.00027
Se9 -0.00022 -0.00044 0.00007
Se10 -0.00008 0.00045 -0.00004
Se11 -0.00003 0.00026 0.00040
Se12 0.00019 0.00032 0.00036
Se13 -0.00098 -0.00435 -0.00481
Se14 -0.00087 -0.00296 -0.00147
Se15 0.00003 0.00028 0.00029
Se16 0.00000 0.00156 0.00079
Se17 0.00065 -0.00185 0.00036
Se18 0.00009 0.00000 0.00043
Se19 0.00028 -0.00024 0.00109
Se20 -0.00037 -0.01252 -0.01254
Se21 -0.00010 0.00002 -0.00006
Se22 0.00026 0.00070 0.00037
Se23 -0.00125 0.09339 -0.00479
Se24 -0.00032 -0.00386 0.00242

Se23 moved by -0.00004 -0.00219 0.01484; energy -165090.917773
F1 -0.00065 0.00018 0.00065
F2 0.00040 -0.00017 0.00074
Si1 -0.00012 0.00029 -0.00098
Si2 -0.00003 -0.00034 -0.00105
Si3 -0.00033 -0.00022 -0.00110
Si4 -0.00025 0.00009 -0.00022
Si5 -0.00007 0.00071 0.00210
Si6 -0.00114 -0.03153 0.16493
Si7 -0.00039 0.00136 -0.00013
Si8 0.00003 -0.00128 -0.00133
Fe1 -0.00009 -0.00065 -0.00072
Fe2 -0.00065 -0.00053 -0.00007
Fe3 0.00044 -0.00022 -0.00131
Fe4 -0.00040 0.00007 0.00051
Fe5 0.00143 0.00262 0.00704
Fe6 -0.00010 -0.00039 0.00074
Se1 -0.00011 0.00099 -0.00040
Se2 0.00023 0.00006 0.00066
Se3 -0.00016 -0.00012 0.00080
Se4 0.00010 0.00079 0.00084
Se5 0.00005 0.00019 0.00065
Se6 0.00026 -0.00108 0.01247
Se7 0.00056 0.00015 0.00042
Se8 0.00066 -0.00078 0.00009
Se9 -0.00021 -0.00034 0.00042
Se10 -0.00008 0.00053 -0.00009
Se11 -0.00003 0.00034 0.00037
Se12 0.00017 0.00057 0.00058
Se13 0.00001 0.01338 0.01037
Se14 -0.00061 0.00079 0.00039
Se15 0.00007 0.00086 -0.00010
Se16 0.00001 0.00093 0.00039
Se17 0.00078 -0.00167 0.00008
Se18 0.00010 0.00003 0.00043
Se19 0.00019 -0.00101 0.00267
Se20 -0.00207 0.00104 0.00719
Se21 -0.00012 -0.00046 -0.00016
Se22 0.00026 0.00048 0.00012
Se23 0.00180 0.02101 -0.21175
Se24 0.00002 -0.00666 0.00377

Se23 moved by 0.00004 0.00219 -0.01484; energy -165090.917816
F1 -0.00065 0.00038 0.00043
F2 0.00041 0.00052 0.00110
Si1 -0.00008 -0.00083 -0.00102
Si2 -0.00002 -0.00036 -0.00103
Si3 -0.00039 0.00142 0.00165
Si4 -0.00024 -0.00282 -0.00153
Si5 0.00078 -0.00033 -0.00197
Si6 0.00123 0.02955 -0.15509
Si7 -0.00038 -0.00038 0.00024
Si8 0.00002 -0.00240 -0.00126
Fe1 -0.00011 -0.00016 0.00040
Fe2 -0.00064 -0.00043 -0.00007
Fe3 0.00041 -0.00088 0.00095
Fe4 -0.00028 0.00018 -0.00028
Fe5 -0.00053 -0.00295 -0.00923
Fe6 -0.00011 -0.00026 -0.00122
Se1 -0.00011 0.00105 -0.00061
Se2 0.00023 0.00027 -0.00032
Se3 -0.00013 0.00017 0.00015
Se4 0.00009 0.00110 -0.00064
Se5 0.00004 0.00021 0.00041
Se6 0.00052 0.00005 -0.01233
Se7 0.00067 -0.00079 -0.00070
Se8 0.00067 -0.00108 0.00055
Se9 -0.00020 -0.00021 -0.00073
Se10 -0.00009 0.00138 0.00022
Se11 -0.00003 0.00017 0.00033
Se12 0.00015 0.00088 0.00002
Se13 -0.00037 -0.01136 -0.01035
Se14 -0.00064 -0.00114 -0.00015
Se15 0.00003 -0.00027 0.00083
Se16 0.00002 0.00156 0.00081
Se17 0.00057 0.00022 0.00003
Se18 0.00009 0.00006 0.00042
Se19 0.00012 0.00032 -0.00283
Se20 0.00098 -0.00165 -0.00654
Se21 -0.00008 0.00045 0.00021
Se22 0.00027 0.00065 0.00053
Se23 -0.00128 -0.01884 0.20178
Se24 -0.00095 0.00653 -0.00315

Se24 moved by 0.01500 0.00000 0.00006; energy -165090.919230
F1 -0.00068 0.00028 0.00045
F2 0.00048 0.00017 0.00106
Si1 -0.00010 -0.00025 -0.00098
Si2 -0.00003 -0.00047 -0.00088
Si3 -0.00036 0.00056 0.00023
Si4 -0.00025 -0.00128 -0.00105
Si5 0.00813 -0.00366 -0.00079
Si6 0.00032 -0.00038 -0.00224
Si7 -0.00066 0.00028 0.00025
Si8 0.00008 -0.00171 -0.00117
Fe1 -0.00010 -0.00044 -0.00018
Fe2 -0.00064 -0.00056 -0.00004
Fe3 0.00042 -0.00052 -0.00025
Fe4 -0.00007 0.00002 0.00016
Fe5 0.00122 -0.00063 -0.00270
Fe6 -0.00010 -0.00035 -0.00005
Se1 -0.00011 0.00110 -0.00057
Se2 0.00024 0.00017 0.00018
Se3 -0.00015 0.00002 0.00048
Se4 0.00013 0.00091 0.00017
Se5 0.00005 0.00022 0.00052
Se6 0.00077 -0.00030 0.00018
Se7 0.00061 -0.00030 -0.00012
Se8 0.00067 -0.00089 0.00037
Se9 -0.00018 -0.00028 -0.00014
Se10 -0.00008 0.00091 0.00009
Se11 -0.00002 0.00029 0.00025
Se12 0.00016 0.00072 0.00029
Se13 0.00064 0.00120 -0.00025
Se14 -0.00128 0.00000 0.00004
Se15 0.00578 0.00071 0.00040
Se16 0.00005 0.00117 0.00057
Se17 -0.00143 -0.00038 -0.00023
Se18 0.00012 0.00009 0.00040
Se19 0.00081 -0.00041 -0.00027
Se20 0.00065 0.00034 0.00064
Se21 -0.00053 0.00005 -0.00001
Se22 0.00006 0.00054 0.00036
Se23 0.00209 0.00010 0.00168
Se24 -0.01670 0.00295 0.00312

Se24 moved by -0.01500 0.00000 -0.00006; energy -165090.919226
F1 -0.00061 0.00025 0.00065
F2 0.00034 0.00020 0.00075
Si1 -0.00009 -0.00029 -0.00104
Si2 -0.00002 -0.00020 -0.00124
Si3 -0.00035 0.00067 0.00035
Si4 -0.00025 -0.00150 -0.00068
Si5 -0.00733 0.00301 0.00072
Si6 -0.00015 0.00063 0.00012
Si7 -0.00012 0.00072 -0.00015
Si8 -0.00003 -0.00189 -0.00144
Fe1 -0.00011 -0.00037 -0.00014
Fe2 -0.00064 -0.00038 -0.00011
Fe3 0.00044 -0.00059 -0.00010
Fe4 -0.00063 0.00024 0.00009
Fe5 -0.00022 0.00029 0.00037
Fe6 -0.00012 -0.00029 -0.00039
Se1 -0.00012 0.00092 -0.00042
Se2 0.00022 0.00016 0.00015
Se3 -0.00014 0.00003 0.00047
Se4 0.00005 0.00100 0.00001
Se5 0.00004 0.00017 0.00054
Se6 0.00000 -0.00060 -0.00043
Se7 0.00062 -0.00036 -0.00016
Se8 0.00067 -0.00098 0.00025
Se9 -0.00024 -0.00028 -0.00018
Se10 -0.00009 0.00101 0.00004
Se11 -0.00004 0.00021 0.00047
Se12 0.00016 0.00074 0.00031
Se13 -0.00099 0.00065 -0.00010
Se14 -0.00002 -0.00038 0.00020
Se15 -0.00564 -0.00004 0.00037
Se16 -0.00002 0.00127 0.00063
Se17 0.00283 -0.00111 0.00034
Se18 0.00008 -0.00002 0.00047
Se19 -0.00050 -0.00032 0.00016
Se20 -0.00172 -0.00083 0.00019
Se21 0.00032 -0.00007 0.00006
Se22 0.00047 0.00058 0.00028
Se23 -0.00176 -0.00012 0.00062
Se24 0.01569 -0.00216 -0.00204

Se24 moved by -0.00198 0.01487 0.00000; energy -165090.917786
F1 -0.00064 0.00039 0.00008
F2 0.00038 -0.00001 0.00477
Si1 -0.00011 -0.00045 -0.00080
Si2 -0.00003 -0.00192 0.00096
Si3 -0.00033 0.00026 0.00010
Si4 -0.00023 -0.00051 -0.00537
Si5 -0.00337 0.16807 0.03571
Si6 -0.00004 0.00130 0.00139
Si7 -0.00029 -0.00216 0.00168
Si8 0.00001 -0.00144 -0.00049
Fe1 -0.00011 -0.00050 -0.00016
Fe2 -0.00064 -0.00138 0.00028
Fe3 0.00043 -0.00034 -0.00060
Fe4 -0.00013 -0.00347 0.00105
Fe5 0.00129 0.00880 -0.01876
Fe6 -0.00014 -0.00125 0.00087
Se1 -0.00011 0.00185 -0.00128
Se2 0.00023 0.00015 0.00022
Se3 -0.00015 0.00006 0.00040
Se4 0.00009 0.00047 0.00083
Se5 0.00004 0.00048 0.00051
Se6 0.00028 -0.00028 -0.00153
Se7 0.00059 -0.00018 -0.00016
Se8 0.00065 -0.00055 0.00099
Se9 -0.00023 -0.00021 -0.00003
Se10 -0.00008 0.00051 0.00077
Se11 -0.00003 0.00067 -0.00090
Se12 0.00017 0.00076 0.00018
Se13 -0.00067 0.00077 0.00012
Se14 -0.00043 0.00097 -0.00115
Se15 -0.00053 0.01875 0.00486
Se16 -0.00001 0.00096 0.00033
Se17 0.00039 0.01447 -0.00509
Se18 0.00009 0.00083 0.00003
Se19 0.00001 0.00332 -0.00058
Se20 -0.00081 0.00264 0.00005
Se21 0.00000 0.00261 -0.00063
Se22 0.00030 0.00087 0.00026
Se23 -0.00014 0.00367 -0.00499
Se24 0.00426 -0.21899 -0.01390

Se24 moved by 0.00198 -0.01487 0.00000; energy -165090.917739
F1 -0.00065 0.00016 0.00105
F2 0.00043 0.00037 -0.00297
Si1 -0.00008 -0.00010 -0.00122
Si2 -0.00002 0.00130 -0.00312
Si3 -0.00039 0.00100 0.00052
Si4 -0.00026 -0.00227 0.00365
Si5 0.00413 -0.15596 -0.03318
Si6 0.00021 -0.00109 -0.00341
Si7 -0.00047 0.00340 -0.00182
Si8 0.00004 -0.00229 -0.00215
Fe1 -0.00010 -0.00031 -0.00014
Fe2 -0.00064 0.00047 -0.00043
Fe3 0.00042 -0.00077 0.00029
Fe4 -0.00053 0.00374 -0.00078
Fe5 -0.00032 -0.00918 0.01719
Fe6 -0.00008 0.00062 -0.00139
Se1 -0.00011 0.00014 0.00031
Se2 0.00023 0.00019 0.00010
Se3 -0.00013 -0.00001 0.00055
Se4 0.00010 0.00144 -0.00067
Se5 0.00005 -0.00009 0.00056
Se6 0.00050 -0.00060 0.00125
Se7 0.00065 -0.00049 -0.00014
Se8 0.00068 -0.00134 -0.00038
Se9 -0.00019 -0.00036 -0.00030
Se10 -0.00008 0.00142 -0.00064
Se11 -0.00003 -0.00018 0.00165
Se12 0.00015 0.00070 0.00042
Se13 0.00033 0.00102 -0.00046
Se14 -0.00082 -0.00152 0.00151
Se15 0.00061 -0.01768 -0.00390
Se16 0.00004 0.00156 0.00087
Se17 0.00095 -0.01538 0.00489
Se18 0.00010 -0.00077 0.00083
Se19 0.00031 -0.00420 0.00055
Se20 -0.00031 -0.00303 0.00063
Se21 -0.00020 -0.00270 0.00075
Se22 0.00023 0.00029 0.00038
Se23 0.00051 -0.00375 0.00727
Se24 -0.00522 0.20625 0.01189

Se24 moved by -0.00004 -0.00219 0.01484; energy -165090.918709
F1 -0.00064 0.00027 0.00081
F2 0.00039 0.00031 0.00247
Si1 -0.00011 -0.00027 -0.00094
Si2 -0.00003 -0.00052 -0.00094
Si3 -0.00033 0.00017 -0.00026
Si4 -0.00025 -0.00105 -0.00294
Si5 -0.00093 0.00328 0.02143
Si6 0.00013 -0.00162 -0.00468
Si7 -0.00043 0.00063 0.00159
Si8 0.00002 -0.00193 -0.00068
Fe1 -0.00010 -0.00043 -0.00031
Fe2 -0.00064 -0.00063 -0.00005
Fe3 0.00045 -0.00050 -0.00072
Fe4 -0.00061 -0.00092 0.00417
Fe5 0.00018 -0.01832 0.05227
Fe6 -0.00010 -0.00047 0.00099
Se1 -0.00012 0.00114 -0.00056
Se2 0.00023 0.00008 0.00042
Se3 -0.00015 0.00002 0.00053
Se4 0.00008 0.00072 0.00081
Se5 0.00004 0.00032 0.00057
Se6 0.00031 -0.00044 0.00097
Se7 0.00059 -0.00015 0.00011
Se8 0.00066 -0.00085 0.00033
Se9 -0.00023 -0.00018 0.00023
Se10 -0.00008 0.00071 0.00035
Se11 -0.00002 0.00035 0.00021
Se12 0.00016 0.00076 0.00040
Se13 -0.00046 0.00471 0.00030
Se14 -0.00083 0.00024 -0.00150
Se15 -0.00013 0.01021 -0.00234
Se16 0.00003 0.00146 0.00037
Se17 0.00140 -0.01377 -0.00047
Se18 0.00012 0.00021 0.00030
Se19 0.00001 0.00020 -0.00041
Se20 -0.00028 -0.00081 0.00896
Se21 -0.00013 -0.00080 -0.00054
Se22 0.00031 0.00086 0.00122
Se23 -0.00069 -0.00280 0.00522
Se24 0.00217 0.01979 -0.08770

Se24 moved by 0.00004 0.00219 -0.01484; energy -165090.918666
F1 -0.00065 0.00029 0.00024
F2 0.00042 0.00006 -0.00060
Si1 -0.00009 -0.00027 -0.00106
Si2 -0.00002 -0.00020 -0.00111
Si3 -0.00038 0.00103 0.00082
Si4 -0.00025 -0.00170 0.00112
Si5 0.00163 -0.00416 -0.02139
Si6 0.00002 0.00173 0.00213
Si7 -0.00033 0.00043 -0.00153
Si8 0.00004 -0.00171 -0.00190
Fe1 -0.00010 -0.00039 -0.00001
Fe2 -0.00064 -0.00035 -0.00008
Fe3 0.00040 -0.00061 0.00036
Fe4 -0.00005 0.00119 -0.00394
Fe5 0.00077 0.01624 -0.05101
Fe6 -0.00012 -0.00020 -0.00139
Se1 -0.00011 0.00091 -0.00046
Se2 0.00023 0.00025 -0.00008
Se3 -0.00014 0.00003 0.00043
Se4 0.00011 0.00117 -0.00059
Se5 0.00005 0.00009 0.00049
Se6 0.00044 -0.00043 -0.00111
Se7 0.00065 -0.00049 -0.00039
Se8 0.00067 -0.00101 0.00032
Se9 -0.00019 -0.00037 -0.00054
Se10 -0.00008 0.00120 -0.00021
Se11 -0.00004 0.00017 0.00047
Se12 0.00016 0.00069 0.00019
Se13 0.00015 -0.00262 -0.00063
Se14 -0.00041 -0.00064 0.00174
Se15 0.00021 -0.00956 0.00301
Se16 0.00000 0.00100 0.00081
Se17 -0.00008 0.01261 0.00046
Se18 0.00007 -0.00012 0.00054
Se19 0.00030 -0.00090 0.00035
Se20 -0.00079 0.00047 -0.00793
Se21 -0.00007 0.00076 0.00060
Se22 0.00022 0.00025 -0.00066
Se23 0.00099 0.00282 -0.00282
Se24 -0.00298 -0.01767 0.08534
```

The force constants are Φ(iα, jβ) = −ΔF(jβ)/Δu(iα), with the forces at rest taken off. In the first cell the force on F1 changes by -0.02370 eV/Å along its shift, so its spring that way is 0.02370/0.015 = 1.580 eV/Å² from this one sense. The two senses are averaged, and symmetry supplies the other atoms.

An exact Φ is symmetric, and each row sums to zero over the atoms, since moving the whole crystal costs nothing. The raw one is asymmetric by 0.00064 eV/Å² in root mean square and 0.021 at most, and its sums miss zero by up to 0.00064. Both faults were taken out. That repair, weighted by the masses and applied to a mode's eigenvector, measures the mode's noise, which is taken as no less than the root-mean-square asymmetry divided by the mode's mean mass, weighted by the squared displacements. For the lowest mode its size is 4.45e-05 eV/Å²/amu, which is worth 521.47 × √4.45e-05 = 3.5 cm⁻¹. A mode whose frequency is under its own noise can't be told from zero.

Each site's own block of Φ gives the springs that hold it when all other atoms stand still, and the frequencies at which it would rattle alone:

| Site | Atoms | Principal springs (eV/Å²) | Lone frequencies (cm⁻¹) |
| --- | --- | --- | --- |
| F1 | 1 | 1.58 2.31 33.34 | 150 182 691 |
| F2 | 1 | 1.77 2.35 32.33 | 159 184 680 |
| Si1 | 1 | 8.54 17.35 18.28 | 288 410 421 |
| Si2 | 1 | 9.84 12.47 21.66 | 309 347 458 |
| Si3 | 1 | 7.85 16.32 18.57 | 276 397 424 |
| Si4 | 1 | 9.74 21.92 38.26 | 307 461 609 |
| Si5 | 1 | 7.67 16.05 19.25 | 272 394 432 |
| Si6 | 1 | 9.46 12.05 21.45 | 303 342 456 |
| Si7 | 1 | 7.88 17.80 18.78 | 276 415 426 |
| Si8 | 1 | 9.58 21.59 39.37 | 305 457 617 |
| Fe1 | 1 | 2.89 5.17 7.88 | 119 159 196 |
| Fe2 | 1 | 4.10 4.79 6.99 | 141 153 184 |
| Fe3 | 1 | 2.22 5.27 7.83 | 104 160 195 |
| Fe4 | 1 | 2.21 5.38 8.21 | 104 162 200 |
| Fe5 | 1 | 4.16 5.28 6.34 | 142 160 176 |
| Fe6 | 1 | 2.23 4.87 7.92 | 104 154 196 |
| Se1 | 1 | 1.26 9.78 11.89 | 66 184 202 |
| Se2 | 1 | 3.09 5.78 14.43 | 103 141 223 |
| Se3 | 1 | 3.37 8.06 12.21 | 108 167 205 |
| Se4 | 1 | 3.42 5.81 15.91 | 109 141 234 |
| Se5 | 1 | 2.97 5.44 14.34 | 101 137 222 |
| Se6 | 1 | 1.85 8.78 12.79 | 80 174 210 |
| Se7 | 1 | 0.60 7.86 14.35 | 46 165 222 |
| Se8 | 1 | 2.70 5.10 9.81 | 96 133 184 |
| Se9 | 1 | 3.26 7.58 12.22 | 106 162 205 |
| Se10 | 1 | 3.12 9.48 13.35 | 104 181 214 |
| Se11 | 1 | 3.93 6.63 14.43 | 116 151 223 |
| Se12 | 1 | 4.48 4.86 14.52 | 124 129 224 |
| Se13 | 1 | 1.08 9.74 13.27 | 61 183 214 |
| Se14 | 1 | 2.71 5.66 14.29 | 97 140 222 |
| Se15 | 1 | 3.73 7.31 11.69 | 113 159 201 |
| Se16 | 1 | 2.60 5.34 15.85 | 95 136 234 |
| Se17 | 1 | 3.00 5.73 14.20 | 102 141 221 |
| Se18 | 1 | 2.18 9.70 13.18 | 87 183 213 |
| Se19 | 1 | 2.93 5.75 14.23 | 100 141 221 |
| Se20 | 1 | 2.83 5.02 11.57 | 99 131 200 |
| Se21 | 1 | 3.08 6.96 11.79 | 103 155 202 |
| Se22 | 1 | 3.33 9.11 13.11 | 107 177 212 |
| Se23 | 1 | 3.56 6.44 13.90 | 111 149 219 |
| Se24 | 1 | 1.07 5.88 14.36 | 61 142 222 |

### The modes

Dividing Φ by the square roots of the two masses gives the dynamical matrix, whose eigenvalues are the squared frequencies. Three are the crystal's rigid translations, which leaves 117 optical modes. The matrix was first split by the point group's representations, so that each mode has a label however close two frequencies lie. By symmetry the optical modes are 117A, allowed in both Raman and infrared spectra.

For the highest mode the eigenvalue is 2.9586 eV/Å²/amu, and 521.47 × √2.9586 = 897.0 cm⁻¹. The number of atoms that take part is the inverse of the sum of the squares of their shares of the kinetic energy.

| Mode | cm⁻¹ | THz | Symmetry | Allowed in | Atoms taking part | Kinetic energy and motion |
| --- | --- | --- | --- | --- | --- | --- |
| 1 | 5.3 | 0.16 | A | Raman and infrared | 14.2 | Se 75% |
| 2 | 15.1 | 0.45 | A | Raman and infrared | 22.4 | Se 75% |
| 3 | 18.0 | 0.54 | A | Raman and infrared | 20.0 | Se 78% |
| 4 | 19.5 | 0.59 | A | Raman and infrared | 18.9 | Se 74% |
| 5 | 24.4 | 0.73 | A | Raman and infrared | 13.7 | Se 79% |
| 6 | 24.9 | 0.75 | A | Raman and infrared | 22.8 | Se 78% |
| 7 | 26.8 | 0.80 | A | Raman and infrared | 16.2 | Se 79% |
| 8 | 30.3 | 0.91 | A | Raman and infrared | 14.2 | Se 75% |
| 9 | 32.7 | 0.98 | A | Raman and infrared | 16.2 | Se 77% |
| 10 | 34.9 | 1.05 | A | Raman and infrared | 17.4 | Se 78% |
| 11 | 36.4 | 1.09 | A | Raman and infrared | 24.4 | Se 75% |
| 12 | 37.1 | 1.11 | A | Raman and infrared | 16.8 | Se 77% |
| 13 | 38.9 | 1.17 | A | Raman and infrared | 22.4 | Se 75%, Fe 17% |
| 14 | 41.6 | 1.25 | A | Raman and infrared | 11.9 | Se 73%, Fe 20% |
| 15 | 43.0 | 1.29 | A | Raman and infrared | 2.2 | Se 92% |
| 16 | 44.1 | 1.32 | A | Raman and infrared | 15.9 | Se 81% |
| 17 | 47.8 | 1.43 | A | Raman and infrared | 16.0 | Se 71%, Fe 25% |
| 18 | 49.9 | 1.50 | A | Raman and infrared | 4.5 | Se 75% |
| 19 | 52.9 | 1.59 | A | Raman and infrared | 13.7 | Se 74% |
| 20 | 55.1 | 1.65 | A | Raman and infrared | 10.2 | Se 84% |
| 21 | 56.1 | 1.68 | A | Raman and infrared | 14.4 | Se 77% |
| 22 | 58.3 | 1.75 | A | Raman and infrared | 3.3 | Se 89% |
| 23 | 59.9 | 1.80 | A | Raman and infrared | 5.1 | Se 87% |
| 24 | 60.9 | 1.83 | A | Raman and infrared | 17.1 | Se 81% |
| 25 | 62.8 | 1.88 | A | Raman and infrared | 4.0 | Se 85% |
| 26 | 68.0 | 2.04 | A | Raman and infrared | 10.6 | Se 85% |
| 27 | 70.7 | 2.12 | A | Raman and infrared | 19.1 | Se 82% |
| 28 | 71.6 | 2.15 | A | Raman and infrared | 15.4 | Se 82% |
| 29 | 72.8 | 2.18 | A | Raman and infrared | 16.3 | Se 78% |
| 30 | 77.0 | 2.31 | A | Raman and infrared | 9.5 | Se 72% |
| 31 | 79.0 | 2.37 | A | Raman and infrared | 9.1 | Se 82% |
| 32 | 79.8 | 2.39 | A | Raman and infrared | 3.5 | Se 80% |
| 33 | 80.9 | 2.43 | A | Raman and infrared | 14.3 | Se 78% |
| 34 | 84.5 | 2.53 | A | Raman and infrared | 3.4 | Se 81% |
| 35 | 84.8 | 2.54 | A | Raman and infrared | 5.0 | Fe 47%, Se 46% |
| 36 | 86.9 | 2.61 | A | Raman and infrared | 4.1 | Se 81% |
| 37 | 94.8 | 2.84 | A | Raman and infrared | 5.3 | Fe 57%, Se 40% |
| 38 | 95.0 | 2.85 | A | Raman and infrared | 8.3 | Se 76% |
| 39 | 98.4 | 2.95 | A | Raman and infrared | 4.0 | Se 77%, Fe 15% |
| 40 | 100.6 | 3.02 | A | Raman and infrared | 6.4 | Se 73%, Fe 23% |
| 41 | 102.2 | 3.06 | A | Raman and infrared | 5.7 | Se 84% |
| 42 | 105.8 | 3.17 | A | Raman and infrared | 4.9 | Se 93% |
| 43 | 107.4 | 3.22 | A | Raman and infrared | 6.5 | Fe 47%, Se 44% |
| 44 | 109.8 | 3.29 | A | Raman and infrared | 5.5 | Se 90% |
| 45 | 111.5 | 3.34 | A | Raman and infrared | 9.2 | Se 89% |
| 46 | 111.6 | 3.35 | A | Raman and infrared | 6.5 | Se 91% |
| 47 | 112.0 | 3.36 | A | Raman and infrared | 12.8 | Se 84% |
| 48 | 112.8 | 3.38 | A | Raman and infrared | 10.4 | Se 90% |
| 49 | 113.0 | 3.39 | A | Raman and infrared | 10.5 | Se 86% |
| 50 | 118.7 | 3.56 | A | Raman and infrared | 10.0 | Se 60%, Fe 35% |
| 51 | 120.5 | 3.61 | A | Raman and infrared | 4.1 | Se 91% |
| 52 | 123.7 | 3.71 | A | Raman and infrared | 6.9 | Se 79% |
| 53 | 126.1 | 3.78 | A | Raman and infrared | 5.0 | Se 50%, Fe 46% |
| 54 | 129.3 | 3.88 | A | Raman and infrared | 9.9 | Se 67%, Fe 27% |
| 55 | 131.5 | 3.94 | A | Raman and infrared | 6.8 | Se 67%, Fe 27% |
| 56 | 137.3 | 4.12 | A | Raman and infrared | 8.2 | Se 74%, Fe 16% |
| 57 | 143.6 | 4.31 | A | Raman and infrared | 7.7 | Se 84% |
| 58 | 148.6 | 4.45 | A | Raman and infrared | 11.9 | Se 75% |
| 59 | 150.8 | 4.52 | A | Raman and infrared | 2.8 | Se 91% |
| 60 | 154.2 | 4.62 | A | Raman and infrared | 3.0 | Se 89% |
| 61 | 156.9 | 4.70 | A | Raman and infrared | 8.1 | Se 81% |
| 62 | 161.3 | 4.84 | A | Raman and infrared | 5.9 | Se 89% |
| 63 | 164.8 | 4.94 | A | Raman and infrared | 4.7 | Se 95% |
| 64 | 167.5 | 5.02 | A | Raman and infrared | 2.4 | F 60%, Se 24% |
| 65 | 171.3 | 5.14 | A | Raman and infrared | 4.0 | Se 79% |
| 66 | 172.3 | 5.17 | A | Raman and infrared | 2.8 | Fe 53%, Se 41% |
| 67 | 173.9 | 5.21 | A | Raman and infrared | 2.8 | F 56%, Se 35% |
| 68 | 174.8 | 5.24 | A | Raman and infrared | 7.7 | Se 67%, F 18% |
| 69 | 177.0 | 5.31 | A | Raman and infrared | 2.5 | Fe 61%, Se 28% |
| 70 | 181.0 | 5.43 | A | Raman and infrared | 1.8 | Fe 73%, Se 27% |
| 71 | 181.4 | 5.44 | A | Raman and infrared | 2.1 | Fe 63%, Se 37% |
| 72 | 186.0 | 5.58 | A | Raman and infrared | 1.8 | Fe 73%, Se 27% |
| 73 | 189.6 | 5.68 | A | Raman and infrared | 5.5 | Se 49%, Fe 49% |
| 74 | 190.5 | 5.71 | A | Raman and infrared | 5.5 | Fe 50%, Se 48% |
| 75 | 195.2 | 5.85 | A | Raman and infrared | 3.0 | Fe 52%, Se 48% |
| 76 | 200.6 | 6.01 | A | Raman and infrared | 2.6 | F 59%, Se 30% |
| 77 | 203.0 | 6.09 | A | Raman and infrared | 3.4 | F 51%, Se 35% |
| 78 | 205.8 | 6.17 | A | Raman and infrared | 3.2 | Fe 54%, Se 39% |
| 79 | 212.8 | 6.38 | A | Raman and infrared | 8.5 | Se 48%, Fe 48% |
| 80 | 216.2 | 6.48 | A | Raman and infrared | 7.9 | Se 91% |
| 81 | 216.4 | 6.49 | A | Raman and infrared | 9.1 | Se 86% |
| 82 | 217.5 | 6.52 | A | Raman and infrared | 6.9 | Fe 57%, Se 38% |
| 83 | 218.4 | 6.55 | A | Raman and infrared | 6.1 | Fe 62%, Se 32% |
| 84 | 220.6 | 6.61 | A | Raman and infrared | 7.3 | Se 63%, Fe 36% |
| 85 | 222.0 | 6.66 | A | Raman and infrared | 4.7 | Se 83%, Fe 16% |
| 86 | 226.2 | 6.78 | A | Raman and infrared | 6.0 | Se 84%, Fe 15% |
| 87 | 228.6 | 6.85 | A | Raman and infrared | 6.1 | Se 54%, Fe 45% |
| 88 | 229.8 | 6.89 | A | Raman and infrared | 4.2 | Se 86% |
| 89 | 237.8 | 7.13 | A | Raman and infrared | 4.7 | Se 72%, Fe 27% |
| 90 | 260.5 | 7.81 | A | Raman and infrared | 2.2 | Se 97%; stretches Se–Se |
| 91 | 279.3 | 8.37 | A | Raman and infrared | 2.1 | Se 97%; stretches Se–Se |
| 92 | 296.7 | 8.89 | A | Raman and infrared | 4.2 | Se 46%, Si 28%, F 25% |
| 93 | 296.8 | 8.90 | A | Raman and infrared | 4.2 | Se 46%, Si 28%, F 25% |
| 94 | 305.5 | 9.16 | A | Raman and infrared | 2.5 | Si 79%, Se 21%; stretches Si–Se |
| 95 | 306.6 | 9.19 | A | Raman and infrared | 2.4 | Si 80%, Se 20%; stretches Si–Se |
| 96 | 310.4 | 9.31 | A | Raman and infrared | 1.6 | Si 78%, Se 22%; stretches Si–Se |
| 97 | 322.6 | 9.67 | A | Raman and infrared | 1.5 | Si 78%, Se 22%; stretches Si–Se |
| 98 | 340.4 | 10.21 | A | Raman and infrared | 1.5 | Si 79%, Se 20%; stretches Si–Se |
| 99 | 340.9 | 10.22 | A | Raman and infrared | 1.5 | Si 78%, Se 22%; stretches Si–Se |
| 100 | 344.6 | 10.33 | A | Raman and infrared | 1.5 | Si 78%, Se 21%; stretches Si–Se |
| 101 | 349.3 | 10.47 | A | Raman and infrared | 1.6 | Si 77%, Se 23%; stretches Si–Se |
| 102 | 379.5 | 11.38 | A | Raman and infrared | 1.6 | Si 79%, Se 21%; stretches Si–Se |
| 103 | 386.4 | 11.58 | A | Raman and infrared | 1.6 | Si 79%, Se 21%; stretches Si–Se |
| 104 | 433.7 | 13.00 | A | Raman and infrared | 1.8 | Si 81%, Se 19%; stretches Si–Se |
| 105 | 435.8 | 13.06 | A | Raman and infrared | 1.9 | Si 82%, Se 18%; stretches Si–Se |
| 106 | 446.9 | 13.40 | A | Raman and infrared | 1.9 | Si 83%, Se 17%; stretches Si–Se |
| 107 | 457.7 | 13.72 | A | Raman and infrared | 1.7 | Si 82%, Se 18%; stretches Si–Se |
| 108 | 458.4 | 13.74 | A | Raman and infrared | 3.0 | Si 83%, Se 17%; stretches Si–Se |
| 109 | 463.4 | 13.89 | A | Raman and infrared | 2.6 | Si 83%, Se 17%; stretches Si–Se |
| 110 | 470.6 | 14.11 | A | Raman and infrared | 3.0 | Si 82%, Se 18%; stretches Si–Se |
| 111 | 475.4 | 14.25 | A | Raman and infrared | 2.6 | Si 83%, Se 17%; stretches Si–Se |
| 112 | 491.9 | 14.75 | A | Raman and infrared | 1.7 | Si 85%, Se 15%; stretches Si–Se |
| 113 | 493.7 | 14.80 | A | Raman and infrared | 2.2 | Si 84%, Se 15%; stretches Si–Se |
| 114 | 506.0 | 15.17 | A | Raman and infrared | 2.4 | Si 83%, Se 15%; stretches Si–Se |
| 115 | 507.9 | 15.23 | A | Raman and infrared | 1.9 | Si 83%, Se 16%; stretches Si–Se |
| 116 | 882.6 | 26.46 | A | Raman and infrared | 2.0 | F 56%, Si 44%; stretches Si–F |
| 117 | 897.0 | 26.89 | A | Raman and infrared | 2.0 | F 56%, Si 44%; stretches Si–F |

The force constants give a real mode at 5.3 cm⁻¹ (A), and freezing it in gives 10.8 cm⁻¹ at the usual settings, 8.1 cm⁻¹ on the finer k-mesh and 10.8 cm⁻¹ at the higher cutoff.

Its tests and its noise come to 6.3 cm⁻¹ in quadrature, which is at least the size of its frequency, so it has no error bar.

The eigenvectors of the lowest and highest modes follow, weighted by mass and of unit length, with one partner of any degenerate set:

| Atom | 5 cm⁻¹ (A) | 15 cm⁻¹ (A) | 18 cm⁻¹ (A) | 883 cm⁻¹ (A) | 897 cm⁻¹ (A) |
| --- | --- | --- | --- | --- | --- |
| F1 | -0.130 -0.002 0.004 | -0.002 0.097 0.158 | -0.032 0.007 0.004 | 0.000 -0.004 0.008 | 0.003 0.328 -0.674 |
| F2 | 0.047 0.001 -0.002 | -0.003 0.008 -0.041 | 0.062 -0.004 0.000 | -0.002 0.072 0.746 | 0.000 0.001 0.009 |
| Si1 | 0.045 0.000 -0.001 | -0.003 0.066 -0.061 | 0.129 -0.001 -0.002 | 0.000 0.002 0.000 | 0.000 -0.001 -0.004 |
| Si2 | 0.000 -0.002 -0.001 | 0.002 0.062 -0.051 | 0.049 0.003 -0.001 | 0.000 -0.001 0.001 | 0.000 0.005 0.005 |
| Si3 | 0.044 0.001 -0.002 | -0.002 0.066 -0.021 | 0.107 -0.001 0.000 | 0.000 0.001 0.002 | 0.000 0.006 0.000 |
| Si4 | 0.057 0.001 -0.002 | -0.004 0.021 -0.051 | 0.092 -0.004 0.000 | 0.003 -0.074 -0.657 | 0.000 -0.001 -0.008 |
| Si5 | 0.053 0.003 -0.005 | 0.004 -0.125 -0.029 | -0.085 -0.002 -0.001 | 0.000 0.012 0.009 | 0.000 0.002 0.000 |
| Si6 | 0.127 -0.001 -0.004 | 0.001 -0.027 0.098 | -0.182 0.002 0.004 | 0.000 -0.003 0.001 | 0.000 0.000 -0.001 |
| Si7 | -0.214 -0.001 0.009 | 0.003 -0.098 0.016 | -0.050 -0.002 -0.004 | 0.000 -0.003 0.002 | 0.000 0.003 -0.002 |
| Si8 | -0.162 -0.002 0.005 | -0.002 0.068 0.167 | -0.042 0.005 0.004 | 0.000 0.004 -0.007 | -0.003 -0.276 0.600 |
| Fe1 | 0.061 0.001 -0.002 | -0.002 0.092 -0.070 | 0.173 -0.001 -0.002 | 0.000 0.001 0.001 | 0.000 0.000 -0.001 |
| Fe2 | 0.009 0.000 -0.002 | 0.002 0.125 -0.054 | 0.092 0.003 -0.002 | 0.000 0.000 0.000 | 0.000 0.002 -0.002 |
| Fe3 | 0.076 0.004 -0.003 | -0.006 0.079 -0.068 | 0.151 -0.009 0.003 | 0.000 -0.002 0.010 | 0.000 0.000 0.000 |
| Fe4 | -0.137 0.001 0.011 | 0.006 -0.187 -0.068 | -0.082 -0.004 -0.007 | 0.000 -0.001 0.001 | 0.000 0.001 0.000 |
| Fe5 | 0.172 -0.002 -0.007 | 0.004 -0.138 0.032 | -0.250 0.003 0.009 | 0.000 0.000 0.001 | 0.000 0.000 0.000 |
| Fe6 | -0.264 -0.003 0.007 | 0.000 -0.007 0.132 | -0.070 0.002 -0.001 | 0.000 0.000 0.000 | 0.000 0.007 -0.007 |
| Se1 | -0.005 -0.002 0.001 | 0.002 0.113 -0.060 | 0.101 0.005 -0.002 | 0.000 0.001 -0.001 | 0.000 -0.001 0.000 |
| Se2 | 0.068 0.001 -0.003 | -0.002 0.091 -0.054 | 0.191 -0.001 -0.001 | 0.000 0.000 -0.001 | 0.000 -0.001 -0.001 |
| Se3 | 0.075 0.001 -0.002 | -0.004 0.109 -0.103 | 0.217 0.000 -0.004 | 0.000 0.000 0.000 | 0.000 0.000 0.001 |
| Se4 | 0.097 0.002 -0.003 | -0.007 0.053 -0.059 | 0.157 -0.007 0.002 | 0.000 -0.014 0.007 | 0.000 0.000 0.000 |
| Se5 | 0.075 0.000 -0.002 | -0.003 0.114 -0.099 | 0.216 0.000 -0.003 | 0.000 -0.001 0.000 | 0.000 -0.001 0.001 |
| Se6 | 0.214 -0.001 -0.005 | 0.002 0.004 0.239 | -0.308 0.004 0.006 | 0.000 0.000 0.000 | 0.000 0.000 0.000 |
| Se7 | 0.078 0.001 -0.002 | -0.010 0.116 -0.056 | 0.234 -0.002 -0.001 | 0.000 0.000 -0.001 | 0.000 -0.002 0.000 |
| Se8 | 0.012 0.000 0.002 | 0.000 0.137 -0.058 | 0.123 0.004 -0.002 | 0.000 0.000 0.001 | 0.000 -0.001 0.000 |
| Se9 | 0.074 0.001 -0.003 | -0.003 0.115 -0.035 | 0.179 -0.001 0.000 | 0.000 0.000 -0.001 | 0.000 -0.001 0.001 |
| Se10 | 0.094 0.001 -0.003 | -0.007 0.041 -0.096 | 0.157 -0.007 -0.001 | 0.000 0.025 0.011 | 0.000 0.000 0.000 |
| Se11 | 0.010 0.000 -0.004 | 0.003 0.135 -0.098 | 0.100 0.004 -0.001 | 0.000 0.000 0.000 | 0.000 -0.001 -0.001 |
| Se12 | 0.085 0.001 -0.002 | -0.006 0.109 -0.088 | 0.196 -0.001 0.000 | 0.000 -0.001 -0.001 | 0.000 0.001 0.001 |
| Se13 | 0.193 -0.002 -0.006 | -0.002 0.017 0.046 | -0.247 0.004 0.006 | 0.000 0.000 -0.002 | 0.000 0.000 0.000 |
| Se14 | -0.322 0.004 0.016 | 0.006 -0.255 -0.021 | -0.085 -0.006 -0.008 | 0.000 0.000 -0.001 | 0.000 -0.001 0.001 |
| Se15 | 0.093 0.004 -0.008 | 0.007 -0.182 -0.066 | -0.140 -0.002 -0.003 | 0.000 -0.003 -0.001 | 0.000 0.000 0.000 |
| Se16 | -0.287 -0.004 0.009 | -0.002 0.119 0.151 | -0.080 0.009 -0.001 | 0.000 0.000 0.000 | 0.000 0.014 0.000 |
| Se17 | -0.003 0.006 -0.005 | 0.008 -0.241 -0.070 | -0.103 -0.008 -0.004 | 0.000 0.000 -0.003 | 0.000 0.000 0.000 |
| Se18 | -0.001 -0.003 -0.003 | 0.003 0.071 -0.100 | 0.076 0.005 -0.001 | 0.000 0.000 0.000 | 0.000 -0.001 -0.001 |
| Se19 | -0.341 -0.001 0.006 | 0.002 -0.162 0.161 | -0.085 -0.003 0.000 | 0.000 0.001 0.000 | 0.000 -0.001 0.000 |
| Se20 | 0.182 -0.002 -0.004 | 0.003 -0.077 -0.039 | -0.250 0.003 0.004 | 0.000 0.002 0.001 | 0.000 0.000 0.000 |
| Se21 | -0.358 -0.005 0.017 | 0.004 -0.102 -0.006 | -0.083 0.000 -0.008 | 0.000 0.000 0.000 | 0.000 -0.001 0.001 |
| Se22 | -0.269 -0.004 0.009 | -0.004 0.032 0.332 | -0.069 0.004 0.009 | 0.000 0.000 0.000 | 0.000 -0.015 -0.022 |
| Se23 | 0.218 -0.002 -0.006 | 0.003 -0.182 0.140 | -0.318 0.004 0.006 | 0.000 -0.001 0.000 | 0.000 0.000 0.000 |
| Se24 | 0.159 0.004 -0.003 | 0.008 -0.220 0.020 | -0.213 -0.006 0.006 | 0.000 -0.005 -0.002 | 0.000 -0.001 0.000 |

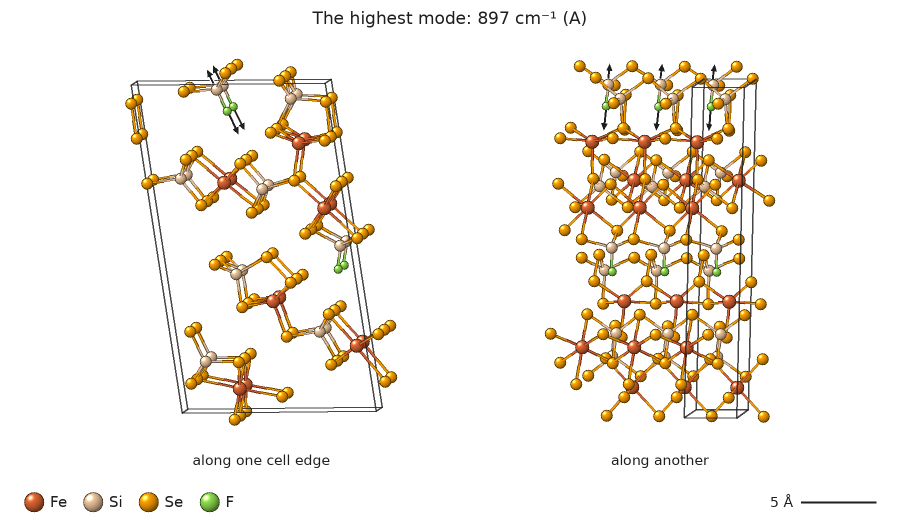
The highest mode of polymorph S28 of Fe3Si4Se12F, at 897 cm⁻¹ (A). Its kinetic energy and motion: F 56%, Si 44%; stretches Si–F. The arrows give the atoms' displacements, much enlarged and seen along two edges of the cell. Those under 15% of the largest are left out.

### Convergence and error bars

To test the settings, a mode was frozen in, by 0.03 Å for the atom that moves most, in both senses. The table has its normal coordinate Q in Å √amu, and the returned forces projected on it, in eV/(Å √amu). The frequency is 521.47 times the root of (F₋ − F₊)/2Q.

| Mode | k-mesh | Cutoff (eV) | Q | F₊ | F₋ | cm⁻¹ |
| --- | --- | --- | --- | --- | --- | --- |
| 5 cm⁻¹ (A) | 10×3×2 | 500 | 0.74341 | 0.000182 | 0.000824 | 10.84 |
| 5 cm⁻¹ (A) | 15×4×3 | 500 | 0.74341 | 0.000310 | 0.000671 | 8.13 |
| 5 cm⁻¹ (A) | 10×3×2 | 650 | 0.74341 | 0.000186 | 0.000818 | 10.75 |
| 897 cm⁻¹ (A) | 10×3×2 | 500 | 0.17444 | -0.602730 | 0.443437 | 903.02 |
| 897 cm⁻¹ (A) | 15×4×3 | 500 | 0.17444 | -0.610732 | 0.436297 | 903.39 |
| 897 cm⁻¹ (A) | 10×3×2 | 650 | 0.17444 | -0.601721 | 0.444790 | 903.17 |

So the mode at 5 cm⁻¹ (A) moves by 2.71 for the finer mesh, 0.08 for the higher cutoff, 5.56 for freezing the mode in place of single atoms and 1.04 for the noise in the force constants, and it gets no error bar, because these changes, added in quadrature to those from the size of the displacement and from the noise, come to at least the size of the frequency itself.

So the mode at 897 cm⁻¹ (A) moves by 0.37 for the finer mesh, 0.15 for the higher cutoff, 6.06 for freezing the mode in place of single atoms and 0.13 for the noise in the force constants, which add in quadrature to ±6.1 cm⁻¹.

A frozen mode moves its atoms further than the force constants' step does, so in a stiff bond the change from freezing it is largely that longer step's anharmonicity, and overstates the error.

The error bars are numerical, and rounded up. They leave out the functional's own error, which is usually the larger, and all effects of temperature.

### Against the learned potential

The search kept no frequencies for this cell, so they can't be compared.


```
Our DFT code, r²SCAN+rVV10+U with spin, the search for a lower electronic state: 40 atoms (P1 at rest), 5×2×1 k-points, 500 eV, 5.0 min on one NVIDIA H100 GPU
Our DFT code, r²SCAN+rVV10+U with spin, a relaxation of the cell and the atoms: 40 atoms (P1 at rest), 10×3×2 k-points, 500 eV, 3.5 min on one NVIDIA H100 GPU
Our DFT code, r²SCAN+rVV10+U with spin, the forces and stress at rest: 40 atoms (P1 at rest), 10×3×2 k-points, 500 eV, 16 s on one NVIDIA H100 GPU
Our DFT code, r²SCAN+rVV10+U with spin, the forces of a displaced cell: 40 atoms (P1 at rest), 10×3×2 k-points, 500 eV, 23 s (median of 240 runs) on one NVIDIA H100 GPU
Our DFT code, r²SCAN+rVV10+U with spin, the forces of a frozen mode: 40 atoms (P1 at rest), 10×3×2 k-points, 500 eV, 29 s (median of 4 runs) on one NVIDIA H100 GPU
Our DFT code, r²SCAN+rVV10+U with spin, the forces of a frozen mode: 40 atoms (P1 at rest), 15×4×3 k-points, 500 eV, 84 s (median of 4 runs) on one NVIDIA H100 GPU
Our DFT code, r²SCAN+rVV10+U with spin, the forces of a frozen mode: 40 atoms (P1 at rest), 10×3×2 k-points, 650 eV, 41 s (median of 4 runs) on one NVIDIA H100 GPU
```

### Limits

Only Γ was calculated, so these modes say nothing of distortions that enlarge the cell. They are harmonic, at 0 K.

### Stability against strain

The relaxed cell was strained in each of the six ways, in both senses, with the atoms held at their fractional places. The stress in GPa, positive in tension, and the forces in eV/Å are from r²SCAN+rVV10 with a Hubbard U of 4.16 eV on Fe on a mesh of 11×3×2 k-points. Shears are engineering strains, and tensors are listed as xx, yy, zz, yz, xz and xy. Our DFT code returned:

```
strain xx +1%
stress 1.2072 0.1758 0.1958 0.0527 0.0009 0.0045
F1 -0.00100 0.00497 0.01259
F2 0.00065 0.00880 0.02100
Si1 -0.00283 -0.00646 0.08612
Si2 -0.00091 0.00097 0.09565
Si3 0.00257 -0.05795 -0.08215
Si4 -0.00046 0.07480 0.01636
Si5 -0.00156 0.04957 0.05936
Si6 -0.00260 -0.09097 0.01379
Si7 -0.00012 -0.00908 -0.07071
Si8 -0.00084 0.03523 0.06171
Fe1 0.00015 -0.01145 0.00064
Fe2 -0.00207 0.02871 0.07052
Fe3 -0.00271 0.02152 -0.00803
Fe4 -0.00048 0.00348 -0.00778
Fe5 0.00814 -0.04389 -0.00464
Fe6 -0.00022 0.00482 -0.00044
Se1 -0.00073 -0.02621 0.02804
Se2 0.00188 -0.02260 -0.03668
Se3 0.00009 -0.01293 -0.09365
Se4 0.00014 0.01983 0.04002
Se5 -0.00091 0.04787 0.02323
Se6 -0.00025 0.08142 -0.04463
Se7 -0.00342 0.01166 -0.01633
Se8 0.00122 -0.05047 -0.02179
Se9 -0.00061 0.01792 0.08234
Se10 0.00103 -0.09626 -0.03223
Se11 0.00042 0.03398 -0.02820
Se12 0.00576 -0.01299 -0.05171
Se13 0.00540 0.00885 0.02202
Se14 -0.00039 -0.05493 -0.01541
Se15 0.00360 -0.03750 -0.06665
Se16 -0.00024 0.00795 0.04538
Se17 -0.00074 0.05058 0.02326
Se18 0.00162 0.02221 -0.08776
Se19 0.00046 -0.01321 -0.04341
Se20 -0.00989 0.01735 -0.01719
Se21 -0.00139 0.03572 0.06947
Se22 0.00160 -0.05450 -0.08059
Se23 0.00122 0.04673 0.01339
Se24 -0.00158 -0.03354 0.02506

strain xx -1%
stress -1.3632 -0.2570 -0.3619 -0.0589 0.0057 0.0143
F1 -0.00038 -0.00418 -0.01798
F2 0.00155 -0.01002 -0.00472
Si1 -0.00352 -0.06106 -0.06324
Si2 0.00075 0.08891 -0.08585
Si3 0.00097 0.02550 0.05915
Si4 0.00080 -0.08326 -0.05522
Si5 0.00045 -0.03795 -0.06084
Si6 0.00121 0.07266 -0.07070
Si7 -0.00197 0.05323 0.04567
Si8 0.00126 -0.05282 -0.07960
Fe1 -0.00028 -0.00925 -0.00402
Fe2 -0.00043 0.05748 0.00580
Fe3 -0.00537 0.01268 0.00818
Fe4 -0.00200 0.01217 -0.00035
Fe5 0.00248 0.00319 -0.01542
Fe6 -0.00022 -0.00338 -0.00954
Se1 0.00021 -0.02724 0.01047
Se2 -0.00215 0.02914 0.04914
Se3 -0.00307 0.02703 0.10320
Se4 0.01023 -0.04126 -0.04812
Se5 0.00324 -0.01073 -0.05017
Se6 -0.00175 -0.09899 0.06689
Se7 -0.00409 -0.01872 -0.00429
Se8 -0.00121 0.02299 -0.00246
Se9 0.00175 -0.02178 -0.10410
Se10 0.00168 0.11410 0.03984
Se11 0.00029 -0.06096 0.01812
Se12 0.00091 0.03565 0.02494
Se13 0.00392 0.00668 0.00152
Se14 -0.00502 0.03720 0.04686
Se15 -0.00004 0.03162 0.10256
Se16 -0.00018 -0.00854 -0.05423
Se17 0.00659 -0.05084 -0.03821
Se18 -0.00103 -0.05912 0.10090
Se19 0.00007 0.00325 0.06381
Se20 -0.00509 0.06086 0.04576
Se21 0.00011 -0.05971 -0.07756
Se22 -0.00154 0.07565 0.10063
Se23 0.00243 -0.05602 -0.00687
Se24 -0.00154 0.00583 -0.03993

strain yy +1%
stress 0.1794 1.2725 0.2856 -0.0090 0.0046 0.0111
F1 -0.00113 -0.08416 0.08133
F2 0.00122 -0.00735 0.02200
Si1 -0.00611 -0.13854 -0.06738
Si2 0.00030 0.14369 -0.02125
Si3 0.00543 0.06760 0.08633
Si4 0.00040 -0.06310 0.11129
Si5 0.00206 -0.13596 -0.04839
Si6 -0.00303 0.02888 0.03969
Si7 -0.00078 0.15549 -0.00714
Si8 0.00034 -0.15682 -0.04990
Fe1 0.00007 -0.00956 -0.00070
Fe2 -0.00186 0.03502 0.05302
Fe3 -0.00477 0.00513 0.01053
Fe4 -0.00160 0.00445 -0.00774
Fe5 0.00523 -0.04385 -0.01514
Fe6 -0.00024 0.00761 -0.00495
Se1 -0.00071 -0.21834 0.01169
Se2 0.00071 0.05389 -0.09109
Se3 -0.00121 -0.01727 -0.03315
Se4 0.00548 0.24549 -0.07586
Se5 0.00101 -0.02009 0.08066
Se6 -0.00095 0.13623 -0.03523
Se7 -0.00810 -0.20066 -0.07056
Se8 0.00095 -0.11627 0.00917
Se9 0.00013 0.02150 0.02994
Se10 0.00212 -0.15967 -0.03796
Se11 0.00018 0.14613 0.01218
Se12 0.00581 0.20762 -0.00758
Se13 0.00607 -0.02790 -0.11699
Se14 -0.00212 -0.02747 -0.05520
Se15 0.00299 -0.06724 -0.02554
Se16 -0.00035 0.29647 0.02902
Se17 0.00257 0.00821 0.08240
Se18 0.00096 0.02544 -0.02316
Se19 -0.00056 -0.27837 -0.01135
Se20 -0.00871 -0.13327 0.05678
Se21 -0.00151 0.06263 0.04280
Se22 0.00008 -0.07892 -0.04368
Se23 0.00170 0.08534 0.03362
Se24 -0.00203 0.24807 0.05750

strain yy -1%
stress -0.2536 -1.4363 -0.4599 0.0123 0.0025 0.0082
F1 -0.00025 0.08730 -0.08940
F2 0.00100 0.00696 -0.00464
Si1 -0.00026 0.09656 0.10588
Si2 -0.00070 -0.07601 0.04321
Si3 -0.00210 -0.12411 -0.12781
Si4 -0.00021 0.07581 -0.15778
Si5 -0.00398 0.16972 0.06169
Si6 0.00205 -0.06610 -0.10245
Si7 -0.00125 -0.13555 -0.02790
Si8 -0.00006 0.16913 0.04303
Fe1 -0.00023 -0.01161 -0.00234
Fe2 -0.00062 0.05039 0.02483
Fe3 -0.00338 0.03088 -0.01141
Fe4 -0.00087 0.01226 -0.00085
Fe5 0.00427 0.00447 -0.00379
Fe6 -0.00022 -0.00721 -0.00455
Se1 0.00026 0.18389 0.02508
Se2 -0.00115 -0.05255 0.10636
Se3 -0.00163 0.02638 0.03815
Se4 0.00530 -0.28069 0.08017
Se5 0.00144 0.06153 -0.11021
Se6 -0.00076 -0.14853 0.05436
Se7 0.00082 0.21420 0.05843
Se8 -0.00099 0.09157 -0.03478
Se9 0.00089 -0.02018 -0.04694
Se10 0.00081 0.17244 0.04182
Se11 0.00054 -0.17627 -0.02462
Se12 0.00041 -0.21041 -0.02648
Se13 0.00281 0.05192 0.15266
Se14 -0.00344 0.00484 0.08966
Se15 0.00034 0.06061 0.05786
Se16 -0.00019 -0.32473 -0.03769
Se17 0.00369 -0.00593 -0.10066
Se18 -0.00022 -0.05925 0.02771
Se19 0.00128 0.29402 0.02983
Se20 -0.00601 0.21505 -0.03263
Se21 0.00009 -0.08735 -0.04583
Se22 0.00014 0.10018 0.05695
Se23 0.00272 -0.09553 -0.02500
Se24 -0.00031 -0.29810 -0.07994

strain zz +1%
stress 0.2335 0.3214 1.3057 -0.1241 -0.0001 0.0098
F1 -0.00218 -0.16014 0.39414
F2 -0.00013 0.03622 0.50944
Si1 -0.00314 0.07860 0.00324
Si2 0.00061 -0.04555 -0.07966
Si3 0.00044 -0.09981 -0.00142
Si4 0.00080 -0.06793 -0.39493
Si5 0.00235 0.10939 -0.05638
Si6 0.00026 0.03261 -0.17327
Si7 -0.00225 -0.07747 0.05034
Si8 0.00188 0.16430 -0.26316
Fe1 -0.00001 -0.01030 0.00220
Fe2 0.00026 0.02498 -0.00129
Fe3 -0.00412 0.00648 -0.00049
Fe4 -0.00081 0.00007 0.00152
Fe5 0.00400 0.00630 -0.04109
Fe6 -0.00028 -0.00528 0.00101
Se1 0.00121 -0.01529 -0.23099
Se2 0.00075 0.07634 -0.19931
Se3 -0.00166 -0.01841 -0.18624
Se4 0.00474 0.06709 0.00440
Se5 0.00052 -0.05233 0.20443
Se6 -0.00137 0.03418 -0.05063
Se7 -0.00372 0.00040 0.04252
Se8 -0.00100 -0.05134 0.18476
Se9 0.00033 0.02416 0.15639
Se10 0.00175 -0.02165 -0.02374
Se11 -0.00185 0.06329 0.18101
Se12 0.00486 -0.02013 -0.02584
Se13 0.00920 0.04641 -0.18022
Se14 -0.00067 0.05199 -0.24081
Se15 0.00088 -0.04579 -0.12750
Se16 -0.00018 0.02411 0.09503
Se17 0.00185 -0.06211 0.20342
Se18 -0.00070 0.02878 -0.14390
Se19 0.00063 -0.01773 -0.06974
Se20 -0.01134 -0.05171 0.09233
Se21 0.00010 0.03194 0.13123
Se22 -0.00023 -0.04105 -0.11015
Se23 0.00423 -0.02775 0.27113
Se24 -0.00598 -0.01587 0.07222

strain zz -1%
stress -0.3133 -0.4134 -1.5506 0.1413 0.0077 0.0093
F1 0.00091 0.17850 -0.42853
F2 0.00256 -0.04181 -0.54038
Si1 -0.00372 -0.15240 0.03344
Si2 -0.00115 0.14300 0.11493
Si3 0.00327 0.07038 -0.03345
Si4 -0.00063 0.07356 0.40647
Si5 -0.00347 -0.10634 0.07258
Si6 -0.00188 -0.06596 0.14353
Si7 0.00043 0.13421 -0.09777
Si8 -0.00183 -0.19926 0.27919
Fe1 -0.00013 -0.01088 -0.00571
Fe2 -0.00286 0.06389 0.09251
Fe3 -0.00421 0.02871 0.00040
Fe4 -0.00173 0.01808 -0.01030
Fe5 0.00642 -0.05381 0.03051
Fe6 -0.00016 0.00709 -0.01095
Se1 -0.00172 -0.04386 0.29684
Se2 -0.00116 -0.07907 0.21722
Se3 -0.00109 0.02923 0.19320
Se4 0.00612 -0.09058 -0.01111
Se5 0.00197 0.10008 -0.23886
Se6 -0.00049 -0.04486 0.06938
Se7 -0.00343 -0.00963 -0.07426
Se8 0.00120 0.02441 -0.23215
Se9 0.00043 -0.02513 -0.17373
Se10 0.00122 0.03319 0.02516
Se11 0.00220 -0.09668 -0.21113
Se12 0.00187 0.04391 -0.00726
Se13 -0.00007 -0.03279 0.21097
Se14 -0.00507 -0.08496 0.28958
Se15 0.00286 0.03693 0.16167
Se16 -0.00040 -0.02307 -0.10725
Se17 0.00434 0.07313 -0.22794
Se18 0.00159 -0.06371 0.14952
Se19 -0.00005 0.00495 0.09165
Se20 -0.00411 0.13525 -0.06892
Se21 -0.00174 -0.05474 -0.13618
Se22 0.00051 0.06022 0.12438
Se23 0.00042 0.02624 -0.28912
Se24 0.00277 -0.00542 -0.09813

strain yz +2%
stress 0.0388 -0.0904 -0.3291 0.8719 -0.0003 -0.0032
F1 0.00122 0.23406 -0.38407
F2 0.00145 0.08326 0.10136
Si1 -0.00535 -0.18601 0.21536
Si2 -0.00018 -0.00855 -0.15790
Si3 0.00321 0.13712 -0.20064
Si4 0.00275 0.21549 -0.16843
Si5 0.00772 -0.05602 0.18617
Si6 -0.00805 0.11749 0.02033
Si7 -0.00055 0.03676 -0.19035
Si8 -0.00193 -0.16268 0.41581
Fe1 0.00046 -0.01967 0.00098
Fe2 -0.00187 0.07753 0.01474
Fe3 -0.00563 0.04757 -0.01801
Fe4 -0.00126 0.01336 -0.02518
Fe5 0.02528 -0.04443 -0.03350
Fe6 -0.00033 -0.00670 0.00414
Se1 -0.00067 -0.06682 0.01279
Se2 -0.00192 -0.20150 0.18737
Se3 -0.00169 -0.09642 -0.04626
Se4 0.00332 -0.18627 0.17449
Se5 0.00300 0.22910 -0.18732
Se6 -0.00398 -0.12158 0.13669
Se7 -0.00447 -0.10017 -0.04754
Se8 0.00078 0.03411 -0.13192
Se9 0.00043 0.11929 0.05198
Se10 0.00025 -0.06970 -0.08708
Se11 -0.00005 0.04784 0.19964
Se12 0.00761 0.04394 -0.01382
Se13 0.01473 -0.29559 0.09429
Se14 -0.00350 -0.16790 0.15560
Se15 0.00668 -0.12383 -0.07882
Se16 -0.00016 0.08153 0.06335
Se17 -0.00076 0.20811 -0.15333
Se18 0.00041 -0.11232 0.11404
Se19 0.00064 -0.04095 -0.05413
Se20 -0.00784 0.17562 -0.20293
Se21 -0.00144 0.08759 0.07841
Se22 0.00058 -0.09824 -0.13480
Se23 -0.01824 0.12451 0.00774
Se24 -0.01066 0.05108 0.08075

strain yz -2%
stress -0.1496 -0.0319 0.1579 -0.8656 0.0035 0.0096
F1 -0.00239 -0.21839 0.34123
F2 0.00141 -0.07975 -0.07185
Si1 -0.00190 0.10215 -0.16055
Si2 -0.00032 0.09612 0.20883
Si3 0.00086 -0.16943 0.13753
Si4 -0.00281 -0.20050 0.10516
Si5 -0.00124 0.10161 -0.17625
Si6 0.00289 -0.15367 -0.10058
Si7 -0.00081 -0.00649 0.16986
Si8 0.00188 0.13359 -0.39076
Fe1 -0.00068 -0.00297 -0.00668
Fe2 -0.00085 0.01379 0.07211
Fe3 -0.00295 -0.00698 0.00805
Fe4 -0.00076 0.00394 0.01496
Fe5 0.00087 -0.00791 -0.03566
Fe6 -0.00023 0.00322 -0.00457
Se1 0.00011 0.02188 0.02571
Se2 0.00183 0.18939 -0.14653
Se3 -0.00147 0.10848 0.05320
Se4 0.00939 0.14335 -0.17067
Se5 -0.00069 -0.17090 0.13524
Se6 -0.00138 0.10902 -0.11240
Se7 -0.00376 0.09854 0.03300
Se8 -0.00057 -0.06712 0.11119
Se9 0.00129 -0.11903 -0.06818
Se10 0.00301 0.07910 0.09169
Se11 0.00061 -0.08063 -0.23665
Se12 -0.00139 -0.02151 -0.01359
Se13 0.00037 0.29987 -0.03847
Se14 -0.00190 0.15631 -0.12030
Se15 0.00005 0.10611 0.11127
Se16 -0.00045 -0.07969 -0.07006
Se17 0.00285 -0.20688 0.12282
Se18 0.00024 0.08038 -0.11095
Se19 0.00069 0.03753 0.06391
Se20 -0.00302 -0.06308 0.20702
Se21 0.00019 -0.10513 -0.08894
Se22 -0.00013 0.12091 0.14450
Se23 0.00313 -0.11851 0.00439
Se24 -0.00189 -0.12672 -0.03821

strain xz +2%
stress -0.0577 -0.0397 -0.1140 -0.0075 0.6767 0.1083
F1 0.06421 -0.00004 -0.00554
F2 0.05350 -0.00375 0.00412
Si1 0.16396 -0.03897 0.00522
Si2 0.17341 0.04699 -0.00241
Si3 -0.14639 -0.00314 -0.00500
Si4 0.08580 0.00077 -0.01676
Si5 0.12093 0.01026 -0.00572
Si6 0.09477 -0.01797 -0.02512
Si7 -0.11590 0.02564 -0.01154
Si8 0.15921 -0.01128 -0.01169
Fe1 0.00726 -0.00996 -0.00114
Fe2 0.06298 0.04405 0.03626
Fe3 -0.00512 0.00067 0.00786
Fe4 -0.01050 0.01192 -0.00283
Fe5 0.03705 -0.02281 0.00306
Fe6 0.00896 0.00000 -0.00601
Se1 -0.00272 -0.02618 0.01973
Se2 -0.08406 0.00071 0.01308
Se3 -0.23716 0.00918 0.01323
Se4 0.05014 -0.01176 -0.00793
Se5 0.07719 0.01711 -0.01938
Se6 -0.15712 -0.00637 0.00905
Se7 -0.01736 0.00005 -0.01980
Se8 0.01640 -0.01436 -0.01354
Se9 0.23120 -0.00641 -0.01856
Se10 -0.10630 0.00843 0.00067
Se11 -0.00080 -0.01257 -0.00452
Se12 -0.06303 0.02004 -0.00492
Se13 -0.00146 0.01121 0.02254
Se14 -0.08371 -0.00866 0.02094
Se15 -0.20857 -0.00272 0.02777
Se16 0.06774 -0.00132 -0.00937
Se17 0.08002 -0.01203 -0.00621
Se18 -0.24876 -0.02234 0.01156
Se19 -0.07834 -0.00684 0.01705
Se20 -0.03106 0.03902 0.01297
Se21 0.18962 -0.01602 -0.00763
Se22 -0.24616 0.01559 0.01570
Se23 0.05898 -0.00126 -0.00157
Se24 0.04119 -0.00486 -0.03361

strain xz -2%
stress -0.0906 -0.0504 -0.0598 -0.0231 -0.6345 -0.0712
F1 -0.06573 -0.00104 -0.00514
F2 -0.04613 -0.00129 0.02037
Si1 -0.19469 -0.03398 0.00652
Si2 -0.17414 0.04494 0.00729
Si3 0.16086 -0.02571 -0.00863
Si4 -0.08187 0.00054 -0.03290
Si5 -0.12033 0.04098 -0.01016
Si6 -0.09740 -0.01125 -0.05470
Si7 0.11376 0.00629 0.00943
Si8 -0.15890 -0.01008 -0.01291
Fe1 -0.00772 -0.01239 -0.00304
Fe2 -0.06825 0.04619 0.04087
Fe3 -0.02817 0.01819 -0.00674
Fe4 0.00725 0.00560 -0.00520
Fe5 -0.02151 -0.03609 -0.07158
Fe6 -0.00929 -0.00493 0.00121
Se1 0.00333 -0.02391 0.01377
Se2 0.08159 0.00669 0.00896
Se3 0.22347 0.00898 0.01292
Se4 -0.00413 -0.01162 -0.00103
Se5 -0.07113 0.01775 -0.01556
Se6 0.15375 -0.00846 0.01657
Se7 -0.00621 -0.00096 -0.00747
Se8 -0.02055 -0.01619 -0.00636
Se9 -0.22591 -0.00281 -0.01689
Se10 0.12153 0.00763 0.00510
Se11 0.00129 -0.01293 -0.00990
Se12 0.07860 0.01234 -0.01286
Se13 0.01419 0.01654 0.00537
Se14 0.07709 0.00417 0.00632
Se15 0.21299 -0.01280 0.02044
Se16 -0.06945 0.00039 -0.01191
Se17 -0.07380 0.00112 -0.00579
Se18 0.24961 -0.02018 0.01197
Se19 0.08005 0.00464 0.01277
Se20 0.01809 0.05661 0.02069
Se21 -0.19045 -0.00997 -0.01394
Se22 0.24609 0.01583 0.01494
Se23 -0.06248 0.00956 0.01390
Se24 -0.04530 -0.06836 0.06328

strain xy +2%
stress -0.0583 -0.0501 -0.0766 -0.0039 0.0991 0.5048
F1 0.00538 -0.00106 -0.00072
F2 0.03487 -0.00128 0.01096
Si1 0.07132 -0.04083 0.01418
Si2 -0.08790 0.04594 0.00790
Si3 -0.07747 -0.00519 -0.01750
Si4 0.16085 -0.01108 -0.02281
Si5 0.09266 0.00583 0.01264
Si6 -0.16472 -0.00882 -0.03529
Si7 -0.06671 0.02152 -0.01722
Si8 0.07938 -0.00623 -0.01050
Fe1 0.00084 -0.00868 -0.00144
Fe2 -0.03831 0.04303 0.03783
Fe3 -0.00289 0.01215 0.00336
Fe4 0.00241 0.00375 -0.00720
Fe5 -0.04101 -0.02290 -0.01556
Fe6 0.00692 -0.00059 -0.00397
Se1 -0.01898 -0.02746 0.01531
Se2 -0.01253 0.00214 0.00621
Se3 -0.08354 0.00719 0.00448
Se4 0.08905 -0.01410 -0.00857
Se5 0.01272 0.01928 -0.01157
Se6 0.24484 -0.01423 0.01628
Se7 0.01517 -0.01399 -0.02061
Se8 -0.05345 -0.00495 -0.00466
Se9 0.06493 -0.00182 -0.00907
Se10 -0.26616 0.01874 0.00318
Se11 0.07049 -0.01859 0.00119
Se12 -0.00386 0.02129 -0.01121
Se13 -0.00355 0.01076 0.01265
Se14 -0.04721 -0.00444 0.01796
Se15 -0.11220 -0.00198 0.01670
Se16 0.06365 -0.00178 -0.00283
Se17 0.04064 0.01253 -0.01347
Se18 0.09566 -0.01559 0.00477
Se19 -0.05304 -0.00501 0.00980
Se20 -0.06765 0.04099 0.00250
Se21 0.12330 -0.01148 -0.00502
Se22 -0.14741 0.00948 0.01050
Se23 0.05710 0.00113 -0.00208
Se24 0.01643 -0.03347 0.01285

strain xy -2%
stress -0.0758 -0.0623 -0.0565 -0.0144 -0.0740 -0.4600
F1 -0.00678 0.00291 -0.00809
F2 -0.02957 0.00093 0.01595
Si1 -0.09039 -0.03047 0.01958
Si2 0.08768 0.04136 0.01662
Si3 0.08933 -0.02997 -0.02045
Si4 -0.15935 -0.00699 -0.02973
Si5 -0.09305 0.03071 -0.00314
Si6 0.16019 -0.00354 -0.05205
Si7 0.06155 0.00443 0.00093
Si8 -0.07892 -0.00975 -0.00255
Fe1 -0.00073 -0.01155 -0.00232
Fe2 0.03316 0.04269 0.04409
Fe3 -0.01736 0.02936 -0.00700
Fe4 -0.00958 0.00323 -0.00857
Fe5 0.06696 -0.02069 -0.07064
Fe6 -0.00775 -0.00342 0.00134
Se1 0.01764 -0.02524 0.01514
Se2 0.00698 0.00201 0.00754
Se3 0.07650 0.00501 0.00250
Se4 -0.06039 -0.01535 -0.00286
Se5 -0.00449 0.02188 -0.01458
Se6 -0.25000 -0.01505 0.01796
Se7 -0.03639 -0.00066 -0.00615
Se8 0.05010 -0.00943 -0.00816
Se9 -0.06166 0.00237 -0.00808
Se10 0.27532 0.01177 0.00987
Se11 -0.06578 -0.01627 -0.00898
Se12 0.01507 0.00721 -0.02022
Se13 0.01713 0.01321 0.01060
Se14 0.03089 0.00239 0.00924
Se15 0.12227 -0.01597 0.01839
Se16 -0.06417 0.00052 -0.00483
Se17 -0.02504 0.00344 -0.00532
Se18 -0.09364 -0.01579 0.00351
Se19 0.05357 0.00452 0.00587
Se20 0.05582 0.05648 0.02315
Se21 -0.12752 -0.00567 -0.01005
Se22 0.14745 0.01058 0.00870
Se23 -0.07029 -0.00544 0.00985
Se24 -0.01478 -0.05575 0.05291
```

With the atoms' shifts, the elastic constants in GPa are:

```
109.1    7.1    7.0   -1.4    2.9    2.2
  7.1   41.8    9.6   -1.6   -0.2    0.3
  7.0    9.6   20.0   -0.2    0.6    0.2
 -1.4   -1.6   -0.2    7.5    1.1    1.3
  2.9   -0.2    0.6    1.1   -0.4   -7.9
  2.2    0.3    0.2    1.3   -7.9   -0.7
```

So the strained cells, with the atoms' shifts from these force constants, give a lowest elastic eigenvalue of -17.4 GPa, against a highest of 110.8, with shear constants doubled; they ran in a newer build than the force constants; that eigenvalue has no error bar and is sensitive to the lowest modes, so stability against strain is undecided.

```
Our DFT code, r²SCAN+rVV10+U with spin, the stress and forces of a strained cell: 40 atoms (P1 at rest), 11×3×2 k-points, 627 eV, 44 s (median of 12 runs) on one NVIDIA H100 GPU
```

Further known sources of error: the mesh of k-points or wave vectors; a numerical error that none of the above covers.

## Isotope shifts of the vibrations: polymorph S28 of Fe3Si4Se12F

The modes are from r²SCAN+rVV10 with a Hubbard U of 4.16 eV on Fe, in our DFT code. The log of the vibrations tells of the spins and the U. The force constants give a real mode at 5.3 cm⁻¹ (A), and freezing it in gives 10.8 cm⁻¹ at the usual settings, 8.1 cm⁻¹ on the finer k-mesh and 10.8 cm⁻¹ at the higher cutoff. Its tests and its noise come to 6.3 cm⁻¹ in quadrature, which is at least the size of its frequency, so it has no error bar.

Changing an isotope changes the masses and leaves the force constants alone, so the shifts show which atoms each line belongs to. The dynamical matrix was built again from the force constants that were calculated for the vibrations at Γ, with each of the elements below in turn given another mass, and modes were paired by the overlap of their eigenvectors. A star marks a pair whose squared overlap is under 0.7, where the new mass mixes neighbouring modes and the shift means little. The masses are physical constants.

| Element | Usual mass (amu) | Substituted mass (amu) |
| --- | --- | --- |
| Si | 28.085 | 29.974 |
| Fe | 55.845 | 56.935 |
| Se | 78.971 | 81.917 |

| cm⁻¹ | Symmetry | Si's share (%), and shift with ³⁰Si (cm⁻¹) | Fe's share (%), and shift with ⁵⁷Fe (cm⁻¹) | Se's share (%), and shift with ⁸²Se (cm⁻¹) |
| --- | --- | --- | --- | --- |
| 5.3 | A | 10, -0.02 | 13, -0.01 | 75, -0.07 |
| 15.1 | A | 9, -0.05 | 12, -0.02 | 75, -0.21 |
| 18.0 | A | 8, -0.05 | 14, -0.02 | 78, -0.26 |
| 19.5 | A | 11, -0.07 | 10, -0.02 | 74, -0.26 |
| 24.4 | A | 8, -0.07 | 12, -0.03 | 79, -0.35 |
| 24.9 | A | 9, -0.07 | 12, -0.03 | 78, -0.36 |
| 26.8 | A | 9, -0.08 | 10, -0.03 | 79, -0.39 |
| 30.3 | A | 10, -0.10 | 11, -0.03 | 75, -0.41 |
| 32.7 | A | 10, -0.11 | 6, -0.02 | 77, -0.46 |
| 34.9 | A | 13, -0.15 | 5, -0.02 | 78, -0.50 |
| 36.4 | A | 8, -0.10 | 12, -0.04 | 75, -0.50 |
| 37.1 | A | 10, -0.12 | 11, -0.04 | 77, -0.52 |
| 38.9 | A | 5, -0.06 | 17, -0.07 | 75, -0.53 |
| 41.6 | A | 5, -0.06 | 20, -0.08 | 73, -0.56 |
| 43.0 | A | 2, -0.03 | 5, -0.02 | 92, -0.71 |
| 44.1 | A | 7, -0.11 | 11, -0.05 | 81, -0.65 |
| 47.8 | A | 2, -0.03 | 25, -0.12 | 71, -0.62 |
| 49.9 | A | 8, -0.13 | 9, -0.05 | 75, -0.68 |
| 52.9 | A | 11, -0.19 | 8, -0.04 | 74, -0.72 |
| 55.1 | A | 13, -0.24 | 3, -0.02 | 84, -0.84 |
| 56.1 | A | 8, -0.15 | 13, -0.07 | 77, -0.79 |
| 58.3 | A | 3, -0.06 | 8, -0.04 | 89, -0.94 |
| 59.9 | A | 2, -0.05 | 9, -0.05 | 87, -0.95 |
| 60.9 | A | 7, -0.14 | 11, -0.07 | 81, -0.90 |
| 62.8 | A | 2, -0.05 | 12, -0.08 | 85, -0.97 |
| 68.0 | A | 8, -0.19 | 6, -0.04 | 85, -1.05 |
| 70.7 | A | 8, -0.19 | 9, -0.06 | 82, -1.06 |
| 71.6 | A | 6, -0.15 | 8, -0.06 | 82, -1.08 |
| 72.8 | A | 8, -0.20 | 11, -0.08 | 78, -1.04 |
| 77.0 | A | 7, -0.17 | 14, -0.11 | 72, -1.02 |
| 79.0 | A | 7, -0.18 | 11, -0.09 | 82, -1.18 |
| 79.8 | A | 10, -0.28 | 9, -0.07 | 80, -1.17 |
| 80.9 | A | 10, -0.26 | 12, -0.09 | 78, -1.16 |
| 84.5 | A | 12, -0.33 | 7, -0.05 | 81, -1.25 |
| 84.8 | A | 6, -0.18 | 47, -0.38 | 46, -0.71 |
| 86.9 | A | 5, -0.14 | 3, -0.03 | 81, -1.28 |
| 94.8 | A | 3, -0.09 | 57, -0.52 | 40, -0.68 |
| 95.0 | A | 11, -0.34 | 11, -0.10 | 76, -1.32 |
| 98.4 | A | 5, -0.17 | 15, -0.15 | 77, -1.38 |
| 100.6 | A | 4, -0.13 | 23, -0.23 | 73, -1.34 |
| 102.2 | A | 9, -0.31 | 6, -0.06 | 84, -1.57 |
| 105.8 | A | 5, -0.16 | 1, -0.01 | 93, -1.78 |
| 107.4 | A | 5, -0.18 | 47, -0.49 | 44, -0.88 |
| 109.8 | A | 7, -0.26 | 3, -0.03 | 90, -1.80 |
| 111.5 | A | 5, -0.20 | 5, -0.06 | 89, -1.82 |
| 111.6 | A | 5, -0.17 | 5, -0.05 | 91, -1.85 |
| 112.0 | A | 7, -0.25 | 9, -0.10 | 84, -1.69 |
| 112.8 | A | 6, -0.24 | 4, -0.05 | 90, -1.85 |
| 113.0 | A | 6, -0.24 | 8, -0.08 | 86, -1.74 |
| 118.7 | A | 5, -0.20 | 35, -0.41 | 60, -1.33 |
| 120.5 | A | 3, -0.12 | 4, -0.05 | 91, -1.99 |
| 123.7 | A | 7, -0.28 | 14, -0.17 | 79, -1.79 |
| 126.1 | A | 3, -0.13 | 46, -0.55 | 50, -1.11 |
| 129.3 | A | 4, -0.17 | 27, -0.33 | 67, -1.58 |
| 131.5 | A | 5, -0.22 | 27, -0.35 | 67, -1.63 |
| 137.3 | A | 6, -0.26 | 16, -0.21 | 74, -1.83 |
| 143.6 | A | 5, -0.23 | 9, -0.12 | 84, -2.20 |
| 148.6 | A | 7, -0.34 | 14, -0.20 | 75, -2.06 |
| 150.8 | A | 1, -0.03 | 9, -0.13 | 91, -2.49 |
| 154.2 | A | 2, -0.10 | 8, -0.12 | 89, -2.48 |
| 156.9 | A | 8, -0.43 | 9, -0.13 | 81, -2.33 |
| 161.3 | A | 4, -0.23 | 3, -0.05 | 89, -2.62 |
| 164.8 | A | 3, -0.19 | 1, -0.02 | 95, -2.85 |
| 167.5 | A | 2, -0.12 | 14, -0.24 | 24, -0.74 |
| 171.3 | A | 10, -0.55 | 2, -0.07 | 79, -2.46 |
| 172.3 | A | 1, -0.03 | 53, -0.87 | 41, -1.31 |
| 173.9 | A | 3, -0.24 | 5, -0.07 | 35, -0.43* |
| 174.8 | A | 7, -0.38 | 8, -0.11 | 67, -2.75* |
| 177.0 | A | 0, -0.01 | 61, -1.01 | 28, -0.90 |
| 181.0 | A | 0, 0.00 | 73, -1.27 | 27, -0.86 |
| 181.4 | A | 0, -0.01 | 63, -1.10 | 37, -1.21 |
| 186.0 | A | 0, 0.00 | 73, -1.30 | 27, -0.91 |
| 189.6 | A | 0, -0.03 | 49, -0.95 | 49, -1.89 |
| 190.5 | A | 0, -0.02 | 50, -0.84 | 48, -1.43 |
| 195.2 | A | 0, -0.02 | 52, -0.97 | 48, -1.69 |
| 200.6 | A | 2, -0.14 | 9, -0.18 | 30, -1.08 |
| 203.0 | A | 2, -0.14 | 12, -0.30 | 35, -1.27 |
| 205.8 | A | 0, -0.02 | 54, -1.02 | 39, -1.47 |
| 212.8 | A | 0, -0.02 | 48, -1.01 | 48, -1.99 |
| 216.2 | A | 1, -0.07 | 8, -0.25 | 91, -3.67 |
| 216.4 | A | 1, -0.06 | 13, -0.55* | 86, -3.53 |
| 217.5 | A | 1, -0.06 | 57, -0.92* | 38, -1.41 |
| 218.4 | A | 1, -0.05 | 62, -1.22 | 32, -1.25 |
| 220.6 | A | 1, -0.05 | 36, -0.73 | 63, -2.40 |
| 222.0 | A | 0, -0.01 | 16, -0.43 | 83, -3.54 |
| 226.2 | A | 0, -0.03 | 15, -0.39 | 84, -3.60 |
| 228.6 | A | 1, -0.04 | 45, -0.83 | 54, -1.81 |
| 229.8 | A | 0, -0.03 | 14, -0.28 | 86, -3.57 |
| 237.8 | A | 0, -0.04 | 27, -0.59 | 72, -3.01 |
| 260.5 | A | 1, -0.05 | 3, -0.07 | 97, -4.56 |
| 279.3 | A | 1, -0.08 | 2, -0.05 | 97, -4.93 |
| 296.7 | A | 28, -2.74 | 1, -0.02 | 46, -2.45 |
| 296.8 | A | 28, -2.73 | 1, -0.01 | 46, -2.47 |
| 305.5 | A | 79, -7.67 | 0, 0.00 | 21, -1.17 |
| 306.6 | A | 80, -7.77 | 0, 0.00 | 20, -1.12 |
| 310.4 | A | 78, -7.68 | 0, 0.00 | 22, -1.25 |
| 322.6 | A | 78, -8.05 | 0, 0.00 | 22, -1.26 |
| 340.4 | A | 79, -8.59 | 0, 0.00 | 20, -1.22 |
| 340.9 | A | 78, -8.46 | 0, 0.00 | 22, -1.36 |
| 344.6 | A | 78, -8.61 | 0, 0.00 | 21, -1.29 |
| 349.3 | A | 77, -8.56 | 0, 0.00 | 23, -1.45 |
| 379.5 | A | 79, -9.58 | 0, 0.00 | 21, -1.41 |
| 386.4 | A | 79, -9.74 | 0, -0.01 | 21, -1.43 |
| 433.7 | A | 81, -11.17 | 1, -0.03 | 19, -1.45 |
| 435.8 | A | 82, -11.34 | 1, -0.03 | 18, -1.38 |
| 446.9 | A | 83, -11.79 | 0, -0.01 | 17, -1.36 |
| 457.7 | A | 82, -11.97 | 1, -0.02 | 18, -1.44 |
| 458.4 | A | 83, -12.10 | 0, 0.00 | 17, -1.42 |
| 463.4 | A | 83, -12.24 | 0, -0.02 | 17, -1.39 |
| 470.6 | A | 82, -12.25 | 1, -0.04 | 18, -1.49 |
| 475.4 | A | 83, -12.58 | 0, -0.02 | 17, -1.43 |
| 491.9 | A | 85, -13.31 | 0, -0.01 | 15, -1.33 |
| 493.7 | A | 84, -13.25 | 0, -0.01 | 15, -1.37 |
| 506.0 | A | 83, -13.40 | 0, -0.02 | 15, -1.41 |
| 507.9 | A | 83, -13.43 | 0, -0.02 | 16, -1.42 |
| 882.6 | A | 44, -12.21 | 0, 0.00 | 0, -0.02 |
| 897.0 | A | 44, -12.40 | 0, 0.00 | 0, -0.02 |

For a small change of mass, or a mode that the element dominates, and unless the mode mixes with a near one of its own symmetry, a shift is close to ω[√(1 − s(1 − m/m′)) − 1], where m and m′ are the two masses and s is the element's share of the kinetic energy. That is exact for a diatomic molecule, and for any mode to first order in the change of mass. For the mode at 508 cm⁻¹ (A) with ³⁰Si that is 507.9 × [√(1 − 0.828 × 0.0630) − 1] = -13.43 cm⁻¹, against -13.43 from the whole matrix. The shifts are harmonic, and leave out the change of volume and the disorder of a mixture of isotopes.

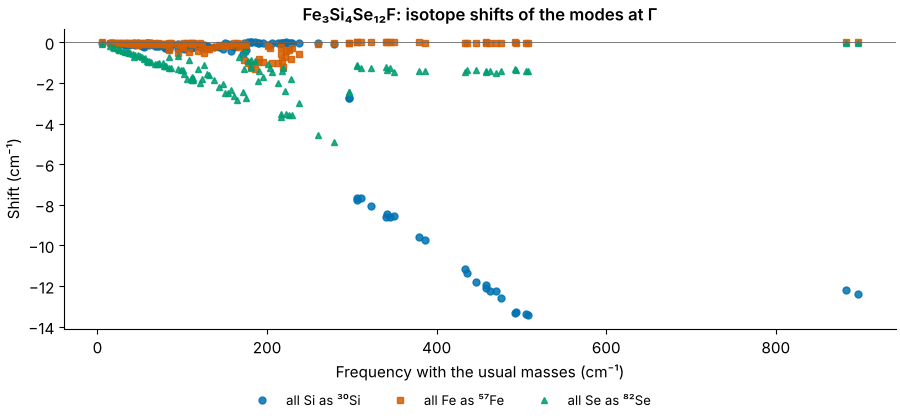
How far each real mode at Γ of polymorph S28 of Fe3Si4Se12F moves when all atoms of one element are given another isotope's mass.

## Thermal expansion and heat capacity of polymorph S28

The phonons here are calculated in the learned interatomic potential that was used for the structure search.

A harmonic crystal doesn't expand. A real one does because its frequencies change with strain, so that straining it can lower the phonons' free energy at the cost of some elastic energy. Two routes are taken. The first expands to first order about the static structure, which gives every direction. The second finds the least of the free energy over several volumes, which also gives the bulk modulus against temperature, but it keeps the static shape of the cell at each volume. Neither includes the change of frequency that the phonons' own amplitudes bring.

### Polymorph S28

The structure (P1, 40 atoms) was taken from DFT and relaxed again in the learned potential, since phonons need a structure at rest in the forces that are used. Its volume went from 24.542 to 24.290 Å³ per atom, a change of −1.0%, and the furthest that an atom moved within the cell was 0.206 Å. The conventional cell is then a = 3.563, b = 12.765 and c = 21.777 Å, with α = 97.9°, β = 90.8° and γ = 97.7°.

The force constants come from moving each of the 40 atoms of the primitive cell by ±0.02 Å along three axes, in a supercell of 1720 atoms whose shortest repeat is 36.2 Å. On a mesh of 20×6×4 wave vectors, which avoids Γ, the frequencies reach 27.36 THz and average 5.99 THz. The lowest is 0.14 THz, so none is imaginary.

The mesh's modes are spread as follows, per atom of the crystal. Each mode is divided among the elements by their shares of its kinetic energy.

| Frequency (THz) | All | F | Si | Fe | Se |
| --- | --- | --- | --- | --- | --- |
| 0.00 to 0.91 | 0.0592 | 0.0015 | 0.0048 | 0.0065 | 0.0463 |
| 0.91 to 1.82 | 0.2723 | 0.0133 | 0.0161 | 0.0338 | 0.2090 |
| 1.82 to 2.74 | 0.4087 | 0.0091 | 0.0251 | 0.0672 | 0.3073 |
| 2.74 to 3.65 | 0.4058 | 0.0092 | 0.0252 | 0.0622 | 0.3092 |
| 3.65 to 4.56 | 0.3505 | 0.0092 | 0.0211 | 0.0523 | 0.2680 |
| 4.56 to 5.47 | 0.2309 | 0.0149 | 0.0156 | 0.0232 | 0.1772 |
| 5.47 to 6.39 | 0.3041 | 0.0424 | 0.0029 | 0.1334 | 0.1253 |
| 6.39 to 7.30 | 0.2634 | 0.0085 | 0.0018 | 0.0643 | 0.1888 |
| 7.30 to 8.21 | 0.0351 | 0.0000 | 0.0002 | 0.0035 | 0.0315 |
| 8.21 to 9.12 | 0.0699 | 0.0117 | 0.0146 | 0.0007 | 0.0429 |
| 9.12 to 10.03 | 0.0200 | 0.0000 | 0.0156 | 0.0001 | 0.0043 |
| 10.03 to 10.95 | 0.0592 | 0.0001 | 0.0467 | 0.0003 | 0.0121 |
| 10.95 to 11.86 | 0.0983 | 0.0002 | 0.0804 | 0.0004 | 0.0173 |
| 11.86 to 12.77 | 0.1129 | 0.0003 | 0.0941 | 0.0006 | 0.0179 |
| 12.77 to 13.68 | 0.1181 | 0.0006 | 0.0976 | 0.0007 | 0.0192 |
| 13.68 to 14.59 | 0.1115 | 0.0003 | 0.0916 | 0.0007 | 0.0188 |
| 14.59 to 15.51 | 0.0275 | 0.0002 | 0.0228 | 0.0001 | 0.0043 |
| 15.51 to 16.42 | 0.0025 | 0.0000 | 0.0021 | 0.0000 | 0.0004 |
| 25.54 to 26.45 | 0.0075 | 0.0043 | 0.0032 | 0.0000 | 0.0000 |
| 26.45 to 27.37 | 0.0425 | 0.0242 | 0.0183 | 0.0000 | 0.0000 |

#### Heat capacity and entropy

With x = hν/kT, a mode adds k·x²eˣ/(eˣ − 1)² to the heat capacity, k[x/(eˣ − 1) − ln(1 − e⁻ˣ)] to the entropy, and hν/2 + kT ln(1 − e⁻ˣ) to the free energy. These are averaged over the mesh, and given per atom. The mean square frequency is 57.68 THz², which corresponds to a Debye temperature of (h/k)·√(5⟨ν²⟩/3) = 471 K.

| T (K) | Free energy (meV) | Energy (meV) | Entropy (k) | Cv (k) | Cv (J/(g K)) |
| --- | --- | --- | --- | --- | --- |
| 0 | 37.16 | 37.16 | 0.0000 | 0.0000 | 0.0000 |
| 30 | 36.96 | 37.58 | 0.2396 | 0.4802 | 0.0641 |
| 40 | 36.68 | 38.11 | 0.4131 | 0.7367 | 0.0983 |
| 50 | 36.25 | 38.85 | 0.6035 | 0.9749 | 0.1301 |
| 75 | 34.42 | 41.49 | 1.0949 | 1.4537 | 0.1939 |
| 100 | 31.55 | 45.01 | 1.5621 | 1.7915 | 0.2390 |
| 125 | 27.72 | 49.15 | 1.9896 | 2.0361 | 0.2716 |
| 150 | 23.00 | 53.74 | 2.3777 | 2.2184 | 0.2959 |
| 200 | 11.26 | 63.87 | 3.0525 | 2.4634 | 0.3286 |
| 250 | −3.15 | 74.83 | 3.6195 | 2.6131 | 0.3486 |
| 300 | −19.81 | 86.31 | 4.1051 | 2.7097 | 0.3615 |
| 350 | −38.43 | 98.14 | 4.5280 | 2.7752 | 0.3702 |
| 400 | −58.76 | 110.20 | 4.9018 | 2.8213 | 0.3764 |
| 450 | −80.62 | 122.43 | 5.2361 | 2.8548 | 0.3808 |
| 500 | −103.84 | 134.79 | 5.5383 | 2.8799 | 0.3842 |
| 600 | −153.90 | 159.77 | 6.0666 | 2.9142 | 0.3888 |
| 700 | −208.17 | 184.98 | 6.5176 | 2.9358 | 0.3916 |
| 800 | −266.07 | 210.34 | 6.9106 | 2.9503 | 0.3936 |
| 900 | −327.15 | 235.81 | 7.2587 | 2.9604 | 0.3949 |
| 1000 | −391.07 | 261.36 | 7.5710 | 2.9677 | 0.3959 |

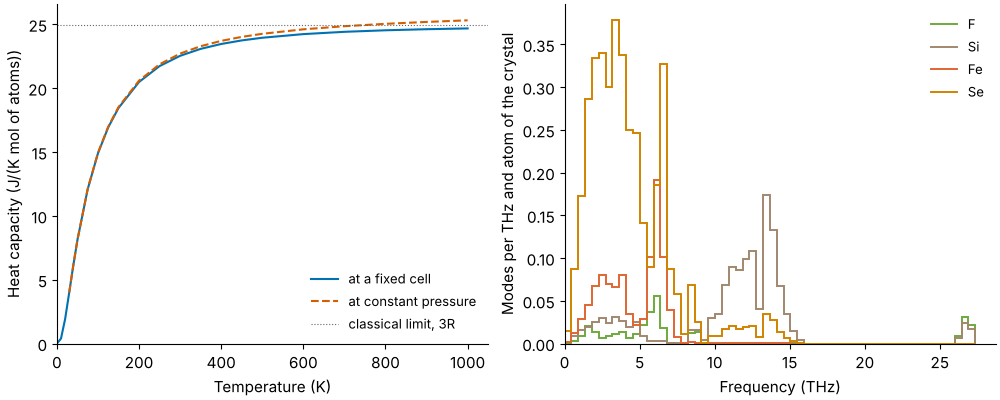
The lattice's heat capacity in S28 (left), and the density of the phonons from which it comes, divided among the elements by their shares of each mode's kinetic energy (right).

#### Stiffness

The cell was strained by ±0.6% in each of the six Voigt directions, with shears as engineering strains, and its atoms were relaxed each time. x, y and z are the Cartesian axes in which the conventional cell's unit vectors are a = (1.000, 0.000, −0.004), b = (−0.134, 0.991, 0.003), c = (−0.011, −0.144, 0.990). Stresses are in GPa, and positive in tension.

| Strain | xx | yy | zz | yz | xz | xy | Energy (meV/atom) | Largest shift (Å) |
| --- | --- | --- | --- | --- | --- | --- | --- | --- |
| +xx | 0.634 | 0.047 | 0.046 | −0.002 | 0.001 | 0.000 | 0.292 | 0.013 |
| −xx | −0.651 | −0.048 | −0.048 | 0.002 | −0.002 | 0.001 | 0.295 | 0.016 |
| +yy | 0.045 | 0.247 | 0.052 | −0.014 | −0.001 | 0.002 | 0.116 | 0.046 |
| −yy | −0.051 | −0.270 | −0.056 | 0.015 | 0.001 | −0.003 | 0.123 | 0.042 |
| +zz | 0.045 | 0.051 | 0.132 | −0.002 | 0.003 | 0.004 | 0.061 | 0.044 |
| −zz | −0.049 | −0.057 | −0.145 | 0.002 | −0.003 | −0.004 | 0.065 | 0.044 |
| +yz | −0.002 | −0.016 | −0.003 | 0.051 | 0.003 | 0.000 | 0.026 | 0.019 |
| −yz | 0.001 | 0.013 | 0.002 | −0.051 | −0.003 | 0.000 | 0.026 | 0.019 |
| +xz | 0.002 | −0.001 | 0.002 | 0.003 | 0.039 | −0.008 | 0.020 | 0.021 |
| −xz | −0.001 | 0.000 | −0.003 | −0.003 | −0.038 | 0.008 | 0.020 | 0.022 |
| +xy | 0.000 | 0.002 | 0.004 | 0.000 | −0.008 | 0.038 | 0.017 | 0.053 |
| −xy | 0.001 | −0.003 | −0.004 | 0.000 | 0.008 | −0.038 | 0.017 | 0.054 |

Each column of the stiffness is the difference between two such stresses over 0.012. So C₁₁ = (0.634 − (−0.651))/0.012 = 107.1 GPa. Making the matrix symmetric and giving it the relaxed structure's symmetry changes no entry by more than 0.1 GPa.

| C (GPa) | xx | yy | zz | yz | xz | xy |
| --- | --- | --- | --- | --- | --- | --- |
| xx | 107.1 | 8.0 | 7.8 | −0.3 | 0.3 | −0.1 |
| yy | 8.0 | 43.1 | 9.0 | −2.4 | −0.1 | 0.4 |
| zz | 7.8 | 9.0 | 23.1 | −0.4 | 0.4 | 0.7 |
| yz | −0.3 | −2.4 | −0.4 | 8.5 | 0.4 | 0.0 |
| xz | 0.3 | −0.1 | 0.4 | 0.4 | 6.4 | −1.3 |
| xy | −0.1 | 0.4 | 0.7 | 0.0 | −1.3 | 6.3 |

Its least eigenvalue is 5.0 GPa, so it resists every strain. Its inverse is the compliance S, and one over the sum of S's upper left nine entries is the static bulk modulus under even pressure, 17.7 GPa.

#### Grüneisen parameters

The force constants were calculated again in each of the twelve strained cells. A mode with eigenvector e and angular frequency ω then has γᵢ = −⟨e|∂D/∂εᵢ|e⟩/(2ω²) = −∂ln ω/∂εᵢ, where D is the dynamical matrix, and its volume parameter is the mean of γ along x, y and z. The optical modes at Γ are these. Modes within 0.005 THz share their mean. No separate long-range electric term is added to the phonons, so the splitting of longitudinal from transverse optical modes is missing at Γ and rough near it.

| Mode | THz | Mostly | γ xx | γ yy | γ zz | γ volume |
| --- | --- | --- | --- | --- | --- | --- |
| 4 | 0.42 | Se 75% | 0.72 | 0.98 | 0.86 | 0.86 |
| 5 | 0.48 | Se 76% | 1.14 | 6.66 | 0.69 | 2.83 |
| 6 | 0.54 | Se 78% | 0.98 | 2.07 | 4.44 | 2.50 |
| 7 | 0.61 | Se 75% | 1.51 | 3.10 | 3.50 | 2.70 |
| 8 | 0.67 | Se 88% | 5.54 | 0.60 | 2.08 | 2.74 |
| 9 | 0.77 | Se 79% | 0.19 | 2.58 | 4.38 | 2.38 |
| 10 | 0.81 | Se 79% | 1.08 | 2.45 | 4.83 | 2.79 |
| 11 | 0.99 | Se 76% | −0.22 | 0.80 | 2.38 | 0.99 |
| 12 | 1.02 | Se 76% | 0.74 | 2.39 | 3.26 | 2.13 |
| 13 | 1.11 | Se 75% | 2.63 | 2.27 | 1.14 | 2.01 |
| 14 | 1.15 | Se 74% | 1.11 | 4.28 | 1.56 | 2.32 |
| 15 | 1.20 | Se 74% | 0.89 | 2.50 | 1.48 | 1.63 |
| 16 | 1.24 | Se 73% | 2.10 | 0.94 | 1.47 | 1.50 |
| 17 | 1.30 | Se 76% | 0.52 | 2.70 | 1.45 | 1.56 |
| 18 | 1.35 | Se 83% | −3.10 | 1.90 | 1.92 | 0.24 |
| 19 | 1.36 | Se 86% | −2.05 | 3.14 | 2.76 | 1.28 |
| 20 | 1.40 | Se 96% | 0.83 | 0.28 | −0.26 | 0.29 |
| 21 | 1.49 | Se 73% | 0.34 | 2.10 | 2.37 | 1.60 |
| 22 | 1.58 | Se 71% | 1.18 | 2.37 | 2.24 | 1.93 |
| 23 | 1.61 | Se 86% | −0.85 | 0.91 | 0.50 | 0.19 |
| 24 | 1.68 | Se 77% | 0.55 | 1.00 | 1.97 | 1.17 |
| 25 | 1.81 | Se 76% | −0.27 | 1.49 | 0.77 | 0.66 |
| 26 | 1.83 | Se 79% | −1.26 | −0.18 | 0.03 | −0.47 |
| 27 | 1.93 | Se 81% | 0.64 | 2.02 | 1.38 | 1.35 |
| 28 | 1.98 | Se 79% | 1.79 | 3.30 | 1.24 | 2.11 |
| 29 | 2.10 | Se 82% | −0.02 | 2.16 | 2.58 | 1.57 |
| 30 | 2.21 | Se 74% | 0.06 | 1.20 | 1.97 | 1.08 |
| 31 | 2.27 | Se 82% | 0.46 | 2.11 | 1.24 | 1.27 |
| 32 | 2.29 | Se 80% | −0.10 | 0.39 | 0.26 | 0.18 |
| 33 | 2.34 | Se 71% | 0.23 | 1.21 | 1.05 | 0.83 |
| 34 | 2.37 | Se 78% | −0.26 | 0.48 | 0.50 | 0.24 |
| 35 | 2.45 | Se 82% | 0.54 | 0.78 | 1.13 | 0.81 |
| 36 | 2.46 | Se 80% | −0.06 | 0.98 | 0.84 | 0.59 |
| 37 | 2.50 | Se 85% | 0.32 | 1.98 | 0.20 | 0.83 |
| 38 | 2.62 | Fe 48% | 1.26 | 5.67 | 2.41 | 3.11 |
| 39 | 2.67 | Se 83% | −0.09 | −0.30 | −0.07 | −0.16 |
| 40 | 2.82 | Se 75% | 1.02 | 2.08 | 0.49 | 1.19 |
| 41 | 2.95 | Se 77% | 0.11 | 0.26 | 0.31 | 0.23 |
| 42 | 3.00 | Se 87% | 0.15 | −0.17 | 0.03 | 0.00 |
| 43 | 3.04 | Se 75% | 0.72 | 1.44 | 0.44 | 0.87 |
| 44 | 3.11 | Se 61% | −0.90 | 1.03 | 1.02 | 0.38 |
| 45 | 3.21 | Se 95% | 0.46 | 0.11 | 0.49 | 0.35 |
| 46 | 3.27 | Se 76% | −0.26 | 0.34 | 0.48 | 0.19 |
| 47 | 3.29 | Se 93% | 0.66 | 0.39 | 0.38 | 0.48 |
| 48 | 3.33 | Se 90% | 0.27 | 0.13 | 0.01 | 0.13 |
| 49 | 3.34 | Se 87% | 0.22 | 0.39 | −0.11 | 0.17 |
| 50 | 3.47 | Se 70% | −0.09 | 0.87 | 0.23 | 0.34 |
| 51 | 3.51 | Se 90% | 0.21 | 0.76 | 0.47 | 0.48 |
| 52 | 3.52 | Se 77% | 0.21 | 0.76 | 0.47 | 0.48 |
| 53 | 3.54 | Se 87% | −0.94 | 0.20 | 0.25 | −0.17 |
| 54 | 3.67 | Se 82% | 0.47 | 0.87 | 0.28 | 0.54 |
| 55 | 3.86 | Se 81% | −0.12 | 0.46 | 0.19 | 0.18 |
| 56 | 3.93 | Se 67% | 0.43 | 0.74 | 0.07 | 0.41 |
| 57 | 4.03 | Se 51% | −0.51 | 0.22 | 0.71 | 0.14 |
| 58 | 4.08 | Se 64% | 0.38 | 2.71 | 0.57 | 1.22 |
| 59 | 4.22 | Fe 52% | 1.28 | 4.47 | 0.32 | 2.02 |
| 60 | 4.30 | Se 88% | 0.03 | 0.03 | 0.17 | 0.08 |
| 61 | 4.46 | Se 69% | 1.06 | 0.95 | 0.44 | 0.82 |
| 62 | 4.59 | Se 80% | 0.02 | −0.25 | 0.07 | −0.06 |
| 63 | 4.68 | Se 94% | 0.54 | 0.54 | 0.21 | 0.43 |
| 64 | 4.78 | Se 95% | 0.28 | 0.20 | 0.17 | 0.22 |
| 65 | 4.81 | Se 93% | 0.60 | 0.88 | 0.32 | 0.60 |
| 66 | 4.97 | Se 93% | 0.43 | 0.36 | 0.30 | 0.36 |
| 67 | 5.00 | Fe 52% | −0.04 | −0.23 | −0.15 | −0.14 |
| 68 | 5.13 | Se 84% | 0.38 | −0.11 | 0.06 | 0.11 |
| 69 | 5.20 | Se 81% | 0.79 | 0.38 | 0.31 | 0.49 |
| 70 | 5.23 | F 47% | −0.17 | −0.06 | −0.06 | −0.10 |
| 71 | 5.25 | Fe 72% | 1.82 | 2.32 | 0.53 | 1.56 |
| 72 | 5.30 | F 65% | −0.10 | 0.12 | 0.41 | 0.15 |
| 73 | 5.30 | Fe 67% | 0.86 | 0.58 | 0.33 | 0.59 |
| 74 | 5.47 | Fe 64% | 1.03 | 0.31 | 0.24 | 0.53 |
| 75 | 5.48 | Fe 69% | 0.77 | 0.45 | 0.75 | 0.66 |
| 76 | 5.62 | Fe 64% | 0.38 | 0.26 | 0.45 | 0.36 |
| 77 | 6.09 | F 56% | 0.75 | 0.05 | 0.03 | 0.27 |
| 78 | 6.13 | F 52% | 0.71 | 0.06 | 0.02 | 0.26 |
| 79 | 6.24 | Se 49% | 1.02 | 0.14 | 0.67 | 0.61 |
| 80 | 6.48 | Fe 52% | 0.97 | 0.22 | 0.16 | 0.45 |
| 81 | 6.48 | Se 54% | 0.97 | 0.22 | 0.16 | 0.45 |
| 82 | 6.62 | Fe 59% | 1.45 | 0.45 | 0.19 | 0.70 |
| 83 | 6.65 | Se 61% | 0.82 | 0.12 | 0.16 | 0.37 |
| 84 | 6.68 | Se 82% | 0.71 | 0.28 | 0.20 | 0.40 |
| 85 | 6.71 | Se 59% | 0.98 | 0.34 | 0.16 | 0.49 |
| 86 | 6.75 | Se 84% | 0.67 | 0.17 | −0.02 | 0.27 |
| 87 | 6.80 | Se 69% | 0.78 | 0.42 | 0.28 | 0.49 |
| 88 | 6.84 | Se 71% | 0.87 | 0.18 | 0.17 | 0.41 |
| 89 | 6.95 | Se 49% | 1.31 | 0.16 | 0.06 | 0.51 |
| 90 | 7.02 | Se 74% | 0.63 | 0.46 | 0.18 | 0.42 |
| 91 | 7.23 | Se 74% | 0.87 | 0.60 | 0.00 | 0.49 |
| 92 | 7.32 | Fe 50% | −0.57 | 0.25 | 0.11 | −0.07 |
| 93 | 7.74 | Se 97% | −0.01 | −0.34 | −0.36 | −0.23 |
| 94 | 8.24 | Se 96% | 0.02 | −0.05 | 0.08 | 0.02 |
| 95 | 9.06 | Se 47% | 0.48 | −0.01 | 0.04 | 0.17 |
| 96 | 9.10 | Se 45% | 0.79 | 0.19 | 0.21 | 0.39 |
| 97 | 9.44 | Si 80% | 2.10 | −0.11 | 0.01 | 0.67 |
| 98 | 9.60 | Si 77% | 1.88 | −0.05 | 0.23 | 0.69 |
| 99 | 9.65 | Si 77% | 2.13 | 0.19 | 0.22 | 0.84 |
| 100 | 9.98 | Si 78% | 2.11 | 0.22 | 0.06 | 0.80 |
| 101 | 10.34 | Si 75% | 1.66 | 0.07 | −0.04 | 0.56 |
| 102 | 10.50 | Si 78% | 1.65 | 0.02 | 0.08 | 0.58 |
| 103 | 10.65 | Si 78% | 1.86 | 0.11 | 0.17 | 0.71 |
| 104 | 10.70 | Si 76% | 1.84 | 0.12 | 0.44 | 0.80 |
| 105 | 12.14 | Si 79% | 0.28 | 0.37 | 0.21 | 0.29 |
| 106 | 12.72 | Si 80% | 0.15 | 0.22 | 0.09 | 0.15 |
| 107 | 13.41 | Si 81% | −0.21 | 0.12 | 0.20 | 0.03 |
| 108 | 13.52 | Si 82% | 0.13 | 1.26 | 0.05 | 0.48 |
| 109 | 13.79 | Si 83% | 0.61 | 0.68 | 0.02 | 0.44 |
| 110 | 13.88 | Si 82% | 0.74 | 0.12 | −0.14 | 0.24 |
| 111 | 13.93 | Si 82% | 0.43 | 0.65 | 0.01 | 0.37 |
| 112 | 14.22 | Si 83% | 0.52 | 0.25 | 0.08 | 0.28 |
| 113 | 14.33 | Si 81% | 0.56 | 0.55 | 0.03 | 0.38 |
| 114 | 14.46 | Si 82% | −0.12 | 0.09 | 0.02 | 0.00 |
| 115 | 14.87 | Si 84% | 0.72 | −0.05 | 0.14 | 0.27 |
| 116 | 15.00 | Si 85% | 0.55 | 0.09 | 0.06 | 0.24 |
| 117 | 15.49 | Si 83% | 0.52 | −0.08 | 0.05 | 0.17 |
| 118 | 15.54 | Si 83% | 0.59 | 0.01 | 0.11 | 0.24 |
| 119 | 26.92 | F 56% | −0.01 | 0.04 | −0.06 | −0.01 |
| 120 | 27.36 | F 56% | −0.08 | −0.04 | −0.12 | −0.08 |

Over the whole mesh, with the branches numbered by frequency at each wave vector:

| Branch | Range (THz) | Mean γ | Its standard deviation | Heat capacity at 300 K (k) | Mostly |
| --- | --- | --- | --- | --- | --- |
| 1 | 0.14 to 1.64 | 0.51 | 0.80 | 0.997 | Se 77% |
| 2 | 0.21 to 1.77 | 0.47 | 0.84 | 0.997 | Se 75% |
| 3 | 0.36 to 1.80 | 0.97 | 0.87 | 0.997 | Se 75% |
| 4 | 0.44 to 1.84 | 1.10 | 0.80 | 0.996 | Se 77% |
| 5 | 0.47 to 1.91 | 0.71 | 0.97 | 0.996 | Se 79% |
| 6 | 0.55 to 1.94 | 0.77 | 0.94 | 0.996 | Se 79% |
| 7 | 0.63 to 2.08 | 0.93 | 0.75 | 0.995 | Se 74% |
| 8 | 0.70 to 2.11 | 0.89 | 0.69 | 0.995 | Se 72% |
| 9 | 0.76 to 2.18 | 0.91 | 0.72 | 0.994 | Se 73% |
| 10 | 0.83 to 2.22 | 0.91 | 0.69 | 0.994 | Se 70% |
| 11 | 0.96 to 2.26 | 0.99 | 0.51 | 0.994 | Se 71% |
| 12 | 1.01 to 2.32 | 0.80 | 0.41 | 0.993 | Se 75% |
| 13 | 1.07 to 2.36 | 0.88 | 0.46 | 0.993 | Se 77% |
| 14 | 1.10 to 2.38 | 0.91 | 0.45 | 0.993 | Se 76% |
| 15 | 1.19 to 2.41 | 0.84 | 0.36 | 0.992 | Se 78% |
| 16 | 1.24 to 2.49 | 0.78 | 0.38 | 0.992 | Se 79% |
| 17 | 1.27 to 2.51 | 0.81 | 0.36 | 0.992 | Se 79% |
| 18 | 1.35 to 2.54 | 0.81 | 0.33 | 0.991 | Se 77% |
| 19 | 1.37 to 2.57 | 0.86 | 0.38 | 0.991 | Se 81% |
| 20 | 1.40 to 2.59 | 0.81 | 0.20 | 0.990 | Se 78% |
| 21 | 1.45 to 2.65 | 0.87 | 0.38 | 0.990 | Se 77% |
| 22 | 1.54 to 2.75 | 0.83 | 0.42 | 0.989 | Se 76% |
| 23 | 1.61 to 2.76 | 0.54 | 0.20 | 0.989 | Se 78% |
| 24 | 1.69 to 2.83 | 0.71 | 0.43 | 0.988 | Se 74% |
| 25 | 1.82 to 2.85 | 0.76 | 0.25 | 0.988 | Se 74% |
| 26 | 1.86 to 2.88 | 0.90 | 0.56 | 0.987 | Se 74% |
| 27 | 1.93 to 2.93 | 0.88 | 0.31 | 0.987 | Se 78% |
| 28 | 2.02 to 2.96 | 0.98 | 0.35 | 0.986 | Se 79% |
| 29 | 2.07 to 3.00 | 0.86 | 0.31 | 0.985 | Se 79% |
| 30 | 2.17 to 3.06 | 0.85 | 0.37 | 0.984 | Se 73% |
| 31 | 2.23 to 3.08 | 0.75 | 0.46 | 0.984 | Se 71% |
| 32 | 2.29 to 3.13 | 0.76 | 0.75 | 0.983 | Se 74% |
| 33 | 2.34 to 3.15 | 0.56 | 0.36 | 0.983 | Se 75% |
| 34 | 2.37 to 3.31 | 0.78 | 0.51 | 0.981 | Se 76% |
| 35 | 2.40 to 3.33 | 0.42 | 0.22 | 0.981 | Se 73% |
| 36 | 2.47 to 3.42 | 0.44 | 0.27 | 0.980 | Se 69% |
| 37 | 2.49 to 3.44 | 0.62 | 0.45 | 0.979 | Se 75% |
| 38 | 2.56 to 3.51 | 0.77 | 0.80 | 0.978 | Se 78% |
| 39 | 2.70 to 3.56 | 0.41 | 0.32 | 0.977 | Se 78% |
| 40 | 2.82 to 3.59 | 0.65 | 0.25 | 0.977 | Se 74% |
| 41 | 2.94 to 3.60 | 0.43 | 0.17 | 0.976 | Se 77% |
| 42 | 3.00 to 3.63 | 0.58 | 0.23 | 0.975 | Se 78% |
| 43 | 3.03 to 3.70 | 0.33 | 0.15 | 0.975 | Se 70% |
| 44 | 3.10 to 3.76 | 0.41 | 0.18 | 0.974 | Se 73% |
| 45 | 3.23 to 3.79 | 0.64 | 0.28 | 0.973 | Se 77% |
| 46 | 3.26 to 3.83 | 0.41 | 0.20 | 0.972 | Se 77% |
| 47 | 3.27 to 3.85 | 0.61 | 0.27 | 0.972 | Se 80% |
| 48 | 3.33 to 3.87 | 0.55 | 0.24 | 0.971 | Se 80% |
| 49 | 3.35 to 3.93 | 0.42 | 0.25 | 0.971 | Se 77% |
| 50 | 3.39 to 3.95 | 0.84 | 0.49 | 0.970 | Se 72% |
| 51 | 3.48 to 4.08 | 0.65 | 0.46 | 0.969 | Se 77% |
| 52 | 3.53 to 4.13 | 0.58 | 0.48 | 0.968 | Se 76% |
| 53 | 3.55 to 4.29 | 0.57 | 0.41 | 0.966 | Se 79% |
| 54 | 3.67 to 4.32 | 0.61 | 0.28 | 0.965 | Se 82% |
| 55 | 3.86 to 4.46 | 0.41 | 0.26 | 0.963 | Se 80% |
| 56 | 3.91 to 4.55 | 0.37 | 0.26 | 0.962 | Se 79% |
| 57 | 4.01 to 4.58 | 0.29 | 0.23 | 0.961 | Se 80% |
| 58 | 4.03 to 4.60 | 0.52 | 0.39 | 0.961 | Se 77% |
| 59 | 4.15 to 4.69 | 0.34 | 0.58 | 0.959 | Se 76% |
| 60 | 4.20 to 4.79 | 0.62 | 0.38 | 0.958 | Se 75% |
| 61 | 4.34 to 4.86 | 0.52 | 0.36 | 0.955 | Se 78% |
| 62 | 4.38 to 4.93 | 0.40 | 0.30 | 0.954 | Se 80% |
| 63 | 4.44 to 4.97 | 0.41 | 0.26 | 0.953 | Se 81% |
| 64 | 4.45 to 5.12 | 0.25 | 0.15 | 0.952 | Se 87% |
| 65 | 4.63 to 5.16 | 0.50 | 0.19 | 0.951 | Se 86% |
| 66 | 4.64 to 5.18 | 0.40 | 0.19 | 0.950 | Se 86% |
| 67 | 4.96 to 5.35 | 0.19 | 0.22 | 0.946 | Se 76% |
| 68 | 5.01 to 5.37 | 0.37 | 0.12 | 0.945 | Se 82% |
| 69 | 5.17 to 5.79 | 0.15 | 0.14 | 0.937 | Se 39% |
| 70 | 5.26 to 5.83 | 0.37 | 0.31 | 0.934 | Se 38% |
| 71 | 5.27 to 5.86 | 0.63 | 0.47 | 0.933 | Fe 41% |
| 72 | 5.31 to 5.97 | 0.60 | 0.33 | 0.932 | Fe 49% |
| 73 | 5.33 to 6.05 | 0.57 | 0.16 | 0.931 | Fe 52% |
| 74 | 5.49 to 6.12 | 0.79 | 0.22 | 0.929 | Fe 55% |
| 75 | 5.50 to 6.15 | 0.64 | 0.23 | 0.928 | Fe 55% |
| 76 | 5.63 to 6.17 | 0.61 | 0.29 | 0.927 | Fe 55% |
| 77 | 5.99 to 6.27 | 0.59 | 0.31 | 0.924 | Fe 40% |
| 78 | 6.06 to 6.28 | 0.53 | 0.23 | 0.924 | Se 42% |
| 79 | 6.10 to 6.30 | 0.42 | 0.19 | 0.922 | Se 42% |
| 80 | 6.13 to 6.48 | 0.55 | 0.21 | 0.919 | Se 47% |
| 81 | 6.18 to 6.50 | 0.45 | 0.14 | 0.918 | Se 47% |
| 82 | 6.23 to 6.64 | 0.45 | 0.19 | 0.917 | Se 47% |
| 83 | 6.24 to 6.66 | 0.43 | 0.13 | 0.916 | Se 48% |
| 84 | 6.35 to 6.69 | 0.41 | 0.06 | 0.915 | Se 55% |
| 85 | 6.46 to 6.70 | 0.40 | 0.05 | 0.913 | Se 74% |
| 86 | 6.48 to 6.74 | 0.39 | 0.06 | 0.912 | Se 85% |
| 87 | 6.50 to 6.80 | 0.42 | 0.04 | 0.911 | Se 87% |
| 88 | 6.52 to 6.84 | 0.42 | 0.05 | 0.911 | Se 84% |
| 89 | 6.53 to 6.94 | 0.48 | 0.07 | 0.910 | Se 83% |
| 90 | 6.75 to 7.01 | 0.44 | 0.06 | 0.906 | Se 78% |
| 91 | 6.87 to 7.23 | 0.42 | 0.12 | 0.902 | Se 81% |
| 92 | 6.98 to 7.33 | −0.04 | 0.11 | 0.898 | Se 52% |
| 93 | 7.49 to 7.73 | −0.29 | 0.03 | 0.886 | Se 96% |
| 94 | 8.21 to 8.24 | 0.00 | 0.01 | 0.868 | Se 97% |
| 95 | 8.52 to 9.06 | 0.26 | 0.07 | 0.853 | Se 48% |
| 96 | 8.58 to 9.09 | 0.47 | 0.06 | 0.851 | Se 46% |
| 97 | 9.47 to 11.32 | 0.59 | 0.09 | 0.792 | Si 81% |
| 98 | 9.63 to 11.38 | 0.69 | 0.14 | 0.790 | Si 80% |
| 99 | 9.67 to 11.51 | 0.60 | 0.13 | 0.787 | Si 81% |
| 100 | 10.00 to 11.64 | 0.71 | 0.07 | 0.781 | Si 81% |
| 101 | 10.36 to 11.70 | 0.49 | 0.04 | 0.773 | Si 80% |
| 102 | 10.54 to 11.72 | 0.60 | 0.09 | 0.766 | Si 80% |
| 103 | 10.69 to 12.22 | 0.47 | 0.12 | 0.755 | Si 82% |
| 104 | 10.71 to 12.31 | 0.61 | 0.09 | 0.753 | Si 81% |
| 105 | 11.93 to 12.33 | 0.41 | 0.12 | 0.736 | Si 82% |
| 106 | 12.16 to 12.72 | 0.42 | 0.21 | 0.725 | Si 84% |
| 107 | 12.38 to 13.42 | 0.40 | 0.19 | 0.713 | Si 84% |
| 108 | 12.53 to 13.53 | 0.38 | 0.10 | 0.709 | Si 83% |
| 109 | 12.59 to 13.77 | 0.46 | 0.09 | 0.701 | Si 84% |
| 110 | 12.70 to 13.86 | 0.32 | 0.09 | 0.699 | Si 83% |
| 111 | 13.37 to 13.95 | 0.23 | 0.09 | 0.685 | Si 82% |
| 112 | 13.37 to 14.19 | 0.33 | 0.05 | 0.681 | Si 82% |
| 113 | 13.45 to 14.32 | 0.33 | 0.05 | 0.676 | Si 82% |
| 114 | 13.51 to 14.48 | 0.16 | 0.11 | 0.672 | Si 83% |
| 115 | 13.62 to 14.84 | 0.28 | 0.07 | 0.667 | Si 83% |
| 116 | 13.66 to 14.97 | 0.18 | 0.12 | 0.663 | Si 83% |
| 117 | 13.96 to 15.49 | 0.23 | 0.10 | 0.651 | Si 82% |
| 118 | 14.06 to 15.52 | 0.15 | 0.12 | 0.648 | Si 82% |
| 119 | 26.40 to 26.92 | −0.01 | 0.00 | 0.264 | F 57% |
| 120 | 26.78 to 27.36 | −0.09 | 0.00 | 0.254 | F 57% |

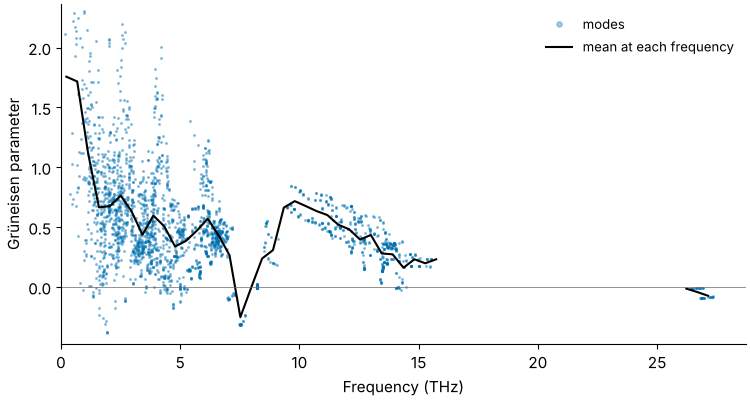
The volume Grüneisen parameters of 2,500 modes of S28 picked at random from the mesh, of which 20 lie outside the plot. A positive one softens as the crystal swells. Modes with a negative one hold 5.3% of the heat capacity at 300 K.

#### Expansion to first order

Warming at a fixed cell builds up a thermal pressure, positive in compression, whose slope with temperature is Σ c·γᵢ/V over the modes, where c is a mode's heat capacity. Letting the cell yield turns that into α = S·Σ c·γ/V. At 300 K, Cv = 2.7097 k per atom and V = 24.290 Å³ per atom, so Cv/V = 1.5402 MPa/K.

| Direction | γ, weighted by heat capacity | Thermal pressure's slope (MPa/K) | α (10⁻⁶/K) |
| --- | --- | --- | --- |
| xx | 0.577 | 0.889 | 5.40 |
| yy | 0.673 | 1.036 | 19.42 |
| zz | 0.429 | 0.661 | 19.40 |
| yz | −0.007 | −0.011 | 4.58 |
| xz | 0.072 | 0.111 | 13.85 |
| xy | −0.040 | −0.061 | −10.13 |

The first three add up to a volume coefficient of 44.2×10⁻⁶/K, and the shears are engineering strains. The tensor's principal values are 0.9, 21.1, 22.3×10⁻⁶/K. Zero-point motion alone swells the static cell by 0.40% in volume. The heat capacity at constant pressure adds T·V·α·C·α, which is 0.0210 k per atom at 300 K.

| T (K) | γ = αBV/Cv | α along a (10⁻⁶/K) | along b | along c | α volume | Volume over the static one (%) | Cp (J/(K mol of atoms)) |
| --- | --- | --- | --- | --- | --- | --- | --- |
| 30 | 1.017 | −0.71 | 6.90 | 9.25 | 15.72 | 0.418 | 3.995 |
| 40 | 0.880 | −0.52 | 9.48 | 11.84 | 20.86 | 0.437 | 6.131 |
| 50 | 0.794 | −0.15 | 11.54 | 13.62 | 24.92 | 0.460 | 8.116 |
| 75 | 0.678 | 0.99 | 14.91 | 16.04 | 31.71 | 0.531 | 12.110 |
| 100 | 0.619 | 2.04 | 16.78 | 17.14 | 35.71 | 0.616 | 14.934 |
| 125 | 0.584 | 2.89 | 17.93 | 17.71 | 38.29 | 0.709 | 16.984 |
| 150 | 0.561 | 3.55 | 18.71 | 18.03 | 40.06 | 0.807 | 18.516 |
| 200 | 0.533 | 4.46 | 19.65 | 18.36 | 42.24 | 1.013 | 20.588 |
| 250 | 0.517 | 5.00 | 20.19 | 18.51 | 43.48 | 1.228 | 21.867 |
| 300 | 0.507 | 5.34 | 20.52 | 18.59 | 44.22 | 1.447 | 22.705 |
| 350 | 0.500 | 5.57 | 20.74 | 18.63 | 44.70 | 1.669 | 23.283 |
| 400 | 0.496 | 5.72 | 20.88 | 18.65 | 45.03 | 1.894 | 23.700 |
| 450 | 0.492 | 5.83 | 20.99 | 18.67 | 45.26 | 2.119 | 24.012 |
| 500 | 0.490 | 5.91 | 21.07 | 18.68 | 45.43 | 2.346 | 24.254 |
| 600 | 0.487 | 6.02 | 21.17 | 18.70 | 45.65 | 2.802 | 24.605 |
| 700 | 0.484 | 6.08 | 21.23 | 18.70 | 45.78 | 3.259 | 24.850 |
| 800 | 0.483 | 6.13 | 21.28 | 18.71 | 45.87 | 3.717 | 25.035 |
| 900 | 0.482 | 6.16 | 21.31 | 18.71 | 45.93 | 4.176 | 25.184 |
| 1000 | 0.481 | 6.18 | 21.33 | 18.71 | 45.98 | 4.636 | 25.309 |

Under 30 K the mesh is too coarse for the few modes that count.

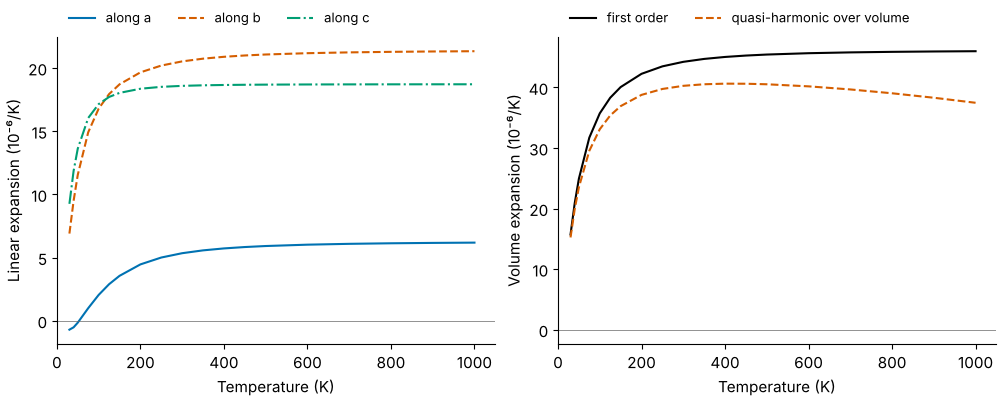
The coefficients of thermal expansion of S28, along the conventional cell's axes to first order (left) and of its volume (right). The quasi-harmonic curve ends where its least free energy leaves the volumes in the fit, or at 1,000 K.

#### The quasi-harmonic approximation over volume

At each of these volumes the cell's shape and the atoms were relaxed in the static potential, and the phonons were calculated again. Energies are in meV per atom, the static one being measured from the static minimum.

| Change (%) | Volume (Å³/atom) | Static energy | Static pressure (GPa) | Lowest mode (THz) | Mean (THz) | Phonons' free energy at 0 K | 300 K | 600 K | 900 K | In the fit |
| --- | --- | --- | --- | --- | --- | --- | --- | --- | --- | --- |
| −3.5 | 23.440 | 1.87 | 0.749 | 0.15 | 6.049 | 37.53 | −18.50 | −151.37 | −323.37 | yes |
| −2.0 | 23.804 | 0.58 | 0.396 | 0.14 | 6.025 | 37.38 | −19.03 | −152.39 | −324.89 | yes |
| −1.0 | 24.047 | 0.14 | 0.187 | 0.14 | 6.008 | 37.27 | −19.41 | −153.12 | −325.98 | yes |
| 0.0 | 24.290 | 0.00 | 0.000 | 0.14 | 5.990 | 37.16 | −19.81 | −153.90 | −327.15 | yes |
| 1.0 | 24.533 | 0.13 | −0.166 | 0.13 | 5.973 | 37.05 | −20.20 | −154.65 | −328.25 | yes |
| 2.0 | 24.776 | 0.49 | −0.311 | 0.12 | 5.959 | 36.97 | −20.53 | −155.29 | −329.21 | yes |
| 3.5 | 25.140 | 1.42 | −0.495 | 0.12 | 5.944 | 36.87 | −20.94 | −156.10 | −330.42 | yes |
| 5.0 | 25.504 | 2.72 | −0.642 | 0.11 | 5.930 | 36.79 | −21.33 | −156.86 | −331.56 | yes |
| 7.0 | 25.990 | 4.89 | −0.785 | 0.10 | 5.916 | 36.70 | −21.77 | −157.72 | −332.85 | yes |
| 9.5 | 26.597 | 8.09 | −0.892 | 0.08 | 5.904 | 36.62 | −22.21 | −158.59 | −334.14 | yes |

The static energy is fitted by a third-order Birch–Murnaghan curve, which gives the calculated pressures within 0.02 GPa, and the phonons' free energy by a parabola, which misses it at 300 K by at most 0.052 meV per atom. Their sum F is least at the equilibrium volume. There B = V·∂²F/∂V², α = (∂s/∂V)/B with s the entropy, and Cp = Cv + T·V·B·α².

| T (K) | Volume (Å³/atom) | B (GPa) | α volume (10⁻⁶/K) | The same to first order | Cp (J/(K mol of atoms)) |
| --- | --- | --- | --- | --- | --- |
| 0 | 24.3736 | 17.4 | 0.0 | 0.0 | 0.000 |
| 50 | 24.3879 | 17.3 | 23.5 | 24.9 | 8.130 |
| 75 | 24.4044 | 17.2 | 29.5 | 31.7 | 12.120 |
| 100 | 24.4234 | 17.2 | 33.1 | 35.7 | 14.939 |
| 125 | 24.4447 | 17.1 | 35.4 | 38.3 | 16.984 |
| 150 | 24.4668 | 17.0 | 36.9 | 40.1 | 18.510 |
| 200 | 24.5134 | 16.8 | 38.8 | 42.2 | 20.570 |
| 250 | 24.5615 | 16.6 | 39.7 | 43.5 | 21.835 |
| 300 | 24.6105 | 16.5 | 40.3 | 44.2 | 22.659 |
| 350 | 24.6602 | 16.3 | 40.5 | 44.7 | 23.222 |
| 400 | 24.7107 | 16.2 | 40.6 | 45.0 | 23.624 |
| 450 | 24.7605 | 16.0 | 40.6 | 45.3 | 23.920 |
| 500 | 24.8110 | 15.9 | 40.5 | 45.4 | 24.146 |
| 600 | 24.9112 | 15.6 | 40.2 | 45.6 | 24.462 |
| 700 | 25.0107 | 15.4 | 39.7 | 45.8 | 24.670 |
| 800 | 25.1094 | 15.2 | 39.0 | 45.9 | 24.814 |
| 900 | 25.2073 | 15.1 | 38.3 | 45.9 | 24.918 |
| 1000 | 25.3028 | 14.9 | 37.5 | 46.0 | 24.997 |

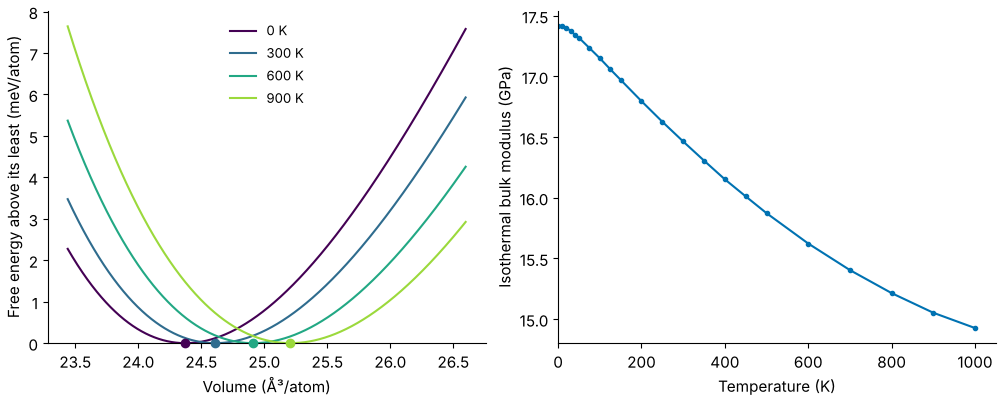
The fitted quasi-harmonic free energy of S28 against volume, each curve measured from its own lowest value, with a dot on each minimum that lies inside the range (left). The bulk modulus is the curvature at the minimum (right).

#### Error bars

The first-order calculation was repeated with a supercell of 720 atoms, a mesh of 16×4×2 and strains of ±1.0%. Its lowest mode is 0.23 THz. At 300 K the two runs give the following.

| Run | α along a (10⁻⁶/K) | along b | along c | α volume | γ = αBV/Cv | Static B (GPa) | Cp (J/(K mol of atoms)) | Entropy (J/(K mol of atoms)) |
| --- | --- | --- | --- | --- | --- | --- | --- | --- |
| Main | 5.34 | 20.52 | 18.59 | 44.22 | 0.51 | 17.66 | 22.70 | 34.13 |
| Repeated | 5.29 | 17.62 | 19.19 | 42.49 | 0.49 | 17.68 | 22.69 | 34.13 |

The fit over volume was repeated without an outer volume.

| Fit | B (GPa) | α volume (10⁻⁶/K) |
| --- | --- | --- |
| All volumes | 16.46 | 40.26 |
| Without the smallest | 16.65 | 40.84 |
| Without the largest | 16.43 | 40.36 |

| Value | Source | Arithmetic | Change |
| --- | --- | --- | --- |
| Volume expansion, first order (10⁻⁶/K) | supercell, mesh and strain | 42.49 − 44.22 | −1.73 |
| Volume expansion, first order (10⁻⁶/K) | the two theories | 40.26 − 44.22 | −3.96 |
| Volume expansion, quasi-harmonic over volume (10⁻⁶/K) | the two theories | 44.22 − 40.26 | 3.96 |
| Volume expansion, quasi-harmonic over volume (10⁻⁶/K) | the fit's range | 40.84 − 40.26 | 0.58 |
| Grüneisen parameter, αBV/Cv | supercell, mesh and strain | 0.49 − 0.51 | −0.02 |
| Grüneisen parameter, αBV/Cv | the two theories | −3.96 × 0.0115, which is BV/Cv in 10⁶ K | −0.05 |
| Cp (J/(K mol of atoms)) | supercell, mesh and strain | 22.69 − 22.70 | −0.01 |
| Cp (J/(K mol of atoms)) | the expansion's bar | 2 × 4.32/44.22 × 0.17, which is Cp − Cv | 0.03 |
| Vibrational entropy (J/(K mol of atoms)) | supercell, mesh and strain | 34.13 − 34.13 | 0.00 |
| Static bulk modulus (GPa) | supercell, mesh and strain | 17.68 − 17.66 | 0.02 |
| Bulk modulus, quasi-harmonic over volume (GPa) | the fit's range | 16.65 − 16.46 | 0.19 |

A value's bar is the root of the sum of the squares of its changes, and at least one in the last place that is printed.

### The polymorph's values

| At 300 K | Value | Error bar | The bar covers |
| --- | --- | --- | --- |
| Volume expansion, first order (10⁻⁶/K) | 44.2 | ±4.3 | supercell, mesh and strain; the two theories |
| Volume expansion, quasi-harmonic over volume (10⁻⁶/K) | 40.3 | ±4.0 | the two theories; the fit's range |
| Grüneisen parameter, αBV/Cv | 0.51 | ±0.05 | supercell, mesh and strain; the two theories |
| Cp (J/(K mol of atoms)) | 22.70 | ±0.03 | supercell, mesh and strain; the expansion's bar |
| Vibrational entropy (J/(K mol of atoms)) | 34.13 | ±0.01 | supercell, mesh and strain |
| Static bulk modulus (GPa) | 17.7 | ±0.1 | supercell, mesh and strain |
| Bulk modulus, quasi-harmonic over volume (GPa) | 16.5 | ±0.2 | the fit's range |
| Cp (J/(g K)) | 0.364 | ±0.001 | supercell, mesh and strain; the expansion's bar |
| Debye temperature of the hot limit, from the mean square frequency (K) | 471 | not calculated | nothing |

The linear expansion of S28 at 300 K, to first order and in 10⁻⁶/K, is:

| Run | Along a | Along b | Along c | Least principal value | Middle | Greatest |
| --- | --- | --- | --- | --- | --- | --- |
| Main | 5.3 | 20.5 | 18.6 | 0.9 | 21.1 | 22.3 |
| Repeated with other settings | 5.3 | 17.6 | 19.2 | 1.7 | 17.6 | 23.2 |

As a test, six supercells were drawn from the harmonic phonons' own distribution of displacements, with zero-point motion. This is the rms force that the harmonic constants miss in them, as a share of the whole, at the first of 100, 300 and 600 K where it passes 40%. The test's supercell is smaller than the phonons', and has harmonic constants of its own. A large share need not shift an element's mean frequency much.

| T (K) | All atoms of S28 | F | Si | Fe | Se |
| --- | --- | --- | --- | --- | --- |
| 600 | 36% | 50% | 32% | 45% | 33% |

No bar covers anharmonicity beyond the quasi-harmonic level or the functional's error. The potential has no spins, so magnetic order, its heat capacity and its coupling to the lattice are left out. For F in S28 50% of the rms force isn't harmonic at 600 K, so that element's motion is rough from there. No separate long-range electric term is added to the phonons, so the splitting of longitudinal from transverse optical modes is missing at Γ and rough near it. Values above room temperature assume that the phase survives. The electrons' heat capacity is left out.

## Thermal conductivity of the lattice of polymorph S28

The phonons here are calculated in the learned interatomic potential that was used for the structure search.

Phonons carry heat in two ways. Each mode travels as a particle until it is scattered, which gives κ = Σ c·v·v·τ/V from its heat capacity c, group velocity v and lifetime τ. Where branches lie closer together than their widths, heat also passes between them like a wave. That second part, the coherence, comes from the terms of the Green–Kubo formula that join two different branches at one wave vector, each weighted by a Lorentzian of their difference in frequency with the sum of their widths. It is negligible in simple crystals, but its share grows with temperature, and it can dominate in large or soft cells. Both need the modes' widths, and so the cubic part of the energy.

### Polymorph S28

The structure (40 atoms in the primitive cell) is at rest in the potential, and its harmonic constants come from a supercell of 1720 atoms.

#### How anharmonic it is

Six supercells were drawn at each temperature from the harmonic phonons' own distribution of displacements, with zero-point motion and without modes under 0.3 THz. The measure is the rms of the force that the harmonic constants miss, over the rms of the whole force. The test's supercell is smaller than the phonons', and has harmonic constants of its own. Perturbation theory is taken here to be rough where that passes 0.4.

| T (K) | All atoms | F | Si | Fe | Se |
| --- | --- | --- | --- | --- | --- |
| 100 | 0.183 | 0.244 | 0.175 | 0.204 | 0.167 |
| 300 | 0.269 | 0.372 | 0.244 | 0.328 | 0.250 |
| 600 | 0.357 | 0.503 | 0.318 | 0.446 | 0.333 |

#### Third-order force constants

Each atom of the primitive cell was moved by ±0.03 Å along each axis, together with each atom within 6.52 Å of it, in a supercell of 200 atoms. That took 68,328 supercells. From the force F on a third atom, Φ = −[F(+,+) − F(+,−) − F(−,+) + F(−,−)]/(4h²), where h is the step. The constants were kept for the 44,314 ordered sets of three atoms, the first in the primitive cell, that all lie within that range of one another. They should not depend on the order of the three, and averaging over the orders changed them by 0.93%. They should also sum to zero over any one atom, since moving the whole crystal costs nothing. The cut-off breaks that rule slightly, and restoring it changed them by 0.66%.

#### Widths

A mode decays into two others, or merges with one, at a rate given by the golden rule, and its width is that rate over 2π. The sum runs over a mesh of 168 wave vectors, of which 86 are distinct, with tetrahedra for the conservation of energy. Natural isotopes add a width that doesn't depend on temperature. Widths here are full widths in THz, and a lifetime is τ = 1/(2π × width). These are the optical modes at Γ. The rule fails for a mode that is wider than its frequency, and overstates the isotopes' width in a flat branch. No separate long-range electric term is added to the phonons, so the splitting of longitudinal from transverse optical modes is missing at Γ and rough near it.

| Mode | THz | Width at 100 K | 300 K | 600 K | From isotopes | Lifetime at 300 K (ps) |
| --- | --- | --- | --- | --- | --- | --- |
| 4 | 0.42 | 0.0028 | 0.0087 | 0.0175 | 0.0000 | 18.3 |
| 5 | 0.48 | 0.0038 | 0.0120 | 0.0241 | 0.0000 | 13.3 |
| 6 | 0.54 | 0.0031 | 0.0102 | 0.0205 | 0.0000 | 15.6 |
| 7 | 0.61 | 0.0038 | 0.0121 | 0.0244 | 0.0000 | 13.1 |
| 8 | 0.67 | 0.0134 | 0.0475 | 0.0968 | 0.0001 | 3.34 |
| 9 | 0.77 | 0.0051 | 0.0164 | 0.0330 | 0.0000 | 9.68 |
| 10 | 0.81 | 0.0060 | 0.0188 | 0.0377 | 0.0001 | 8.45 |
| 11 | 0.99 | 0.0058 | 0.0197 | 0.0400 | 0.0000 | 8.06 |
| 12 | 1.02 | 0.0073 | 0.0236 | 0.0476 | 0.0001 | 6.72 |
| 13 | 1.11 | 0.0113 | 0.0368 | 0.0744 | 0.0001 | 4.31 |
| 14 | 1.15 | 0.0094 | 0.0303 | 0.0611 | 0.0001 | 5.23 |
| 15 | 1.20 | 0.0089 | 0.0285 | 0.0575 | 0.0001 | 5.55 |
| 16 | 1.24 | 0.0121 | 0.0389 | 0.0784 | 0.0001 | 4.08 |
| 17 | 1.30 | 0.0083 | 0.0265 | 0.0535 | 0.0002 | 5.95 |
| 18 | 1.35 | 0.0116 | 0.0378 | 0.0763 | 0.0003 | 4.18 |
| 19 | 1.36 | 0.0151 | 0.0495 | 0.1000 | 0.0004 | 3.19 |
| 20 | 1.40 | 0.0070 | 0.0246 | 0.0501 | 0.0011 | 6.19 |
| 21 | 1.49 | 0.0074 | 0.0237 | 0.0476 | 0.0004 | 6.62 |
| 22 | 1.58 | 0.0076 | 0.0246 | 0.0495 | 0.0013 | 6.16 |
| 23 | 1.61 | 0.0103 | 0.0371 | 0.0758 | 0.0008 | 4.20 |
| 24 | 1.68 | 0.0082 | 0.0271 | 0.0549 | 0.0003 | 5.80 |
| 25 | 1.81 | 0.0119 | 0.0405 | 0.0822 | 0.0004 | 3.89 |
| 26 | 1.83 | 0.0159 | 0.0585 | 0.1196 | 0.0006 | 2.69 |
| 27 | 1.93 | 0.0123 | 0.0404 | 0.0816 | 0.0005 | 3.89 |
| 28 | 1.98 | 0.0100 | 0.0348 | 0.0707 | 0.0003 | 4.53 |
| 29 | 2.10 | 0.0180 | 0.0579 | 0.1166 | 0.0017 | 2.67 |
| 30 | 2.21 | 0.0166 | 0.0544 | 0.1099 | 0.0018 | 2.83 |
| 31 | 2.27 | 0.0167 | 0.0558 | 0.1129 | 0.0012 | 2.79 |
| 32 | 2.29 | 0.0135 | 0.0490 | 0.1001 | 0.0008 | 3.20 |
| 33 | 2.34 | 0.0108 | 0.0390 | 0.0797 | 0.0008 | 4.00 |
| 34 | 2.37 | 0.0139 | 0.0481 | 0.0978 | 0.0010 | 3.24 |
| 35 | 2.45 | 0.0117 | 0.0395 | 0.0800 | 0.0008 | 3.95 |
| 36 | 2.46 | 0.0134 | 0.0436 | 0.0881 | 0.0012 | 3.55 |
| 37 | 2.50 | 0.0110 | 0.0351 | 0.0708 | 0.0018 | 4.31 |
| 38 | 2.62 | 0.0237 | 0.0784 | 0.1586 | 0.0012 | 2.00 |
| 39 | 2.67 | 0.0153 | 0.0548 | 0.1117 | 0.0006 | 2.88 |
| 40 | 2.82 | 0.0062 | 0.0228 | 0.0467 | 0.0012 | 6.64 |
| 41 | 2.95 | 0.0105 | 0.0357 | 0.0724 | 0.0027 | 4.14 |
| 42 | 3.00 | 0.0131 | 0.0484 | 0.0991 | 0.0007 | 3.24 |
| 43 | 3.04 | 0.0122 | 0.0398 | 0.0803 | 0.0041 | 3.63 |
| 44 | 3.11 | 0.0296 | 0.0958 | 0.1933 | 0.0016 | 1.63 |
| 45 | 3.21 | 0.0172 | 0.0632 | 0.1294 | 0.0120 | 2.12 |
| 46 | 3.27 | 0.0160 | 0.0529 | 0.1070 | 0.0130 | 2.42 |
| 47 | 3.29 | 0.0265 | 0.0923 | 0.1876 | 0.0012 | 1.70 |
| 48 | 3.33 | 0.0191 | 0.0688 | 0.1406 | 0.0036 | 2.20 |
| 49 | 3.34 | 0.0238 | 0.0835 | 0.1702 | 0.0036 | 1.83 |
| 50 | 3.47 | 0.0185 | 0.0584 | 0.1175 | 0.0026 | 2.61 |
| 51 | 3.51 | 0.0175 | 0.0617 | 0.1258 | 0.0026 | 2.47 |
| 52 | 3.52 | 0.0195 | 0.0619 | 0.1246 | 0.0031 | 2.45 |
| 53 | 3.54 | 0.0215 | 0.0717 | 0.1453 | 0.0068 | 2.03 |
| 54 | 3.67 | 0.0191 | 0.0603 | 0.1215 | 0.0005 | 2.62 |
| 55 | 3.86 | 0.0174 | 0.0527 | 0.1057 | 0.0062 | 2.70 |
| 56 | 3.93 | 0.0166 | 0.0516 | 0.1038 | 0.0087 | 2.64 |
| 57 | 4.03 | 0.0529 | 0.1574 | 0.3150 | 0.0066 | 0.971 |
| 58 | 4.08 | 0.0287 | 0.0870 | 0.1744 | 0.0026 | 1.78 |
| 59 | 4.22 | 0.0145 | 0.0461 | 0.0931 | 0.0035 | 3.20 |
| 60 | 4.30 | 0.0225 | 0.0693 | 0.1392 | 0.0024 | 2.22 |
| 61 | 4.46 | 0.0513 | 0.1461 | 0.2908 | 0.0052 | 1.05 |
| 62 | 4.59 | 0.0239 | 0.0699 | 0.1396 | 0.0064 | 2.09 |
| 63 | 4.68 | 0.0377 | 0.1134 | 0.2271 | 0.0089 | 1.30 |
| 64 | 4.78 | 0.0249 | 0.0723 | 0.1444 | 0.0071 | 2.00 |
| 65 | 4.81 | 0.0256 | 0.0755 | 0.1510 | 0.0059 | 1.96 |
| 66 | 4.97 | 0.0316 | 0.0960 | 0.1927 | 0.0004 | 1.65 |
| 67 | 5.00 | 0.1000 | 0.3055 | 0.6138 | 0.0123 | 0.501 |
| 68 | 5.13 | 0.0356 | 0.0999 | 0.1987 | 0.0020 | 1.56 |
| 69 | 5.20 | 0.0198 | 0.0564 | 0.1124 | 0.0009 | 2.78 |
| 70 | 5.23 | 0.0456 | 0.1396 | 0.2812 | 0.0006 | 1.13 |
| 71 | 5.25 | 0.0324 | 0.0971 | 0.1946 | 0.0030 | 1.59 |
| 72 | 5.30 | 0.0210 | 0.0618 | 0.1237 | 0.0005 | 2.55 |
| 73 | 5.30 | 0.0741 | 0.2240 | 0.4489 | 0.0018 | 0.705 |
| 74 | 5.47 | 0.0438 | 0.1352 | 0.2716 | 0.0024 | 1.16 |
| 75 | 5.48 | 0.0813 | 0.2382 | 0.4757 | 0.0004 | 0.667 |
| 76 | 5.62 | 0.0649 | 0.1884 | 0.3761 | 0.0038 | 0.828 |
| 77 | 6.09 | 0.0348 | 0.0998 | 0.2010 | 0.0027 | 1.55 |
| 78 | 6.13 | 0.0235 | 0.0718 | 0.1464 | 0.0065 | 2.03 |
| 79 | 6.24 | 0.0678 | 0.1856 | 0.3685 | 0.0109 | 0.810 |
| 80 | 6.48 | 0.0532 | 0.1506 | 0.3006 | 0.0097 | 0.993 |
| 81 | 6.48 | 0.0499 | 0.1478 | 0.2972 | 0.0051 | 1.04 |
| 82 | 6.62 | 0.0755 | 0.2025 | 0.4007 | 0.0073 | 0.759 |
| 83 | 6.65 | 0.0610 | 0.1676 | 0.3330 | 0.0167 | 0.863 |
| 84 | 6.68 | 0.0384 | 0.1096 | 0.2193 | 0.0186 | 1.24 |
| 85 | 6.71 | 0.0691 | 0.1927 | 0.3844 | 0.0066 | 0.798 |
| 86 | 6.75 | 0.0275 | 0.0850 | 0.1721 | 0.0058 | 1.75 |
| 87 | 6.80 | 0.0541 | 0.1504 | 0.2998 | 0.0116 | 0.982 |
| 88 | 6.84 | 0.0531 | 0.1516 | 0.3030 | 0.0020 | 1.04 |
| 89 | 6.95 | 0.1166 | 0.3139 | 0.6217 | 0.0030 | 0.502 |
| 90 | 7.02 | 0.0314 | 0.0912 | 0.1834 | 0.0364 | 1.25 |
| 91 | 7.23 | 0.0547 | 0.1490 | 0.2960 | 0.0119 | 0.989 |
| 92 | 7.32 | 0.0331 | 0.0914 | 0.1821 | 0.0446 | 1.17 |
| 93 | 7.74 | 0.0209 | 0.0548 | 0.1083 | 0.0037 | 2.72 |
| 94 | 8.24 | 0.0340 | 0.0883 | 0.1740 | the rule fails | none |
| 95 | 9.06 | 0.0265 | 0.0756 | 0.1528 | 0.0092 | 1.88 |
| 96 | 9.10 | 0.0136 | 0.0450 | 0.0934 | 0.0087 | 2.96 |
| 97 | 9.44 | 0.0360 | 0.1265 | 0.2595 | 0.0000 | 1.26 |
| 98 | 9.60 | 0.0399 | 0.1343 | 0.2746 | 0.0009 | 1.18 |
| 99 | 9.65 | 0.0556 | 0.1588 | 0.3183 | 0.0001 | 1.00 |
| 100 | 9.98 | 0.0743 | 0.1941 | 0.3844 | 0.0002 | 0.819 |
| 101 | 10.34 | 0.0526 | 0.1577 | 0.3180 | 0.0000 | 1.01 |
| 102 | 10.50 | 0.0296 | 0.0871 | 0.1752 | 0.0000 | 1.83 |
| 103 | 10.65 | 0.0256 | 0.0743 | 0.1492 | 0.0002 | 2.14 |
| 104 | 10.70 | 0.0467 | 0.1538 | 0.3129 | 0.0072 | 0.989 |
| 105 | 12.14 | 0.0188 | 0.0513 | 0.1020 | 0.0051 | 2.82 |
| 106 | 12.72 | 0.0263 | 0.0686 | 0.1350 | 0.7905 | 0.185 |
| 107 | 13.41 | 0.0113 | 0.0249 | 0.0477 | 0.3005 | 0.489 |
| 108 | 13.52 | 0.0301 | 0.0607 | 0.1149 | 0.1836 | 0.651 |
| 109 | 13.79 | 0.0213 | 0.0453 | 0.0863 | 0.0119 | 2.78 |
| 110 | 13.88 | 0.0281 | 0.0612 | 0.1172 | 0.0263 | 1.82 |
| 111 | 13.93 | 0.0303 | 0.0650 | 0.1241 | 0.0756 | 1.13 |
| 112 | 14.22 | 0.0524 | 0.1132 | 0.2160 | 0.0119 | 1.27 |
| 113 | 14.33 | 0.0247 | 0.0544 | 0.1040 | 0.0032 | 2.76 |
| 114 | 14.46 | 0.0206 | 0.0436 | 0.0828 | 0.0788 | 1.30 |
| 115 | 14.87 | 0.0250 | 0.0561 | 0.1080 | 0.0029 | 2.70 |
| 116 | 15.00 | 0.0197 | 0.0421 | 0.0801 | 0.0049 | 3.39 |
| 117 | 15.49 | 0.0657 | 0.1378 | 0.2636 | 0.0337 | 0.928 |
| 118 | 15.54 | 0.0594 | 0.1219 | 0.2318 | 0.0386 | 0.992 |
| 119 | 26.92 | 0.2521 | 0.3174 | 0.5112 | 0.0901 | 0.391 |
| 120 | 27.36 | 0.1766 | 0.2202 | 0.3524 | 0.1274 | 0.458 |

Over the whole mesh at 300 K, with the branches numbered by frequency and the means weighted by heat capacity:

| Branch | Mean THz | Heat capacity (kJ/(m³ K)) | Mean speed (km/s) | Mean width (THz) | Particle conductivity (mW/(m K)) |
| --- | --- | --- | --- | --- | --- |
| 1 | 1.02 | 14.1 | 1.013 | 0.0195 | 80.3 |
| 2 | 1.12 | 14.1 | 1.048 | 0.0277 | 53.7 |
| 3 | 1.19 | 14.1 | 0.996 | 0.0242 | 48.8 |
| 4 | 1.25 | 14.2 | 0.919 | 0.0277 | 39.2 |
| 5 | 1.30 | 14.2 | 0.941 | 0.0256 | 34.1 |
| 6 | 1.36 | 14.1 | 0.886 | 0.0281 | 32.0 |
| 7 | 1.43 | 14.1 | 0.978 | 0.0399 | 23.9 |
| 8 | 1.48 | 14.1 | 1.052 | 0.0286 | 61.3 |
| 9 | 1.56 | 14.1 | 1.108 | 0.0379 | 48.7 |
| 10 | 1.62 | 14.1 | 0.928 | 0.0348 | 37.9 |
| 11 | 1.66 | 14.1 | 1.086 | 0.0399 | 68.5 |
| 12 | 1.71 | 14.1 | 1.010 | 0.0343 | 48.5 |
| 13 | 1.77 | 14.1 | 0.839 | 0.0352 | 18.2 |
| 14 | 1.81 | 14.1 | 0.879 | 0.0374 | 19.8 |
| 15 | 1.86 | 14.1 | 0.851 | 0.0399 | 19.0 |
| 16 | 1.91 | 14.1 | 0.966 | 0.0545 | 23.1 |
| 17 | 1.96 | 14.1 | 0.828 | 0.0454 | 15.3 |
| 18 | 2.01 | 14.1 | 0.708 | 0.0448 | 12.0 |
| 19 | 2.05 | 14.1 | 0.918 | 0.0447 | 40.3 |
| 20 | 2.11 | 14.1 | 0.865 | 0.0461 | 23.2 |
| 21 | 2.17 | 14.1 | 0.911 | 0.0475 | 30.3 |
| 22 | 2.23 | 14.1 | 0.840 | 0.0391 | 24.3 |
| 23 | 2.27 | 14.1 | 0.797 | 0.0463 | 17.0 |
| 24 | 2.33 | 14.0 | 0.725 | 0.0444 | 13.3 |
| 25 | 2.39 | 14.0 | 0.757 | 0.0406 | 22.1 |
| 26 | 2.45 | 14.0 | 0.786 | 0.0595 | 25.7 |
| 27 | 2.50 | 14.0 | 0.674 | 0.0797 | 9.4 |
| 28 | 2.55 | 14.0 | 0.832 | 0.0561 | 15.7 |
| 29 | 2.60 | 14.0 | 0.629 | 0.0608 | 9.6 |
| 30 | 2.70 | 14.0 | 0.645 | 0.0819 | 14.2 |
| 31 | 2.75 | 14.0 | 0.801 | 0.0514 | 22.1 |
| 32 | 2.80 | 14.0 | 0.537 | 0.0594 | 7.1 |
| 33 | 2.87 | 14.0 | 0.782 | 0.0672 | 14.5 |
| 34 | 2.96 | 13.9 | 0.519 | 0.0504 | 6.5 |
| 35 | 3.00 | 13.9 | 0.560 | 0.0614 | 9.5 |
| 36 | 3.09 | 13.9 | 0.604 | 0.0627 | 9.1 |
| 37 | 3.14 | 13.9 | 0.714 | 0.0650 | 16.6 |
| 38 | 3.18 | 13.9 | 0.856 | 0.0748 | 11.0 |
| 39 | 3.26 | 13.9 | 0.958 | 0.0652 | 17.4 |
| 40 | 3.32 | 13.9 | 0.362 | 0.0645 | 3.2 |
| 41 | 3.36 | 13.9 | 0.568 | 0.0555 | 10.7 |
| 42 | 3.41 | 13.9 | 0.469 | 0.0632 | 12.7 |
| 43 | 3.46 | 13.9 | 0.402 | 0.0689 | 3.6 |
| 44 | 3.52 | 13.8 | 0.599 | 0.0731 | 6.4 |
| 45 | 3.57 | 13.8 | 0.542 | 0.0726 | 5.2 |
| 46 | 3.62 | 13.8 | 0.262 | 0.0784 | 1.2 |
| 47 | 3.66 | 13.8 | 0.573 | 0.0761 | 6.1 |
| 48 | 3.70 | 13.8 | 0.601 | 0.0736 | 9.7 |
| 49 | 3.75 | 13.8 | 0.347 | 0.0691 | 1.9 |
| 50 | 3.80 | 13.8 | 0.561 | 0.0705 | 8.7 |
| 51 | 3.86 | 13.8 | 0.655 | 0.0741 | 6.7 |
| 52 | 3.90 | 13.8 | 0.436 | 0.0750 | 2.2 |
| 53 | 4.01 | 13.7 | 0.459 | 0.0918 | 3.4 |
| 54 | 4.07 | 13.7 | 0.489 | 0.0820 | 3.1 |
| 55 | 4.18 | 13.7 | 0.497 | 0.0829 | 3.0 |
| 56 | 4.25 | 13.7 | 0.422 | 0.0943 | 1.9 |
| 57 | 4.30 | 13.7 | 0.388 | 0.0971 | 2.2 |
| 58 | 4.34 | 13.7 | 0.418 | 0.1017 | 2.8 |
| 59 | 4.43 | 13.6 | 0.606 | 0.0841 | 6.7 |
| 60 | 4.49 | 13.6 | 0.529 | 0.0762 | 5.2 |
| 61 | 4.63 | 13.6 | 0.589 | 0.0920 | 7.1 |
| 62 | 4.69 | 13.6 | 0.636 | 0.0769 | 8.8 |
| 63 | 4.74 | 13.5 | 0.593 | 0.0836 | 5.8 |
| 64 | 4.84 | 13.5 | 0.551 | 0.0778 | 5.2 |
| 65 | 4.88 | 13.5 | 0.653 | 0.0966 | 8.6 |
| 66 | 4.92 | 13.5 | 0.602 | 0.0828 | 5.7 |
| 67 | 5.10 | 13.4 | 0.299 | 0.1269 | 1.7 |
| 68 | 5.15 | 13.4 | 0.404 | 0.0941 | 2.3 |
| 69 | 5.55 | 13.3 | 0.483 | 0.1465 | 1.9 |
| 70 | 5.67 | 13.3 | 0.447 | 0.1082 | 2.9 |
| 71 | 5.71 | 13.3 | 0.472 | 0.1142 | 2.4 |
| 72 | 5.75 | 13.2 | 0.497 | 0.1604 | 2.8 |
| 73 | 5.81 | 13.2 | 0.506 | 0.1447 | 2.5 |
| 74 | 5.89 | 13.2 | 0.465 | 0.1515 | 1.5 |
| 75 | 5.92 | 13.2 | 0.501 | 0.1504 | 2.1 |
| 76 | 5.98 | 13.2 | 0.451 | 0.1435 | 1.7 |
| 77 | 6.10 | 13.1 | 0.335 | 0.1338 | 0.7 |
| 78 | 6.13 | 13.1 | 0.244 | 0.1258 | 0.4 |
| 79 | 6.22 | 13.1 | 0.203 | 0.1492 | 0.3 |
| 80 | 6.32 | 13.1 | 0.397 | 0.1489 | 1.1 |
| 81 | 6.35 | 13.0 | 0.459 | 0.1317 | 1.5 |
| 82 | 6.42 | 13.0 | 0.459 | 0.1522 | 1.5 |
| 83 | 6.45 | 13.0 | 0.478 | 0.1617 | 1.6 |
| 84 | 6.49 | 13.0 | 0.349 | 0.1527 | 1.0 |
| 85 | 6.55 | 13.0 | 0.262 | 0.1089 | 0.6 |
| 86 | 6.59 | 13.0 | 0.281 | 0.1015 | 0.7 |
| 87 | 6.62 | 13.0 | 0.304 | 0.1086 | 0.8 |
| 88 | 6.65 | 12.9 | 0.330 | 0.1097 | 1.0 |
| 89 | 6.68 | 12.9 | 0.412 | 0.1372 | 1.2 |
| 90 | 6.85 | 12.9 | 0.243 | 0.1724 | 0.4 |
| 91 | 6.99 | 12.8 | 0.312 | 0.1322 | 0.8 |
| 92 | 7.14 | 12.8 | 0.249 | 0.1011 | 0.7 |
| 93 | 7.58 | 12.6 | 0.174 | 0.1887 | 0.3 |
| 94 | 8.22 | 12.3 | 0.029 | the rule fails | 0.0 |
| 95 | 8.71 | 12.1 | 0.398 | 0.1132 | 1.9 |
| 96 | 8.76 | 12.1 | 0.415 | 0.0764 | 2.8 |
| 97 | 10.54 | 11.3 | 1.306 | 0.1562 | 11.2 |
| 98 | 10.62 | 11.2 | 1.270 | 0.1378 | 9.6 |
| 99 | 10.69 | 11.2 | 1.288 | 0.1475 | 9.7 |
| 100 | 10.89 | 11.1 | 1.180 | 0.1239 | 8.7 |
| 101 | 11.11 | 11.0 | 0.953 | 0.1689 | 4.4 |
| 102 | 11.32 | 10.9 | 0.782 | 0.2177 | 4.0 |
| 103 | 11.63 | 10.7 | 1.345 | 0.1220 | 15.5 |
| 104 | 11.69 | 10.7 | 1.525 | 0.1184 | 18.6 |
| 105 | 12.16 | 10.5 | 0.417 | 0.1846 | 1.2 |
| 106 | 12.48 | 10.3 | 0.564 | 0.2785 | 4.1 |
| 107 | 12.80 | 10.1 | 0.770 | 0.2035 | 8.3 |
| 108 | 12.91 | 10.1 | 0.785 | 0.2834 | 4.7 |
| 109 | 13.12 | 10.0 | 1.300 | 0.0860 | 13.5 |
| 110 | 13.19 | 9.9 | 1.108 | 0.1857 | 8.5 |
| 111 | 13.56 | 9.7 | 0.405 | 0.2789 | 2.2 |
| 112 | 13.68 | 9.7 | 0.564 | 0.1621 | 2.4 |
| 113 | 13.80 | 9.6 | 0.638 | 0.1559 | 2.8 |
| 114 | 13.92 | 9.5 | 0.658 | 0.1354 | 3.9 |
| 115 | 14.05 | 9.5 | 0.805 | 0.1706 | 5.6 |
| 116 | 14.15 | 9.4 | 0.963 | 0.2334 | 8.2 |
| 117 | 14.48 | 9.2 | 1.105 | 0.2275 | 7.2 |
| 118 | 14.54 | 9.2 | 0.980 | 0.2702 | 4.1 |
| 119 | 26.62 | 3.7 | 0.368 | 0.2645 | 0.1 |
| 120 | 27.04 | 3.6 | 0.410 | 0.2377 | 0.2 |

The heat capacity comes to 1.54 MJ/(m³ K), and the last column to 1.39 W/(m K). The mean mode moves at 0.65 km/s and has a width of 0.11 THz, against a mean spacing between branches of 27.36/120 = 0.23 THz. Weighted by the particle conductivity, the median speed is 1.51 km/s, the median lifetime 4.7 ps and the median mean free path 6.6 nm.

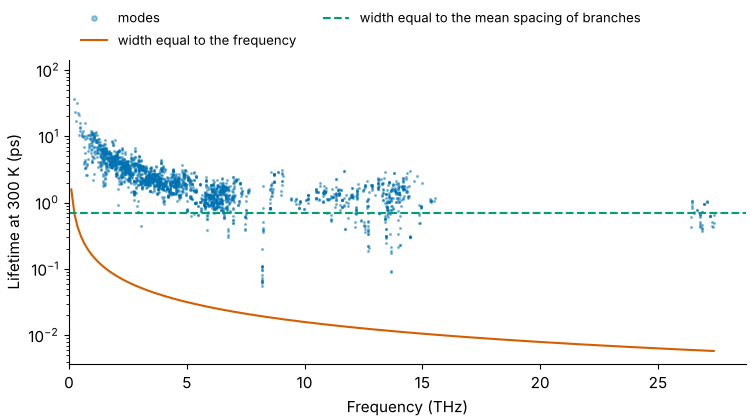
The lifetimes at 300 K of 2,500 modes of S28, picked at random from the mesh's distinct wave vectors. Modes below the dashed line overlap their neighbours, as do some above it where branches crowd. Below the solid line a mode would hardly oscillate, and none of those drawn lies there. The short lifetimes in flat branches from 8.2 THz up are probably artefacts of the rule for isotopes, which fails there.

#### The conductivity

Conductivities are in W/(m K). x, y and z are the Cartesian axes in which the conventional cell's unit vectors are a = (1.000, 0.000, −0.004), b = (−0.134, 0.991, 0.003), c = (−0.011, −0.144, 0.990).

| T (K) | xx | yy | zz | yz | xz | xy | Mean as particles | Mean between branches | Mean in total | Width ÷ frequency, capped at 100%, mean by heat capacity |
| --- | --- | --- | --- | --- | --- | --- | --- | --- | --- | --- |
| 50 | 19.546 | 0.878 | 0.683 | 0.006 | −0.091 | 0.063 | 7.003 | 0.033 | 7.036 | 0.3% |
| 100 | 10.542 | 0.433 | 0.319 | −0.002 | −0.047 | 0.025 | 3.676 | 0.089 | 3.765 | 0.6% |
| 150 | 7.503 | 0.313 | 0.225 | −0.006 | −0.033 | 0.015 | 2.556 | 0.124 | 2.680 | 0.9% |
| 200 | 5.963 | 0.261 | 0.184 | −0.009 | −0.027 | 0.011 | 1.990 | 0.146 | 2.136 | 1.2% |
| 300 | 4.324 | 0.216 | 0.149 | −0.013 | −0.020 | 0.007 | 1.391 | 0.172 | 1.563 | 1.8% |
| 400 | 3.435 | 0.200 | 0.136 | −0.015 | −0.016 | 0.006 | 1.070 | 0.187 | 1.257 | 2.3% |
| 500 | 2.872 | 0.193 | 0.131 | −0.017 | −0.013 | 0.005 | 0.869 | 0.196 | 1.065 | 2.9% |
| 600 | 2.483 | 0.190 | 0.130 | −0.018 | −0.012 | 0.004 | 0.731 | 0.203 | 0.934 | 3.5% |
| 750 | 2.081 | 0.191 | 0.131 | −0.019 | −0.010 | 0.003 | 0.591 | 0.211 | 0.801 | 4.3% |
| 900 | 1.807 | 0.193 | 0.135 | −0.020 | −0.009 | 0.003 | 0.495 | 0.216 | 0.712 | 5.2% |

At 300 K the principal values are 0.146, 0.219 and 4.32, and the terms between branches give 11% of the mean. From 300 to 600 K the mean goes as T to the power −0.74, where particles with a classical heat capacity would give −1. The value at 50 K hangs on few modes, and is the least sure.

With the heat capacity C, the mean conductivity gives the diffusivity κ/C, which sets how fast a change of temperature spreads, and the effusivity √(κC), which sets how much heat a surface takes up.

| T (K) | κ (W/(m K)) | C (MJ/(m³ K)) | Diffusivity (mm²/s) | Effusivity (W √s/(m² K)) |
| --- | --- | --- | --- | --- |
| 100 | 3.76 | 1.02 | 3.70 | 1960 |
| 300 | 1.56 | 1.54 | 1.02 | 1550 |
| 600 | 0.934 | 1.66 | 0.564 | 1240 |

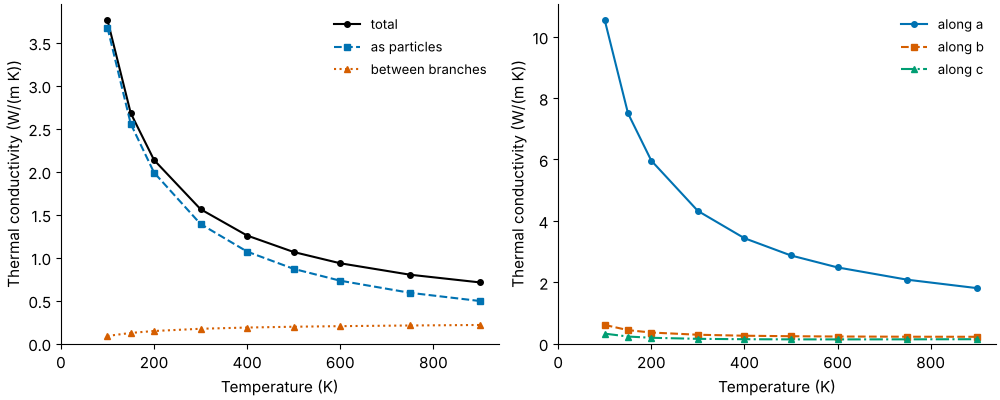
The lattice's thermal conductivity of S28, from the first run (on a mesh, with Lorentzian lines), as the mean over directions with its two parts (left), and in total along the conventional cell's axes (right).

#### Which phonons carry it

| Frequency (THz) | Particle conductivity at 300 K (mW/(m K)) |
| --- | --- |
| 0.00 to 1.37 | 461.6 |
| 1.37 to 2.74 | 507.1 |
| 2.74 to 4.11 | 161.6 |
| 4.11 to 5.47 | 70.0 |
| 5.47 to 6.84 | 24.9 |
| 6.84 to 8.21 | 2.2 |
| 8.21 to 9.58 | 4.7 |
| 9.58 to 10.95 | 45.4 |
| 10.95 to 12.32 | 38.3 |
| 12.32 to 13.69 | 39.0 |
| 13.69 to 15.05 | 32.8 |
| 15.05 to 16.42 | 2.8 |
| 16.42 to 17.79 | 0.0 |
| 17.79 to 19.16 | 0.0 |
| 19.16 to 20.53 | 0.0 |
| 20.53 to 21.90 | 0.0 |
| 21.90 to 23.27 | 0.0 |
| 23.27 to 24.63 | 0.0 |
| 24.63 to 26.00 | 0.0 |
| 26.00 to 27.37 | 0.4 |

| Mean free path up to (nm) | Share of the particle conductivity |
| --- | --- |
| 0.48 | 0.5% |
| 0.96 | 2.8% |
| 1.9 | 9.2% |
| 3.9 | 27.0% |
| 7.7 | 55.3% |
| 15 | 78.5% |
| 31 | 93.3% |
| 62 | 98.5% |

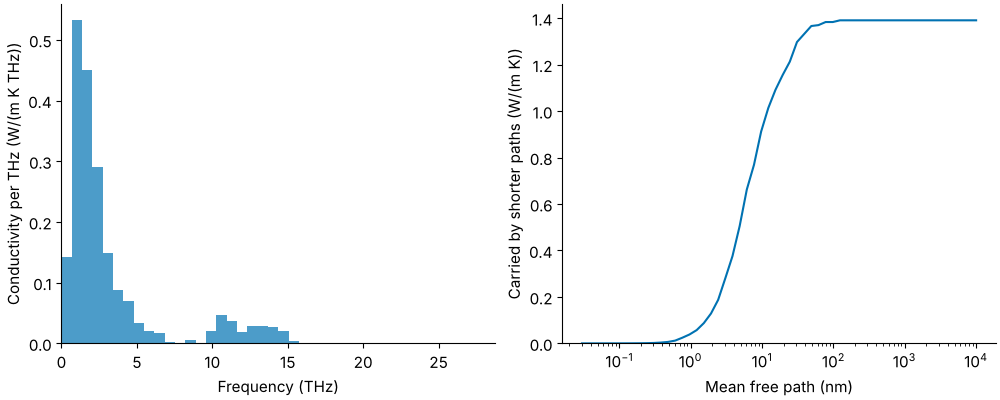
Which phonons of S28 carry the particle part of the conductivity at 300 K, by frequency (left) and accumulated over mean free path (right). Half of it comes from under 1.9 THz, and half from paths shorter than 6.6 nm.

Walls a distance L apart add a rate of about v/L to each mode. This is the mean conductivity with them, taking the terms between branches as unchanged, beside that of an isotopically pure crystal.

| T (K) | Large crystal | L = 10 nm | L = 30 nm | L = 100 nm | L = 1,000 nm | No isotopes |
| --- | --- | --- | --- | --- | --- | --- |
| 100 | 3.76 | 1.19 | 2.00 | 2.85 | 3.62 | 4.00 |
| 300 | 1.56 | 0.973 | 1.25 | 1.44 | 1.55 | 1.62 |
| 600 | 0.934 | 0.726 | 0.837 | 0.899 | 0.930 | 0.956 |

#### Convergence

At 300 K, as means over directions in W/(m K):

| Run | Wave vectors | Range of the constants (Å) | As particles | Between branches | Total |
| --- | --- | --- | --- | --- | --- |
| Main | 168 | 6.52 | 1.391 | 0.172 | 1.563 |
| Coarser mesh | 54 | 6.52 | 1.210 | 0.177 | 1.387 |
| Coarser mesh and shorter range | 54 | 5.35 | 1.304 | 0.174 | 1.478 |

The runs' differences give an error bar on the mean at 300 K. Where the finer mesh gives more, what a mesh misses is taken to go as its spacing.

| Source | Arithmetic | Change (W/(m K)) |
| --- | --- | --- |
| Mesh, carried on to an endless one | (1.563 − 1.387)/(∛(168/54) − 1) | 0.383 |
| Range of the constants | 1.478 − 1.387 | 0.091 |

The root of the sum of their squares is 0.394 W/(m K).

A finite mesh misses the longest sound waves, and relaxation times treat collisions that keep the crystal momentum as if they resisted the flow. Both tend to make the value too low, and leaving out four-phonon scattering and defects makes it too high.

### The polymorph's values

At 300 K the mean is 1.6 ± 0.4 W/(m K). That bar is the mean's alone, and covers the mesh and the range of the third-order constants, but those constants weren't tested against DFT for S28. It doesn't cover the harmonic supercell's size, four-phonon scattering, the shift of frequencies with temperature or defects, which may matter more.

At 300 K S28 conducts 4.32, 0.288 and 0.155 W/(m K) along its conventional axes a, b and c. Half of its particle part comes from mean free paths under 6.6 nm, and grains of 30 nm would bring the mean down to 1.25 W/(m K).

The formula for the coherence counts beating within one layer, chain or molecular unit as flow, even where no force joins that unit to the next. So it can overstate the conductivity across weak bonds, and with it the mean, which the bar doesn't cover. In S28 a coarser mesh changes the value at 300 K by −11%, so it isn't converged to better than that. This is the lattice's part alone. If it is a metal, as in the DFT that relaxed it, the electrons carry heat too and scatter the phonons, and both are left out. The potential has no spins, so magnetic order, its heat capacity and its coupling to the lattice are left out. For F in S28 50% of the rms force isn't harmonic at 600 K, so that element's motion is rough from there. No separate long-range electric term is added to the phonons, so the splitting of longitudinal from transverse optical modes is missing at Γ and rough near it. The values are for a perfect crystal, and assume that the phase survives at each temperature.



## Inelastic neutron scattering of polymorph S28

The phonons here are calculated in the learned interatomic potential that was used for the structure search.

A neutron that creates a phonon loses that phonon's energy, so the scattering at each momentum transfer Q maps the spectrum. For one mode of angular frequency ω and eigenvector e, the strength is |Σ b·exp(−Q·U·Q/2)·(Q·e)/√m|²·(n + 1)·ħ/(2ω). Σ runs over the primitive cell's N atoms, b is the natural element's coherent scattering length in pymatgen's table, U the atom's mean square displacement, m its mass and n the mode's occupation. The dynamical matrix is taken at Q with the atoms' positions in its phases, so e already holds the phase factor through which the atoms interfere. S(Q, E) is the sum of the strengths in an energy bin, averaged over the directions of Q, and divided by N and by the bin's width. Modes under 0.1 THz are left out.

### Polymorph S28

The phonons are the learned potential's, from a supercell of 1720 atoms. In each of 40 shells of Q, 0.25 1/Å thick, 100 vectors were drawn at random. The table gives S(Q, E) in thousandths of fm² per meV and atom, averaged over ranges of Q in 1/Å. Empty rows are skipped. Below the optical modes the scattering comes from few of the vectors, and is the least sure. Warming fills the low modes, but its thermal factor also weakens every one-phonon line, so the warm spectrum can lie under the cold one at high energies.

| Energy (meV) | 20 K, Q 0 to 2 | 20 K, Q 2 to 4 | 20 K, Q 4 to 6 | 20 K, Q 6 to 8 | 20 K, Q 8 to 10 | 300 K, Q 2 to 10 |
| --- | --- | --- | --- | --- | --- | --- |
| 0.0 to 2.6 | 4.0 | 54.5 | 99.1 | 241.8 | 271.9 | 745.9 |
| 2.6 to 5.2 | 6.3 | 81.8 | 167.8 | 314.6 | 471.1 | 696.6 |
| 5.2 to 7.8 | 7.0 | 91.2 | 209.3 | 387.1 | 552.2 | 578.4 |
| 7.8 to 10.5 | 6.4 | 80.3 | 194.7 | 343.4 | 518.1 | 433.3 |
| 10.5 to 13.1 | 5.1 | 54.7 | 134.6 | 231.6 | 358.6 | 249.6 |
| 13.1 to 15.7 | 4.9 | 47.6 | 118.9 | 211.4 | 320.3 | 190.9 |
| 15.7 to 18.3 | 4.2 | 33.1 | 84.5 | 149.9 | 239.7 | 129.3 |
| 18.3 to 20.9 | 2.4 | 22.2 | 57.5 | 105.7 | 154.1 | 77.7 |
| 20.9 to 23.5 | 2.1 | 12.7 | 34.0 | 60.6 | 97.2 | 40.8 |
| 23.5 to 26.2 | 6.4 | 27.4 | 75.8 | 139.4 | 207.5 | 78.8 |
| 26.2 to 28.8 | 4.6 | 21.1 | 56.4 | 108.9 | 170.0 | 63.3 |
| 28.8 to 31.4 | 1.0 | 4.2 | 12.2 | 24.4 | 36.5 | 12.7 |
| 31.4 to 34.0 | 0.4 | 1.4 | 4.4 | 8.0 | 12.2 | 3.8 |
| 34.0 to 36.6 | 0.5 | 2.1 | 7.5 | 11.3 | 19.7 | 5.4 |
| 36.6 to 39.2 | 0.2 | 0.9 | 2.5 | 3.9 | 6.8 | 1.8 |
| 39.2 to 41.8 | 0.2 | 0.8 | 2.9 | 5.1 | 6.7 | 3.0 |
| 41.8 to 44.5 | 0.2 | 1.2 | 3.7 | 6.5 | 8.8 | 3.5 |
| 44.5 to 47.1 | 0.5 | 1.9 | 6.1 | 10.6 | 15.1 | 5.6 |
| 47.1 to 49.7 | 0.4 | 1.7 | 5.8 | 9.4 | 14.2 | 4.9 |
| 49.7 to 52.3 | 0.5 | 1.8 | 5.7 | 10.5 | 14.3 | 5.0 |
| 52.3 to 54.9 | 0.4 | 1.6 | 5.1 | 8.6 | 12.6 | 3.9 |
| 54.9 to 57.5 | 0.8 | 3.1 | 9.8 | 16.9 | 24.1 | 8.1 |
| 57.5 to 60.2 | 0.4 | 1.7 | 5.5 | 9.4 | 13.2 | 4.3 |
| 60.2 to 62.8 | 0.1 | 0.4 | 1.3 | 2.3 | 3.8 | 1.0 |
| 62.8 to 65.4 | 0.0 | 0.3 | 0.7 | 1.1 | 1.5 | 0.4 |
| 107.2 to 109.8 | 0.0 | 0.4 | 0.6 | 1.5 | 1.8 | 0.5 |
| 109.8 to 112.5 | 0.1 | 1.0 | 1.7 | 4.4 | 4.7 | 1.1 |
| 112.5 to 115.1 | 0.0 | 0.2 | 0.3 | 0.8 | 1.0 | 0.2 |

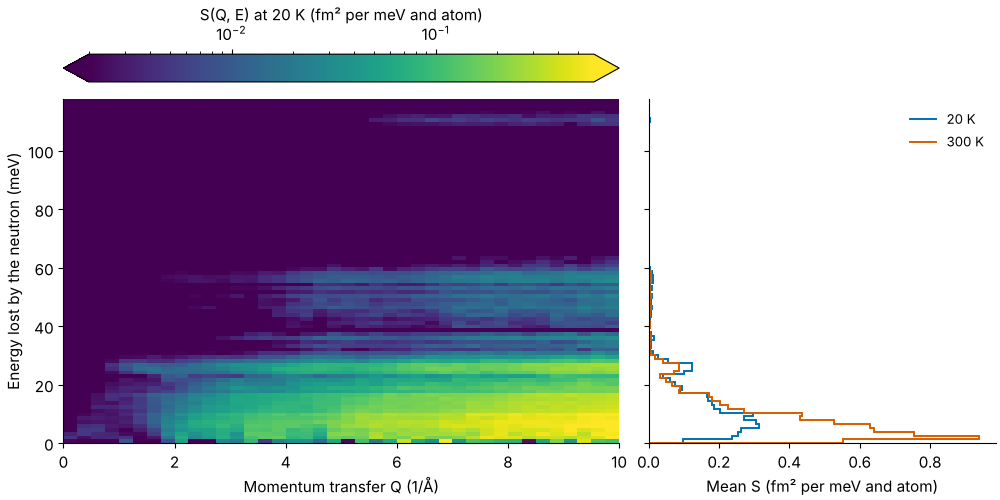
The coherent one-phonon scattering by a powder of S28 at 20 K (left, on a logarithmic scale), and its mean over Q from 2 to 10 1/Å at two temperatures (right). The speckle comes from sampling 100 vectors in each shell of Q.

These are the peaks of the mean spectrum at 20 K. A peak is a bin, 1.31 meV wide, that stands over three combined standard errors above the dip between it and any higher one. The search starts after the first bin that lies wholly above 0.1 THz, and at most the ten highest are listed.

| Energy (meV) | THz | S (fm² per meV and atom) | Standard error of S over ten batches of directions |
| --- | --- | --- | --- |
| 5.9 | 1.42 | 0.3133 | ±0.0038 |
| 9.8 | 2.37 | 0.2960 | ±0.0033 |
| 19.0 | 4.58 | 0.0944 | ±0.0012 |
| 25.5 | 6.17 | 0.1236 | ±0.0018 |
| 33.3 | 8.06 | 0.0083 | ±0.0003 |
| 36.0 | 8.70 | 0.0142 | ±0.0004 |
| 46.4 | 11.22 | 0.0101 | ±0.0003 |
| 50.3 | 12.17 | 0.0107 | ±0.0001 |
| 53.0 | 12.81 | 0.0095 | ±0.0003 |
| 55.6 | 13.44 | 0.0135 | ±0.0002 |

### Limits

As a test, six supercells were drawn from the harmonic phonons' own distribution of displacements, with zero-point motion. This is the rms force that the harmonic constants miss in them, as a share of the whole, at the first of 100, 300 and 600 K where it passes 40%. The test's supercell is smaller than the phonons', and has harmonic constants of its own. A large share need not shift an element's mean frequency much.

| T (K) | All atoms of S28 | F | Si | Fe | Se |
| --- | --- | --- | --- | --- | --- |
| 600 | 36% | 50% | 32% | 45% | 33% |

The bars cover the sampling alone. Incoherent scattering, absorption, scattering by several phonons and the modes' widths are left out, as is which Q and E an instrument can reach. For F in S28 50% of the rms force isn't harmonic at 600 K, so that element's motion is rough from there. No separate long-range electric term is added to the phonons, so the splitting of longitudinal from transverse optical modes is missing at Γ and rough near it. The potential has no spins, and magnetic scattering is left out.

## Powder patterns and thermal motion of polymorph S28

DFT here is VASP in r²SCAN+rVV10.

The phonons here are calculated in the learned interatomic potential that was used for the structure search.

A powder pattern is how a laboratory would recognise the phase. The lines' places follow from the cell by Bragg's law, λ = 2d sin θ, and their strengths from the structure factor F = Σ f·exp(−2π² g·U·g)·exp(2πi g·r), summed over the atoms. Here g is the reciprocal vector of length 1/d, r an atom's place, U its tensor of mean square displacements, and f its scattering strength. For X-rays f starts at the atomic number and falls with sin θ/λ, and for neutrons it's a fixed length, which doesn't grow with the atomic number. Both come from standard tables for neutral, natural atoms. The wavelength is set to λ = 1.5406 Å (copper Kα₁) throughout.

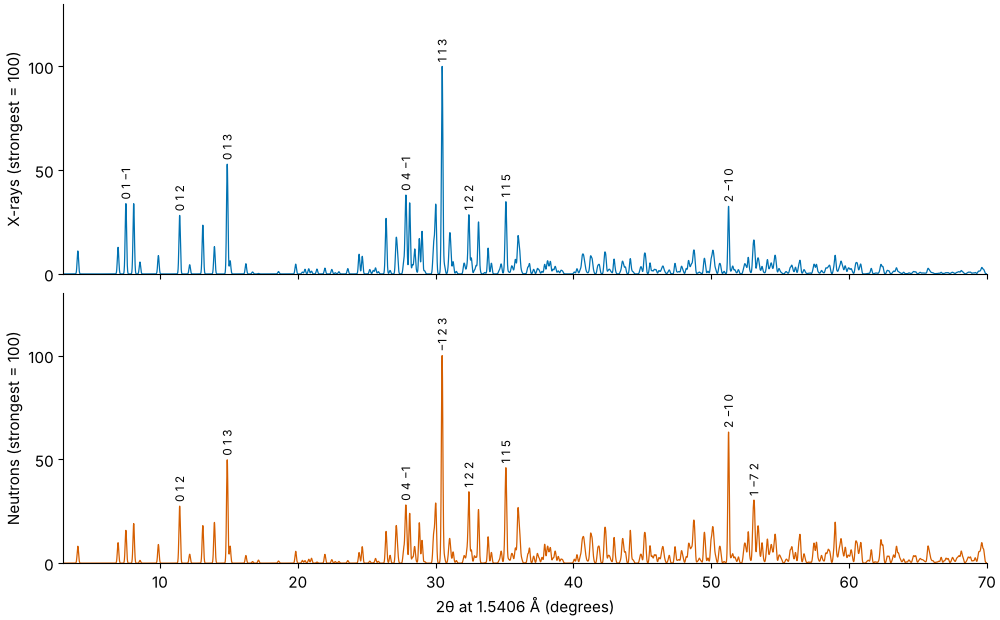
The calculated powder pattern of S28, for X-rays (top) and neutrons (bottom). Lines are given a full width of 0.12°, and some strong peaks are labelled, in the conventional cell of S28, by the reflection that adds the most at their top.

### Polymorph S28

DFT's static cell, in P1, has a = 3.554, b = 12.851 and c = 21.926 Å, with α = 98.3°, β = 90.4° and γ = 97.7°. The thermal strain comes from the learned potential's phonons in twelve strained cells. To first order it is the elastic compliance times Σ E·γ/V, where E is a mode's energy with its zero-point part, γ its Grüneisen tensor and V the volume. At 300 K that gives 0.22%, 0.67% and 0.56% along a, b and c. The cell then has a = 3.562, b = 12.938 and c = 22.050 Å, with α = 98.3°, β = 90.1° and γ = 97.8°, which is 1.5% larger in volume. The fractional coordinates are left as DFT's.

#### Thermal motion

An atom of mass m has U = Σ E·e·e*/(m·ω²), averaged over the mesh's wave vectors and summed over the branches, where E is a mode's energy with its zero-point part and e the atom's part of its eigenvector. These come from the learned potential's harmonic phonons, on a mesh of 20×6×4. A finite mesh misses a little of the longest waves' motion. At 300 K the distinct sites have the following, in Å², with B = 8π²U for the mean.

| Element and Wyckoff letter | x | y | z | Least U | Middle | Greatest | Mean U | B |
| --- | --- | --- | --- | --- | --- | --- | --- | --- |
| F a | 0.7490 | 0.4967 | 0.9285 | 0.0193 | 0.0458 | 0.0673 | 0.0441 | 3.48 |
| F a | 0.4538 | 0.9327 | 0.4415 | 0.0156 | 0.0349 | 0.0436 | 0.0314 | 2.48 |
| Si a | 0.5900 | 0.2011 | 0.7204 | 0.0085 | 0.0095 | 0.0183 | 0.0121 | 0.95 |
| Si a | 0.4113 | 0.8214 | 0.9592 | 0.0098 | 0.0130 | 0.0188 | 0.0139 | 1.10 |
| Si a | 0.7932 | 0.6175 | 0.6904 | 0.0086 | 0.0096 | 0.0155 | 0.0112 | 0.89 |
| Si a | 0.4672 | 0.9605 | 0.5147 | 0.0107 | 0.0149 | 0.0186 | 0.0147 | 1.16 |
| Si a | 0.4131 | 0.7906 | 0.2525 | 0.0095 | 0.0127 | 0.0179 | 0.0134 | 1.05 |
| Si a | 0.7183 | 0.4116 | 0.4299 | 0.0120 | 0.0125 | 0.0265 | 0.0170 | 1.34 |
| Si a | 0.6007 | 0.1797 | 0.1634 | 0.0098 | 0.0133 | 0.0207 | 0.0146 | 1.15 |
| Si a | 0.7322 | 0.4569 | 0.9939 | 0.0130 | 0.0160 | 0.0345 | 0.0211 | 1.67 |
| Fe a | 0.1913 | 0.4080 | 0.7035 | 0.0108 | 0.0113 | 0.0235 | 0.0152 | 1.20 |
| Fe a | 0.9227 | 0.8527 | 0.8302 | 0.0122 | 0.0149 | 0.0222 | 0.0164 | 1.30 |
| Fe a | 0.9504 | 0.9228 | 0.6350 | 0.0123 | 0.0164 | 0.0235 | 0.0174 | 1.37 |
| Fe a | 0.0072 | 0.9844 | 0.2145 | 0.0125 | 0.0167 | 0.0268 | 0.0187 | 1.47 |
| Fe a | 0.3300 | 0.5719 | 0.3433 | 0.0139 | 0.0158 | 0.0235 | 0.0177 | 1.40 |
| Fe a | 0.1687 | 0.3201 | 0.0746 | 0.0137 | 0.0185 | 0.0303 | 0.0208 | 1.65 |
| Se a | 0.4973 | 0.0014 | 0.9521 | 0.0149 | 0.0195 | 0.0593 | 0.0312 | 2.47 |
| Se a | 0.7481 | 0.5199 | 0.7680 | 0.0113 | 0.0119 | 0.0151 | 0.0128 | 1.01 |
| Se a | 0.1209 | 0.2597 | 0.7856 | 0.0093 | 0.0136 | 0.0178 | 0.0136 | 1.07 |
| Se a | 0.3977 | 0.8203 | 0.5644 | 0.0117 | 0.0130 | 0.0204 | 0.0150 | 1.19 |
| Se a | 0.6319 | 0.2915 | 0.6397 | 0.0112 | 0.0130 | 0.0168 | 0.0137 | 1.08 |
| Se a | 0.1754 | 0.3177 | 0.4622 | 0.0115 | 0.0130 | 0.0468 | 0.0238 | 1.88 |
| Se a | 0.8912 | 0.7941 | 0.7185 | 0.0091 | 0.0141 | 0.0223 | 0.0152 | 1.20 |
| Se a | 0.4928 | 0.9994 | 0.8430 | 0.0148 | 0.0176 | 0.0202 | 0.0176 | 1.39 |
| Se a | 0.2617 | 0.5577 | 0.6248 | 0.0092 | 0.0131 | 0.0159 | 0.0127 | 1.01 |
| Se a | 0.0218 | 0.0715 | 0.5450 | 0.0105 | 0.0140 | 0.0272 | 0.0172 | 1.36 |
| Se a | 0.3626 | 0.7280 | 0.8645 | 0.0125 | 0.0141 | 0.0178 | 0.0148 | 1.17 |
| Se a | 0.5008 | 0.0213 | 0.7037 | 0.0091 | 0.0104 | 0.0184 | 0.0127 | 1.00 |
| Se a | 0.7015 | 0.5804 | 0.4812 | 0.0143 | 0.0188 | 0.0297 | 0.0209 | 1.65 |
| Se a | 0.5755 | 0.1232 | 0.2558 | 0.0134 | 0.0162 | 0.0204 | 0.0167 | 1.32 |
| Se a | 0.9554 | 0.8740 | 0.3109 | 0.0101 | 0.0136 | 0.0177 | 0.0138 | 1.09 |
| Se a | 0.6468 | 0.2810 | 0.9872 | 0.0144 | 0.0215 | 0.0273 | 0.0211 | 1.66 |
| Se a | 0.4424 | 0.8555 | 0.1622 | 0.0123 | 0.0125 | 0.0218 | 0.0155 | 1.23 |
| Se a | 0.8964 | 0.7853 | 0.0199 | 0.0099 | 0.0125 | 0.0289 | 0.0171 | 1.35 |
| Se a | 0.6884 | 0.3556 | 0.1601 | 0.0138 | 0.0141 | 0.0234 | 0.0171 | 1.35 |
| Se a | 0.8777 | 0.6867 | 0.4037 | 0.0152 | 0.0161 | 0.0192 | 0.0169 | 1.33 |
| Se a | 0.0611 | 0.1031 | 0.1021 | 0.0105 | 0.0175 | 0.0212 | 0.0164 | 1.30 |
| Se a | 0.2704 | 0.5310 | 0.0528 | 0.0124 | 0.0174 | 0.0411 | 0.0236 | 1.87 |
| Se a | 0.7594 | 0.4233 | 0.3286 | 0.0154 | 0.0162 | 0.0202 | 0.0173 | 1.36 |
| Se a | 0.3227 | 0.6146 | 0.2392 | 0.0151 | 0.0210 | 0.0228 | 0.0197 | 1.55 |

| T (K) | Mean U of F | Mean U of Si | Mean U of Fe | Mean U of Se |
| --- | --- | --- | --- | --- |
| 0 | 0.0062 | 0.0026 | 0.0027 | 0.0022 |
| 100 | 0.0141 | 0.0058 | 0.0065 | 0.0062 |
| 200 | 0.0257 | 0.0102 | 0.0120 | 0.0117 |
| 300 | 0.0378 | 0.0148 | 0.0177 | 0.0173 |
| 400 | 0.0500 | 0.0194 | 0.0235 | 0.0230 |
| 600 | 0.0745 | 0.0288 | 0.0351 | 0.0344 |
| 900 | 0.1115 | 0.0431 | 0.0525 | 0.0516 |

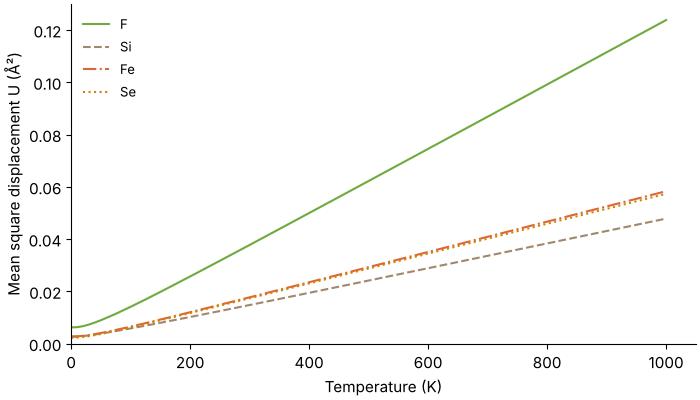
The harmonic mean square displacement along one direction in S28, averaged over directions and over each element's atoms. What remains at 0 K is zero-point motion.

#### The strongest X-ray line, worked through

For 0 1 3, d = 5.9468 Å, so 2θ = 14.89° and sin θ/λ = 0.0841 per Å. Each element's sum is over its atoms in the calculated cell of 40, and holds their phases and thermal factors.

| Element | f (electrons) | Sum, real part | Imaginary part |
| --- | --- | --- | --- |
| F | 8.50 | −0.238 | 1.935 |
| Si | 12.58 | −4.943 | −2.866 |
| Fe | 24.26 | −3.487 | −1.733 |
| Se | 32.12 | −0.732 | −2.611 |

Adding f times each sum gives |F| = 225.6 electrons. The line's strength is |F|² times the number of equivalent reflections, 2, times the Lorentz and polarisation factor (1 + cos²2θ)/(sin²θ·cos θ) = 116.2. Neutrons have the same form without the factor 1 + cos²2θ.

#### Lines

From 2θ = 3.1° to 70°, 523 distinct reflections reach 1% of the strongest for X-rays or for neutrons. These are the 150 strongest. Reflections that overlap are listed apart.

| h k l | d (Å) | 2θ (°) | Equivalents | X-ray F (electrons) | X-ray strength (strongest = 100) | Neutron F (fm) | Neutron strength (strongest = 100) |
| --- | --- | --- | --- | --- | --- | --- | --- |
| 0 0 1 | 21.8159 | 4.05 | 2 | 27.8 | 21.0 | 7.9 | 12.9 |
| 0 1 0 | 12.6819 | 6.96 | 2 | 51.6 | 24.2 | 15.0 | 15.6 |
| 0 1 −1 | 11.7291 | 7.53 | 2 | 90.7 | 64.1 | 20.5 | 25.1 |
| 0 0 2 | 10.9079 | 8.10 | 2 | 97.5 | 64.0 | 24.2 | 30.2 |
| 0 1 1 | 10.3314 | 8.55 | 2 | 42.4 | 10.9 | 6.7 | 2.1 |
| 0 1 −2 | 8.9362 | 9.89 | 2 | 61.0 | 16.7 | 20.3 | 14.2 |
| 0 1 2 | 7.7332 | 11.43 | 2 | 126.1 | 53.4 | 41.0 | 43.5 |
| 0 0 3 | 7.2720 | 12.16 | 2 | 53.3 | 8.4 | 17.3 | 6.8 |
| 0 1 −3 | 6.7453 | 13.11 | 2 | 132.2 | 44.4 | 38.1 | 28.6 |
| 0 2 0 | 6.3410 | 13.96 | 2 | 97.6 | 21.3 | 40.8 | 29.0 |
| 0 1 3 | 5.9468 | 14.89 | 2 | 225.6 | 100.0 | 71.6 | 78.9 |
| 0 2 1 | 5.8650 | 15.09 | 2 | 73.8 | 10.4 | 28.5 | 12.1 |
| 0 0 4 | 5.4540 | 16.24 | 2 | 75.4 | 9.3 | 21.2 | 5.8 |
| 0 2 3 | 4.4686 | 19.85 | 2 | 83.4 | 7.6 | 26.6 | 6.2 |
| 0 3 1 | 4.0419 | 21.97 | 2 | 77.5 | 5.3 | 30.6 | 6.7 |
| 0 1 −6 | 3.6379 | 24.45 | 2 | 138.6 | 13.6 | 30.4 | 5.4 |
| 0 3 −4 | 3.6042 | 24.68 | 2 | 152.3 | 16.1 | 46.9 | 12.6 |
| 0 2 5 | 3.3730 | 26.40 | 2 | 153.1 | 14.1 | 30.1 | 4.6 |
| 0 2 −6 | 3.3727 | 26.41 | 2 | 182.7 | 20.0 | 48.7 | 12.0 |
| 0 1 6 | 3.3680 | 26.44 | 2 | 144.4 | 12.5 | 33.9 | 5.8 |
| 0 3 −5 | 3.2837 | 27.13 | 2 | 209.7 | 24.9 | 68.7 | 22.6 |
| 1 1 −1 | 3.2755 | 27.20 | 2 | 141.2 | 11.2 | 41.6 | 8.2 |
| 1 −2 1 | 3.2704 | 27.25 | 2 | 129.4 | 9.4 | 35.1 | 5.8 |
| 1 1 1 | 3.2202 | 27.68 | 2 | 98.3 | 5.2 | 35.7 | 5.9 |
| 0 4 −1 | 3.2045 | 27.82 | 2 | 256.6 | 35.4 | 75.6 | 26.0 |
| 1 0 −3 | 3.2014 | 27.85 | 2 | 195.0 | 20.4 | 45.9 | 9.6 |
| 1 −1 3 | 3.1964 | 27.89 | 2 | 227.0 | 27.5 | 51.9 | 12.2 |
| 0 4 0 | 3.1705 | 28.12 | 2 | 238.4 | 29.8 | 60.7 | 16.5 |
| 0 4 −2 | 3.1704 | 28.12 | 2 | 258.2 | 35.0 | 69.5 | 21.6 |
| 0 1 −7 | 3.1338 | 28.46 | 2 | 139.3 | 9.9 | 41.5 | 7.5 |
| 0 3 4 | 3.1284 | 28.51 | 2 | 174.2 | 15.5 | 39.4 | 6.8 |
| 1 1 2 | 3.0957 | 28.82 | 2 | 160.1 | 12.8 | 53.0 | 12.0 |
| −1 2 2 | 3.0948 | 28.82 | 2 | 198.2 | 19.6 | 66.7 | 19.0 |
| 0 4 1 | 3.0746 | 29.02 | 2 | 271.2 | 36.1 | 62.8 | 16.6 |
| 1 0 −4 | 2.9919 | 29.84 | 2 | 183.9 | 15.6 | 54.8 | 12.0 |
| 1 −1 4 | 2.9867 | 29.89 | 2 | 179.8 | 14.9 | 55.7 | 12.3 |
| 0 3 −6 | 2.9787 | 29.97 | 2 | 229.5 | 24.1 | 68.9 | 18.8 |
| 0 2 6 | 2.9734 | 30.03 | 2 | 166.6 | 12.7 | 45.1 | 8.0 |
| 0 2 −7 | 2.9731 | 30.03 | 2 | 277.1 | 35.0 | 79.8 | 25.1 |
| 1 0 4 | 2.9332 | 30.45 | 2 | 109.7 | 5.3 | 42.3 | 6.9 |
| 0 4 −4 | 2.9323 | 30.46 | 2 | 169.0 | 12.6 | 67.5 | 17.5 |
| −1 2 3 | 2.9305 | 30.48 | 2 | 385.1 | 65.5 | 120.2 | 55.4 |
| 1 1 3 | 2.9302 | 30.48 | 2 | 387.6 | 66.4 | 119.8 | 55.1 |
| 0 1 7 | 2.9295 | 30.49 | 2 | 290.1 | 37.2 | 77.7 | 23.1 |
| 1 −2 4 | 2.8819 | 31.01 | 2 | 152.3 | 9.9 | 46.4 | 8.0 |
| 1 2 −2 | 2.8796 | 31.03 | 2 | 216.2 | 19.9 | 47.2 | 8.2 |
| 1 −3 2 | 2.8735 | 31.10 | 2 | 208.6 | 18.4 | 41.1 | 6.3 |
| −1 3 1 | 2.8565 | 31.29 | 2 | 124.0 | 6.4 | 38.8 | 5.5 |
| 1 2 −3 | 2.7903 | 32.05 | 2 | 135.4 | 7.3 | 34.8 | 4.2 |
| 1 2 2 | 2.7603 | 32.41 | 2 | 261.0 | 26.4 | 89.9 | 27.6 |
| −1 3 2 | 2.7582 | 32.43 | 2 | 253.8 | 24.9 | 86.6 | 25.6 |
| −1 2 4 | 2.7452 | 32.59 | 2 | 141.0 | 7.6 | 38.2 | 4.9 |
| 1 1 4 | 2.7442 | 32.60 | 2 | 127.1 | 6.2 | 38.1 | 4.9 |
| 0 3 −7 | 2.7030 | 33.12 | 2 | 347.4 | 44.6 | 110.4 | 40.0 |
| 0 2 −8 | 2.6486 | 33.82 | 2 | 236.6 | 19.8 | 74.0 | 17.3 |
| −1 3 3 | 2.6303 | 34.06 | 2 | 130.4 | 5.9 | 38.9 | 4.7 |
| 0 3 6 | 2.5777 | 34.77 | 2 | 149.3 | 7.4 | 51.1 | 7.8 |
| −1 2 5 | 2.5554 | 35.09 | 2 | 221.4 | 16.0 | 75.9 | 17.0 |
| 1 3 −1 | 2.5554 | 35.09 | 2 | 225.4 | 16.6 | 76.1 | 17.1 |
| 1 1 5 | 2.5539 | 35.11 | 2 | 231.4 | 17.4 | 80.0 | 18.9 |
| 0 5 −2 | 2.5536 | 35.11 | 2 | 141.9 | 6.5 | 58.2 | 10.0 |
| 1 −4 1 | 2.5506 | 35.16 | 2 | 194.6 | 12.3 | 64.2 | 12.1 |
| 1 2 −5 | 2.5260 | 35.51 | 2 | 137.1 | 6.0 | 44.6 | 5.7 |
| 1 0 6 | 2.5049 | 35.82 | 2 | 149.3 | 6.9 | 45.0 | 5.7 |
| 1 3 1 | 2.4956 | 35.96 | 2 | 229.8 | 16.3 | 84.6 | 20.2 |
| −1 4 1 | 2.4923 | 36.01 | 2 | 260.4 | 20.9 | 94.8 | 25.3 |
| 1 2 4 | 2.4861 | 36.10 | 2 | 177.4 | 9.6 | 61.6 | 10.6 |
| −1 3 4 | 2.4858 | 36.10 | 2 | 169.9 | 8.8 | 58.4 | 9.5 |
| 0 1 −9 | 2.4473 | 36.69 | 2 | 139.5 | 5.8 | 48.6 | 6.4 |
| 0 5 −4 | 2.4393 | 36.82 | 2 | 177.1 | 9.2 | 64.4 | 11.2 |
| −1 2 6 | 2.3717 | 37.91 | 2 | 133.2 | 4.9 | 56.7 | 8.2 |
| 1 1 6 | 2.3699 | 37.93 | 2 | 119.8 | 3.9 | 50.5 | 6.5 |
| 1 −1 7 | 2.3571 | 38.15 | 2 | 181.9 | 9.0 | 62.0 | 9.7 |
| 0 5 −5 | 2.3458 | 38.34 | 2 | 194.7 | 10.2 | 63.4 | 10.1 |
| 0 5 −6 | 2.2384 | 40.26 | 2 | 136.2 | 4.5 | 51.9 | 6.2 |
| 1 −5 2 | 2.2135 | 40.73 | 2 | 200.0 | 9.4 | 67.7 | 10.3 |
| 1 4 0 | 2.2117 | 40.76 | 2 | 142.8 | 4.8 | 53.3 | 6.4 |
| 1 −5 0 | 2.2083 | 40.83 | 2 | 158.5 | 5.9 | 58.8 | 7.8 |
| −1 3 6 | 2.1873 | 41.24 | 2 | 142.9 | 4.7 | 54.6 | 6.6 |
| 1 1 −8 | 2.1603 | 41.78 | 2 | 131.9 | 3.9 | 53.2 | 6.1 |
| 1 −2 8 | 2.1561 | 41.87 | 2 | 164.8 | 6.0 | 66.1 | 9.4 |
| 1 4 −4 | 2.1369 | 42.26 | 2 | 260.9 | 14.7 | 93.4 | 18.4 |
| 1 −5 4 | 2.1323 | 42.35 | 2 | 245.3 | 12.9 | 89.3 | 16.7 |
| 1 3 5 | 2.1042 | 42.95 | 2 | 184.5 | 7.1 | 71.0 | 10.3 |
| −1 4 5 | 2.1037 | 42.96 | 2 | 171.6 | 6.1 | 65.0 | 8.7 |
| 0 6 1 | 2.0751 | 43.58 | 2 | 125.0 | 3.1 | 60.1 | 7.2 |
| 1 4 3 | 2.0514 | 44.11 | 2 | 193.3 | 7.3 | 82.5 | 13.3 |
| −1 5 3 | 2.0497 | 44.15 | 2 | 197.1 | 7.6 | 83.2 | 13.5 |
| 1 1 −9 | 2.0065 | 45.15 | 2 | 272.8 | 13.8 | 96.0 | 17.3 |
| 1 −2 9 | 2.0028 | 45.24 | 2 | 266.3 | 13.1 | 91.3 | 15.6 |
| 1 3 6 | 1.9894 | 45.56 | 2 | 164.5 | 4.9 | 60.3 | 6.7 |
| −1 4 6 | 1.9893 | 45.56 | 2 | 164.2 | 4.9 | 59.0 | 6.4 |
| 0 6 3 | 1.9550 | 46.41 | 2 | 143.6 | 3.6 | 61.0 | 6.7 |
| 0 5 6 | 1.9515 | 46.50 | 2 | 171.3 | 5.1 | 70.7 | 8.9 |
| 0 1 11 | 1.9174 | 47.37 | 2 | 238.6 | 9.5 | 84.7 | 12.4 |
| 0 6 4 | 1.8809 | 48.35 | 2 | 200.8 | 6.4 | 66.5 | 7.4 |
| 1 0 −10 | 1.8737 | 48.55 | 2 | 206.9 | 6.8 | 71.4 | 8.5 |
| 1 −1 10 | 1.8709 | 48.63 | 2 | 177.5 | 5.0 | 61.8 | 6.3 |
| 1 5 2 | 1.8681 | 48.71 | 2 | 152.9 | 3.7 | 63.4 | 6.6 |
| 1 1 −10 | 1.8676 | 48.72 | 2 | 261.0 | 10.7 | 95.0 | 14.9 |
| −1 6 2 | 1.8660 | 48.76 | 2 | 168.9 | 4.5 | 67.7 | 7.6 |
| 1 −2 10 | 1.8644 | 48.81 | 2 | 271.5 | 11.5 | 98.8 | 16.1 |
| 0 5 7 | 1.8407 | 49.48 | 2 | 196.7 | 5.9 | 80.4 | 10.4 |
| −1 1 10 | 1.8399 | 49.50 | 2 | 196.1 | 5.8 | 74.8 | 9.0 |
| 1 0 10 | 1.8377 | 49.56 | 2 | 202.8 | 6.2 | 79.1 | 10.0 |
| 1 4 −8 | 1.8233 | 49.98 | 2 | 220.2 | 7.2 | 76.7 | 9.3 |
| 1 2 −10 | 1.8227 | 50.00 | 2 | 178.0 | 4.7 | 64.1 | 6.5 |
| 1 −5 8 | 1.8195 | 50.09 | 2 | 211.6 | 6.6 | 75.8 | 9.1 |
| 1 −3 10 | 1.8193 | 50.10 | 2 | 191.7 | 5.4 | 67.4 | 7.2 |
| 1 5 3 | 1.8170 | 50.17 | 2 | 234.1 | 8.0 | 76.5 | 9.2 |
| −1 6 3 | 1.8154 | 50.21 | 2 | 229.0 | 7.7 | 76.4 | 9.1 |
| 2 −1 0 | 1.7808 | 51.26 | 2 | 664.5 | 61.6 | 256.9 | 100.0 |
| 0 5 8 | 1.7358 | 52.69 | 2 | 270.5 | 9.6 | 99.8 | 14.4 |
| 1 6 −2 | 1.7258 | 53.02 | 2 | 259.2 | 8.7 | 100.8 | 14.6 |
| 0 7 −6 | 1.7246 | 53.06 | 2 | 220.3 | 6.3 | 71.0 | 7.2 |
| 1 6 −1 | 1.7244 | 53.07 | 2 | 227.9 | 6.7 | 86.7 | 10.8 |
| 1 −7 2 | 1.7230 | 53.11 | 2 | 280.8 | 10.1 | 107.3 | 16.4 |
| 1 −7 1 | 1.7218 | 53.15 | 2 | 198.7 | 5.1 | 75.4 | 8.1 |
| 0 6 −9 | 1.7217 | 53.15 | 2 | 239.5 | 7.4 | 87.1 | 10.8 |
| 1 6 −3 | 1.7165 | 53.33 | 2 | 229.4 | 6.7 | 88.5 | 11.1 |
| −1 1 11 | 1.7150 | 53.38 | 2 | 177.5 | 4.0 | 74.0 | 7.8 |
| 1 −7 3 | 1.7136 | 53.43 | 2 | 183.8 | 4.3 | 73.3 | 7.6 |
| −2 2 3 | 1.7062 | 53.68 | 2 | 152.4 | 2.9 | 70.7 | 7.0 |
| 2 0 3 | 1.7057 | 53.69 | 2 | 160.8 | 3.2 | 69.6 | 6.8 |
| 1 5 5 | 1.6949 | 54.06 | 2 | 192.0 | 4.6 | 66.8 | 6.2 |
| −1 6 5 | 1.6939 | 54.10 | 2 | 211.0 | 5.5 | 69.9 | 6.8 |
| 0 4 −12 | 1.6863 | 54.36 | 2 | 220.0 | 5.9 | 71.2 | 7.0 |
| 0 0 13 | 1.6781 | 54.65 | 2 | 299.5 | 10.8 | 102.9 | 14.5 |
| 1 −6 8 | 1.6762 | 54.72 | 2 | 219.8 | 5.8 | 71.0 | 6.9 |
| 1 3 −11 | 1.6481 | 55.73 | 2 | 196.2 | 4.4 | 74.8 | 7.4 |
| 1 −4 11 | 1.6451 | 55.84 | 2 | 206.4 | 4.9 | 77.9 | 8.0 |
| 0 5 9 | 1.6376 | 56.12 | 2 | 221.0 | 5.5 | 77.2 | 7.8 |
| 1 6 −6 | 1.6318 | 56.33 | 2 | 163.8 | 3.0 | 69.0 | 6.2 |
| 1 −7 6 | 1.6288 | 56.45 | 2 | 184.1 | 3.8 | 78.9 | 8.1 |
| −1 1 12 | 1.6037 | 57.41 | 2 | 171.8 | 3.2 | 69.0 | 6.0 |
| 1 0 12 | 1.6019 | 57.48 | 2 | 173.5 | 3.2 | 72.2 | 6.6 |
| 0 8 −3 | 1.5979 | 57.64 | 2 | 237.1 | 6.0 | 95.9 | 11.5 |
| 0 8 1 | 1.5647 | 58.98 | 2 | 260.8 | 6.9 | 99.5 | 12.0 |
| 0 6 −11 | 1.5641 | 59.01 | 2 | 169.1 | 2.9 | 69.8 | 5.9 |
| 2 −4 5 | 1.5638 | 59.02 | 2 | 195.1 | 3.9 | 82.3 | 8.2 |
| 2 −5 1 | 1.5554 | 59.37 | 2 | 197.9 | 3.9 | 73.5 | 6.5 |
| 2 3 −2 | 1.5540 | 59.43 | 2 | 211.7 | 4.5 | 72.5 | 6.3 |
| 0 8 2 | 1.5373 | 60.14 | 2 | 183.7 | 3.3 | 74.9 | 6.6 |
| 2 2 −6 | 1.5301 | 60.46 | 2 | 181.6 | 3.2 | 74.5 | 6.5 |
| 2 1 −7 | 1.5292 | 60.49 | 2 | 206.9 | 4.1 | 74.0 | 6.4 |
| 2 0 7 | 1.5210 | 60.86 | 2 | 217.7 | 4.5 | 72.2 | 6.0 |
| 0 8 3 | 1.5041 | 61.61 | 2 | 198.2 | 3.6 | 74.5 | 6.3 |
| 2 2 −7 | 1.4887 | 62.32 | 2 | 246.1 | 5.4 | 97.1 | 10.5 |
| 2 −4 7 | 1.4855 | 62.47 | 2 | 231.6 | 4.8 | 94.3 | 9.9 |
| 0 2 14 | 1.4648 | 63.46 | 2 | 180.8 | 2.8 | 75.3 | 6.2 |

### Limits

As a test, six supercells were drawn from the harmonic phonons' own distribution of displacements, with zero-point motion. This is the rms force that the harmonic constants miss in them, as a share of the whole, at the first of 100, 300 and 600 K where it passes 40%. The test's supercell is smaller than the phonons', and has harmonic constants of its own. A large share need not shift an element's mean frequency much.

| T (K) | All atoms of S28 | F | Si | Fe | Se |
| --- | --- | --- | --- | --- | --- |
| 600 | 36% | 50% | 32% | 45% | 33% |

Texture, absorption, anomalous scattering and diffuse scattering are left out. The neutron pattern is the nuclei's alone, with no magnetic lines. For F in S28 50% of the rms force isn't harmonic at 600 K, so that element's motion is rough from there. No separate long-range electric term is added to the phonons, so the splitting of longitudinal from transverse optical modes is missing at Γ and rough near it. Fluorescence from Fe would raise the background at this wavelength (copper Kα₁).

DFT did not finish relaxing S28, so its peaks' angles, and their shifts in the learned potential's cell, are for a cell that isn't at DFT's minimum.

## Local structure and the atoms' vibrations of polymorph S28

The phonons here are calculated in the learned interatomic potential that was used for the structure search.

Total scattering and X-ray absorption fine structure see distances between atoms, blurred by vibration. Neighbours tend to move together, so the blur is less than their separate motions would give. For two atoms joined by the unit vector d, the mean square relative displacement is σ² = d·U₁·d + d·U₂·d − 2⟨(d·u₁)(d·u₂)⟩, where U is an atom's own mean square displacement and the last term is summed over all the phonons with their phases.

### Polymorph S28

The phonons are the learned potential's, from a supercell of 1720 atoms and a mesh of 20×6×4 wave vectors. Distances are those of its static structure, with no thermal expansion.

#### Near contacts

Each row is a set of contacts that symmetry makes equal, in the first shell of its two elements. Two elements are listed if their shortest distance is within 1.25 times the larger of their nearest-neighbour distances. A shell ends at the widest gap in their distances that begins within 1.35 times the shortest. σ² is in Å². The last column is the share of the two atoms' separate motion at 300 K that their moving together removes.

| Pair | Length (Å) | In the primitive cell | σ² at 20 K | σ² at 100 K | σ² at 200 K | σ² at 300 K | σ² at 450 K | σ² at 600 K | Correlation |
| --- | --- | --- | --- | --- | --- | --- | --- | --- | --- |
| Si–F | 1.579 | 1 | 0.0017 | 0.0017 | 0.0017 | 0.0017 | 0.0019 | 0.0021 | 96% |
| Si–F | 1.583 | 1 | 0.0017 | 0.0017 | 0.0017 | 0.0017 | 0.0019 | 0.0022 | 94% |
| Si–Se | 2.209 | 1 | 0.0018 | 0.0019 | 0.0021 | 0.0025 | 0.0032 | 0.0041 | 93% |
| Si–Se | 2.210 | 1 | 0.0018 | 0.0019 | 0.0021 | 0.0025 | 0.0032 | 0.0041 | 94% |
| Si–Se | 2.224 | 1 | 0.0020 | 0.0020 | 0.0023 | 0.0028 | 0.0037 | 0.0046 | 91% |
| Si–Se | 2.228 | 1 | 0.0019 | 0.0020 | 0.0022 | 0.0027 | 0.0035 | 0.0044 | 90% |
| Si–Se | 2.228 | 1 | 0.0019 | 0.0020 | 0.0022 | 0.0027 | 0.0035 | 0.0045 | 92% |
| Si–Se | 2.233 | 1 | 0.0019 | 0.0020 | 0.0022 | 0.0027 | 0.0036 | 0.0045 | 90% |
| Si–Se | 2.234 | 1 | 0.0019 | 0.0020 | 0.0023 | 0.0027 | 0.0036 | 0.0045 | 91% |
| Si–Se | 2.234 | 1 | 0.0019 | 0.0020 | 0.0023 | 0.0027 | 0.0036 | 0.0045 | 91% |
| Si–Se | 2.235 | 1 | 0.0020 | 0.0021 | 0.0023 | 0.0028 | 0.0038 | 0.0048 | 85% |
| Si–Se | 2.238 | 1 | 0.0019 | 0.0020 | 0.0023 | 0.0027 | 0.0036 | 0.0045 | 93% |
| Si–Se | 2.239 | 1 | 0.0020 | 0.0020 | 0.0023 | 0.0028 | 0.0036 | 0.0046 | 89% |
| Si–Se | 2.242 | 1 | 0.0020 | 0.0020 | 0.0023 | 0.0028 | 0.0037 | 0.0047 | 85% |
| Si–Se | 2.296 | 1 | 0.0021 | 0.0022 | 0.0025 | 0.0031 | 0.0041 | 0.0052 | 93% |
| Si–Se | 2.302 | 2 | 0.0021 | 0.0022 | 0.0026 | 0.0032 | 0.0043 | 0.0054 | 86% |
| Si–Se | 2.306 | 1 | 0.0022 | 0.0022 | 0.0026 | 0.0032 | 0.0043 | 0.0055 | 87% |
| Si–Se | 2.307 | 1 | 0.0021 | 0.0022 | 0.0026 | 0.0032 | 0.0043 | 0.0055 | 88% |
| Si–Se | 2.308 | 1 | 0.0022 | 0.0023 | 0.0028 | 0.0035 | 0.0047 | 0.0060 | 90% |
| Si–Se | 2.308 | 1 | 0.0021 | 0.0022 | 0.0026 | 0.0032 | 0.0043 | 0.0055 | 89% |
| Si–Se | 2.308 | 1 | 0.0022 | 0.0022 | 0.0026 | 0.0033 | 0.0044 | 0.0057 | 87% |
| Si–Se | 2.312 | 1 | 0.0021 | 0.0022 | 0.0026 | 0.0032 | 0.0044 | 0.0056 | 93% |
| Si–Se | 2.313 | 1 | 0.0021 | 0.0022 | 0.0026 | 0.0032 | 0.0044 | 0.0056 | 92% |
| Si–Se | 2.332 | 2 | 0.0023 | 0.0024 | 0.0028 | 0.0035 | 0.0048 | 0.0061 | 85% |
| Si–Se | 2.336 | 1 | 0.0023 | 0.0024 | 0.0029 | 0.0036 | 0.0049 | 0.0063 | 83% |
| Si–Se | 2.339 | 1 | 0.0023 | 0.0024 | 0.0029 | 0.0037 | 0.0050 | 0.0064 | 84% |
| Si–Se | 2.342 | 2 | 0.0023 | 0.0024 | 0.0029 | 0.0037 | 0.0050 | 0.0065 | 85% |
| Si–Se | 2.352 | 2 | 0.0024 | 0.0025 | 0.0030 | 0.0038 | 0.0052 | 0.0067 | 86% |
| Fe–Se | 2.410 | 1 | 0.0023 | 0.0025 | 0.0035 | 0.0048 | 0.0068 | 0.0089 | 88% |
| Fe–Se | 2.447 | 1 | 0.0024 | 0.0028 | 0.0040 | 0.0055 | 0.0080 | 0.0105 | 81% |
| Fe–Se | 2.525 | 1 | 0.0026 | 0.0031 | 0.0046 | 0.0063 | 0.0092 | 0.0121 | 82% |
| Fe–Se | 2.555 | 1 | 0.0028 | 0.0034 | 0.0053 | 0.0075 | 0.0108 | 0.0143 | 76% |
| Fe–Se | 2.558 | 1 | 0.0028 | 0.0035 | 0.0054 | 0.0076 | 0.0110 | 0.0146 | 76% |
| Fe–Se | 2.559 | 1 | 0.0027 | 0.0034 | 0.0051 | 0.0072 | 0.0105 | 0.0138 | 73% |
| Fe–Se | 2.561 | 1 | 0.0028 | 0.0034 | 0.0052 | 0.0073 | 0.0106 | 0.0139 | 73% |
| Fe–Se | 2.572 | 1 | 0.0029 | 0.0036 | 0.0056 | 0.0079 | 0.0115 | 0.0152 | 77% |
| Fe–Se | 2.581 | 1 | 0.0032 | 0.0042 | 0.0067 | 0.0095 | 0.0140 | 0.0185 | 72% |
| Fe–Se | 2.581 | 1 | 0.0029 | 0.0036 | 0.0056 | 0.0079 | 0.0115 | 0.0151 | 77% |
| Fe–Se | 2.582 | 1 | 0.0032 | 0.0042 | 0.0068 | 0.0098 | 0.0143 | 0.0189 | 71% |
| Fe–Se | 2.583 | 1 | 0.0029 | 0.0036 | 0.0056 | 0.0079 | 0.0116 | 0.0153 | 77% |
| Fe–Se | 2.585 | 1 | 0.0029 | 0.0035 | 0.0055 | 0.0077 | 0.0112 | 0.0148 | 72% |
| Fe–Se | 2.587 | 1 | 0.0029 | 0.0036 | 0.0055 | 0.0078 | 0.0113 | 0.0149 | 71% |
| Fe–Se | 2.587 | 1 | 0.0029 | 0.0037 | 0.0057 | 0.0081 | 0.0118 | 0.0155 | 79% |
| Fe–Se | 2.588 | 1 | 0.0029 | 0.0037 | 0.0058 | 0.0082 | 0.0119 | 0.0157 | 76% |
| Fe–Se | 2.589 | 1 | 0.0029 | 0.0037 | 0.0058 | 0.0082 | 0.0119 | 0.0158 | 76% |
| Fe–Se | 2.590 | 2 | 0.0029 | 0.0037 | 0.0058 | 0.0083 | 0.0120 | 0.0159 | 74% |
| Fe–Se | 2.590 | 1 | 0.0029 | 0.0037 | 0.0058 | 0.0082 | 0.0119 | 0.0157 | 79% |
| Fe–Se | 2.597 | 1 | 0.0029 | 0.0037 | 0.0057 | 0.0081 | 0.0118 | 0.0156 | 71% |
| Fe–Se | 2.599 | 1 | 0.0029 | 0.0037 | 0.0057 | 0.0081 | 0.0118 | 0.0156 | 70% |
| Fe–Se | 2.599 | 1 | 0.0030 | 0.0037 | 0.0058 | 0.0082 | 0.0119 | 0.0158 | 72% |
| Fe–Se | 2.600 | 1 | 0.0030 | 0.0037 | 0.0058 | 0.0082 | 0.0119 | 0.0157 | 70% |
| Fe–Se | 2.614 | 1 | 0.0031 | 0.0040 | 0.0063 | 0.0090 | 0.0131 | 0.0174 | 78% |
| Fe–Se | 2.615 | 1 | 0.0041 | 0.0062 | 0.0107 | 0.0156 | 0.0231 | 0.0306 | 55% |
| Fe–Se | 2.618 | 1 | 0.0031 | 0.0040 | 0.0064 | 0.0091 | 0.0134 | 0.0176 | 78% |
| Fe–Se | 2.718 | 1 | 0.0041 | 0.0059 | 0.0102 | 0.0147 | 0.0218 | 0.0288 | 58% |
| Fe–Se | 2.752 | 1 | 0.0040 | 0.0058 | 0.0100 | 0.0144 | 0.0213 | 0.0282 | 56% |
| Fe–Se | 2.758 | 1 | 0.0041 | 0.0058 | 0.0100 | 0.0145 | 0.0213 | 0.0283 | 58% |
| Fe–Se | 2.793 | 1 | 0.0046 | 0.0071 | 0.0124 | 0.0181 | 0.0268 | 0.0356 | 55% |
| Fe–Se | 2.866 | 1 | 0.0056 | 0.0102 | 0.0186 | 0.0273 | 0.0407 | 0.0541 | 35% |
| Fe–Se | 2.876 | 1 | 0.0056 | 0.0103 | 0.0188 | 0.0277 | 0.0412 | 0.0548 | 32% |
| Fe–Se | 2.986 | 1 | 0.0061 | 0.0122 | 0.0225 | 0.0333 | 0.0496 | 0.0660 | 20% |
| Fe–Se | 3.039 | 1 | 0.0059 | 0.0137 | 0.0258 | 0.0382 | 0.0569 | 0.0757 | 19% |
| Se–Se | 2.358 | 1 | 0.0016 | 0.0017 | 0.0022 | 0.0028 | 0.0040 | 0.0052 | 91% |
| Se–Se | 2.362 | 1 | 0.0017 | 0.0019 | 0.0026 | 0.0035 | 0.0049 | 0.0065 | 91% |

Where a shell is narrow, a measurement sees its thermal σ² and the static variance of its lengths added together. By kind, and split at any gap of over 0.2 Å, these are:

| Pair | Contacts in the primitive cell | Mean length (Å) | Static variance (Å²) | Thermal σ² at 20 K (Å²) | At 300 K | Range of lengths (Å) | Range of σ² at 300 K |
| --- | --- | --- | --- | --- | --- | --- | --- |
| Si–F | 2 | 1.581 | 0.0000 | 0.0017 | 0.0017 | 1.579 to 1.583 | 0.0017 to 0.0017 |
| Si–Se | 30 | 2.285 | 0.0023 | 0.0021 | 0.0031 | 2.209 to 2.352 | 0.0025 to 0.0038 |
| Fe–Se | 35 | 2.636 | 0.0177 | 0.0034 | 0.0117 | 2.410 to 3.039 | 0.0048 to 0.0382 |
| Se–Se | 2 | 2.360 | 0.0000 | 0.0017 | 0.0032 | 2.358 to 2.362 | 0.0028 to 0.0035 |

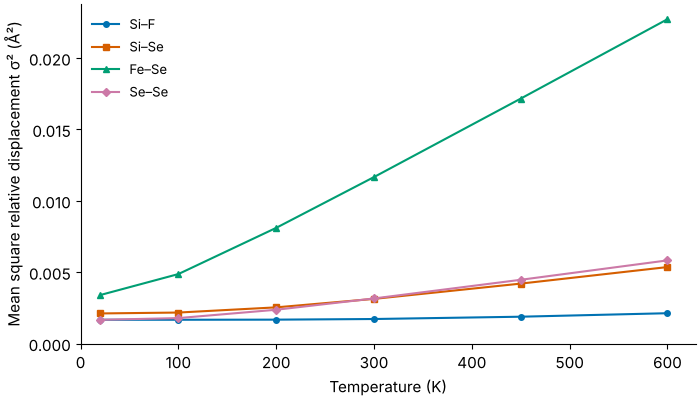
The mean σ² of each kind of near contact in S28. A stiff bond has a small value that rises slowly.

#### Pair distribution

Every pair within 13.5 Å adds a Gaussian of variance σ² at its distance. With ρᵢⱼ(r) the pairs of two elements per Å and per atom, each counted from both of its atoms, ρ the atoms per Å³ and w an element's weight, G(r) = Σ wᵢ·wⱼ·ρᵢⱼ(r)/(⟨w⟩²·r) − 4πr·ρ. Here ρ = 1/24.290. For X-rays w is taken as the atomic number, and for neutrons it is the natural element's scattering length in pymatgen's table. At 300 K, in 1/Å²:

| r (Å) | X-rays | neutrons |
| --- | --- | --- |
| 1.20 | −0.62 | −0.62 |
| 1.30 | −0.67 | −0.67 |
| 1.40 | −0.72 | −0.72 |
| 1.50 | −0.76 | −0.73 |
| 1.60 | −0.74 | −0.59 |
| 1.70 | −0.88 | −0.88 |
| 1.80 | −0.93 | −0.93 |
| 1.90 | −0.98 | −0.98 |
| 2.00 | −1.03 | −1.03 |
| 2.10 | −1.02 | −1.02 |
| 2.20 | 0.21 | 0.19 |
| 2.30 | 1.19 | 1.12 |
| 2.40 | 0.39 | 0.44 |
| 2.50 | 0.63 | 1.02 |
| 2.60 | 1.20 | 1.73 |
| 2.70 | −0.02 | 0.27 |
| 2.80 | −0.90 | −0.78 |
| 2.90 | −1.16 | −1.09 |
| 3.00 | −1.23 | −1.16 |
| 3.10 | −1.10 | −0.90 |
| 3.20 | −0.85 | −0.49 |
| 3.30 | −0.62 | −0.35 |
| 3.40 | 0.11 | 0.14 |
| 3.50 | 1.58 | 1.35 |
| 3.60 | 2.80 | 2.29 |
| 3.70 | 3.22 | 2.44 |
| 3.80 | 2.44 | 1.70 |
| 3.90 | 1.25 | 0.73 |
| 4.00 | 0.50 | 0.18 |
| 4.10 | 0.14 | −0.01 |
| 4.20 | −0.10 | −0.13 |
| 4.30 | −0.43 | −0.35 |
| 4.40 | −0.72 | −0.53 |
| 4.50 | −0.92 | −0.67 |
| 4.60 | −1.12 | −0.88 |
| 4.70 | −1.27 | −1.10 |
| 4.80 | −1.29 | −1.17 |
| 4.90 | −1.12 | −1.05 |
| 5.00 | −0.80 | −0.79 |
| 5.10 | −0.41 | −0.46 |
| 5.20 | −0.15 | −0.24 |
| 5.30 | −0.13 | −0.23 |
| 5.40 | −0.05 | −0.10 |
| 5.50 | 0.26 | 0.31 |
| 5.60 | 0.40 | 0.58 |
| 5.70 | 0.07 | 0.29 |
| 5.80 | −0.46 | −0.27 |
| 5.90 | −0.75 | −0.56 |
| 6.00 | −0.62 | −0.42 |
| 6.10 | −0.09 | −0.03 |
| 6.20 | 0.64 | 0.46 |
| 6.30 | 1.05 | 0.70 |
| 6.40 | 0.90 | 0.59 |
| 6.50 | 0.50 | 0.33 |
| 6.60 | 0.09 | 0.06 |
| 6.70 | −0.18 | −0.15 |
| 6.80 | −0.22 | −0.22 |
| 6.90 | −0.03 | −0.06 |
| 7.00 | 0.41 | 0.35 |
| 7.10 | 0.83 | 0.76 |
| 7.20 | 0.81 | 0.74 |
| 7.30 | 0.49 | 0.45 |
| 7.40 | 0.28 | 0.26 |
| 7.50 | 0.13 | 0.15 |
| 7.60 | −0.12 | −0.05 |
| 7.70 | −0.43 | −0.33 |
| 7.80 | −0.61 | −0.51 |
| 7.90 | −0.54 | −0.47 |
| 8.00 | −0.30 | −0.26 |

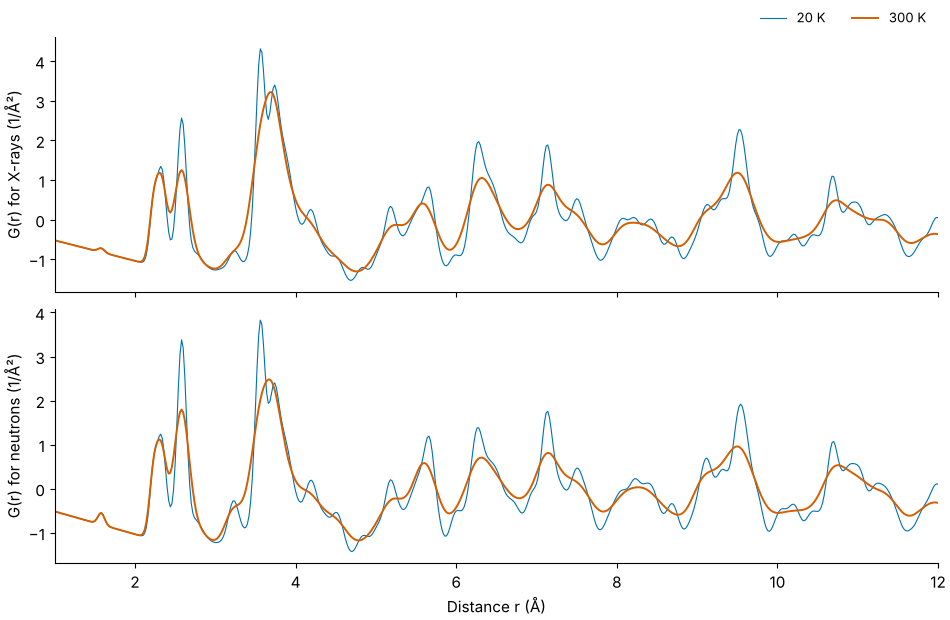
The reduced pair distribution function of S28 at 20 and 300 K, weighted for X-rays and for neutrons. The peaks' widths come from harmonic vibration alone, with no instrument's blur.

#### Kinetic energies and isotopes

An atom's kinetic energy K is half of its share of every mode's energy, and its mean force constant is its mass times its mean square angular frequency. K exceeds the classical 3kT/2 by an amount that, when hot, goes as the force constant over the mass, so among one element's sites the stiffest draws the heavy isotopes most. Modes too soft to count elsewhere are given their classical energy here. For a nominal isotope one unit heavier than the element's mean mass m, whether or not it has one, ln β = (K/kT − 3/2)/(m + 1), to first order in the mass. For the first site below at 300 K that is (49.801/25.852 − 1.5)/(19.00 + 1) = 21.32×10⁻³. Between two phases at equilibrium the difference of their 1000 ln β is the vibrational part of the fractionation, per thousand. In the heaviest elements the nucleus's size matters more.

| Element | Atoms | Nearest neighbour (Å) | K at 20 K (meV) | K at 300 K | K at 600 K | Force constant (N/m) | 1000 ln β at 300 K | At 600 K |
| --- | --- | --- | --- | --- | --- | --- | --- | --- |
| F | 1 | 1.579 | 28.608 | 49.801 | 83.930 | 204 | 21.32 | 6.16 |
| F | 1 | 1.583 | 28.649 | 49.607 | 83.788 | 199 | 20.95 | 6.03 |
| Si | 1 | 2.234 | 33.683 | 49.030 | 82.934 | 244 | 13.63 | 3.58 |
| Si | 1 | 2.234 | 33.721 | 49.044 | 82.940 | 244 | 13.65 | 3.58 |
| Si | 1 | 2.228 | 33.289 | 48.812 | 82.815 | 238 | 13.35 | 3.50 |
| Si | 1 | 1.583 | 39.253 | 53.737 | 85.859 | 386 | 19.89 | 5.52 |
| Si | 1 | 2.224 | 33.136 | 48.757 | 82.786 | 237 | 13.27 | 3.48 |
| Si | 1 | 2.238 | 33.937 | 49.205 | 83.030 | 248 | 13.87 | 3.64 |
| Si | 1 | 2.228 | 33.481 | 48.982 | 82.912 | 243 | 13.57 | 3.56 |
| Si | 1 | 1.579 | 39.209 | 53.805 | 85.918 | 389 | 19.99 | 5.56 |
| Fe | 1 | 2.585 | 14.007 | 40.692 | 78.524 | 86 | 1.30 | 0.33 |
| Fe | 1 | 2.447 | 14.888 | 40.943 | 78.652 | 97 | 1.47 | 0.37 |
| Fe | 1 | 2.559 | 13.209 | 40.557 | 78.456 | 80 | 1.21 | 0.31 |
| Fe | 1 | 2.581 | 13.479 | 40.610 | 78.483 | 82 | 1.25 | 0.32 |
| Fe | 1 | 2.410 | 15.693 | 41.209 | 78.789 | 110 | 1.65 | 0.42 |
| Fe | 1 | 2.587 | 13.167 | 40.525 | 78.440 | 79 | 1.19 | 0.30 |
| Se | 1 | 2.308 | 12.700 | 40.780 | 78.578 | 129 | 0.97 | 0.25 |
| Se | 1 | 2.228 | 13.875 | 40.932 | 78.660 | 139 | 1.04 | 0.27 |
| Se | 1 | 2.332 | 13.793 | 40.913 | 78.647 | 138 | 1.03 | 0.26 |
| Se | 1 | 2.209 | 13.928 | 41.031 | 78.714 | 146 | 1.09 | 0.28 |
| Se | 1 | 2.234 | 13.632 | 40.858 | 78.621 | 134 | 1.01 | 0.26 |
| Se | 1 | 2.306 | 13.106 | 40.873 | 78.631 | 136 | 1.01 | 0.26 |
| Se | 1 | 2.235 | 13.228 | 40.779 | 78.578 | 129 | 0.97 | 0.25 |
| Se | 1 | 2.362 | 12.029 | 40.332 | 78.343 | 99 | 0.75 | 0.19 |
| Se | 1 | 2.336 | 13.741 | 40.877 | 78.628 | 135 | 1.02 | 0.26 |
| Se | 1 | 2.307 | 13.957 | 41.123 | 78.758 | 152 | 1.13 | 0.29 |
| Se | 1 | 2.234 | 13.741 | 40.900 | 78.642 | 137 | 1.03 | 0.26 |
| Se | 1 | 2.242 | 14.224 | 40.951 | 78.665 | 140 | 1.05 | 0.27 |
| Se | 1 | 2.296 | 13.486 | 41.000 | 78.692 | 143 | 1.07 | 0.27 |
| Se | 1 | 2.228 | 13.518 | 40.848 | 78.617 | 134 | 1.00 | 0.26 |
| Se | 1 | 2.342 | 13.990 | 40.918 | 78.648 | 138 | 1.04 | 0.26 |
| Se | 1 | 2.210 | 13.587 | 40.982 | 78.688 | 143 | 1.07 | 0.27 |
| Se | 1 | 2.239 | 13.685 | 40.883 | 78.633 | 136 | 1.02 | 0.26 |
| Se | 1 | 2.302 | 13.616 | 40.976 | 78.684 | 142 | 1.06 | 0.27 |
| Se | 1 | 2.233 | 13.798 | 40.909 | 78.647 | 138 | 1.03 | 0.26 |
| Se | 1 | 2.358 | 13.278 | 40.668 | 78.514 | 121 | 0.91 | 0.23 |
| Se | 1 | 2.352 | 13.169 | 40.743 | 78.559 | 126 | 0.95 | 0.24 |
| Se | 1 | 2.312 | 13.960 | 41.109 | 78.750 | 151 | 1.13 | 0.29 |
| Se | 1 | 2.238 | 13.742 | 40.881 | 78.632 | 136 | 1.02 | 0.26 |
| Se | 1 | 2.224 | 12.398 | 40.668 | 78.524 | 122 | 0.91 | 0.23 |

### Limits

As a test, six supercells were drawn from the harmonic phonons' own distribution of displacements, with zero-point motion. This is the rms force that the harmonic constants miss in them, as a share of the whole, at the first of 100, 300 and 600 K where it passes 40%. The test's supercell is smaller than the phonons', and has harmonic constants of its own. A large share need not shift an element's mean frequency much.

| T (K) | All atoms of S28 | F | Si | Fe | Se |
| --- | --- | --- | --- | --- | --- |
| 600 | 36% | 50% | 32% | 45% | 33% |

The motion is harmonic, so the peaks are symmetric. These values have no error bar of their own. The potential has no spins, so magnetic order, its heat capacity and its coupling to the lattice are left out. For F in S28 50% of the rms force isn't harmonic at 600 K, so that element's motion is rough from there. No separate long-range electric term is added to the phonons, so the splitting of longitudinal from transverse optical modes is missing at Γ and rough near it.

## Molecular dynamics of Fe3Si4Se12F, polymorph S28

Classical molecular dynamics in a learned interatomic potential, by velocity Verlet with stochastic rescaling of the velocities and of the cell, which sample the constant-temperature, constant-pressure ensemble. It asks whether the structure survives heat, where it melts, and how its atoms move. The nuclei are classical, which overstates the heat capacity and the expansion of light or stiffly bound atoms near room temperature, and understates their motion. The potential has no explicit electrons or spins. The runs last tens of picoseconds in small boxes, so surviving them shows that nothing happens quickly, and says nothing of slow decomposition.

### The box

Relaxed again in the learned potential, the cell has 40 atoms, with a = 3.563, b = 12.767 and c = 21.773 Å, α = 97.9°, β = 90.9° and γ = 97.7°. Its volume is 24.290 Å³ per atom, 1.0% less than in r²SCAN+rVV10. This is the smallest cell with its shortest edges, and all directions below refer to it.

| Atom | Element | x | y | z |
| --- | --- | --- | --- | --- |
| 1 | F | 0.7421 | 0.4959 | 0.9286 |
| 2 | F | 0.4520 | 0.9385 | 0.4403 |
| 3 | Si | 0.5891 | 0.2009 | 0.7186 |
| 4 | Si | 0.4105 | 0.8217 | 0.9599 |
| 5 | Si | 0.7876 | 0.6184 | 0.6894 |
| 6 | Si | 0.4639 | 0.9632 | 0.5136 |
| 7 | Si | 0.4276 | 0.7887 | 0.2523 |
| 8 | Si | 0.7181 | 0.4113 | 0.4314 |
| 9 | Si | 0.6103 | 0.1804 | 0.1659 |
| 10 | Si | 0.7286 | 0.4553 | 0.9939 |
| 11 | Fe | 0.1876 | 0.4083 | 0.7018 |
| 12 | Fe | 0.9152 | 0.8500 | 0.8290 |
| 13 | Fe | 0.9496 | 0.9252 | 0.6331 |
| 14 | Fe | 0.0188 | 0.9833 | 0.2131 |
| 15 | Fe | 0.3367 | 0.5704 | 0.3456 |
| 16 | Fe | 0.1697 | 0.3186 | 0.0762 |
| 17 | Se | 0.4907 | 0.0021 | 0.9529 |
| 18 | Se | 0.7475 | 0.5217 | 0.7674 |
| 19 | Se | 0.1235 | 0.2604 | 0.7836 |
| 20 | Se | 0.3934 | 0.8208 | 0.5618 |
| 21 | Se | 0.6258 | 0.2909 | 0.6375 |
| 22 | Se | 0.1786 | 0.3211 | 0.4669 |
| 23 | Se | 0.8838 | 0.7954 | 0.7166 |
| 24 | Se | 0.4881 | 0.9991 | 0.8442 |
| 25 | Se | 0.2535 | 0.5611 | 0.6235 |
| 26 | Se | 0.0195 | 0.0736 | 0.5451 |
| 27 | Se | 0.3592 | 0.7274 | 0.8650 |
| 28 | Se | 0.5023 | 0.0219 | 0.7045 |
| 29 | Se | 0.6499 | 0.5804 | 0.4773 |
| 30 | Se | 0.5894 | 0.1217 | 0.2577 |
| 31 | Se | 0.9722 | 0.8707 | 0.3106 |
| 32 | Se | 0.6435 | 0.2795 | 0.9879 |
| 33 | Se | 0.4508 | 0.8522 | 0.1613 |
| 34 | Se | 0.8984 | 0.7847 | 0.0203 |
| 35 | Se | 0.6953 | 0.3560 | 0.1628 |
| 36 | Se | 0.8895 | 0.6891 | 0.4037 |
| 37 | Se | 0.0679 | 0.1035 | 0.1046 |
| 38 | Se | 0.2698 | 0.5298 | 0.0524 |
| 39 | Se | 0.7633 | 0.4203 | 0.3298 |
| 40 | Se | 0.3358 | 0.6112 | 0.2407 |

It was repeated 4×2×1 times, which gives 320 atoms and a box 14.1 Å wide at its narrowest. The time step was 2 fs, set by the lightest atom.

### Heating until it flows

Three independent runs began at 100 K and were heated at 20 K/ps at zero pressure, with the cell free to change size and shape. The first run's table has every element. Each row is a mean over 2 ps. An element's order is the projection of its 20 strongest Bragg amplitudes on those of the crystal at rest, Re Σ F(hkl) F₀(hkl)* / Σ |F₀(hkl)|². Vibration lowers it gently, and melting takes it to 0. Its move is the mean squared shift, in Å², of its atoms' mean positions since two rows before. The order counts as lost from where its mean over the atoms stays under 0.25, which sliding layers or turning groups can bring about too. The box flows from where every element's move stays over 1.5 Å².

| T (K) | Enthalpy (meV/atom) | V (Å³/atom) | F order | Si order | Fe order | Se order | Mean order | F move | Si move | Fe move | Se move |
| --- | --- | --- | --- | --- | --- | --- | --- | --- | --- | --- | --- |
| 120 | 0.0 | 24.428 | 0.99 | 0.99 | 0.98 | 0.98 | 0.98 | 0.00 | 0.00 | 0.00 | 0.00 |
| 160 | 10.1 | 24.484 | 0.98 | 0.98 | 0.98 | 0.97 | 0.97 | 0.01 | 0.00 | 0.01 | 0.01 |
| 200 | 20.8 | 24.554 | 0.97 | 0.97 | 0.97 | 0.96 | 0.97 | 0.00 | 0.00 | 0.00 | 0.00 |
| 240 | 33.7 | 24.561 | 0.97 | 0.97 | 0.96 | 0.96 | 0.96 | 0.00 | 0.01 | 0.01 | 0.01 |
| 280 | 44.3 | 24.575 | 0.96 | 0.94 | 0.94 | 0.93 | 0.94 | 0.02 | 0.02 | 0.02 | 0.02 |
| 320 | 55.1 | 24.683 | 0.96 | 0.95 | 0.95 | 0.94 | 0.94 | 0.01 | 0.00 | 0.01 | 0.01 |
| 360 | 62.1 | 24.843 | 0.95 | 0.93 | 0.94 | 0.92 | 0.93 | 0.02 | 0.01 | 0.01 | 0.01 |
| 400 | 72.7 | 24.730 | 0.93 | 0.93 | 0.94 | 0.91 | 0.92 | 0.03 | 0.02 | 0.02 | 0.02 |
| 440 | 81.7 | 24.926 | 0.94 | 0.93 | 0.93 | 0.91 | 0.92 | 0.05 | 0.02 | 0.02 | 0.02 |
| 480 | 96.0 | 25.053 | 0.93 | 0.94 | 0.94 | 0.93 | 0.94 | 0.04 | 0.03 | 0.03 | 0.03 |
| 520 | 106.8 | 24.919 | 0.93 | 0.93 | 0.92 | 0.91 | 0.91 | 0.02 | 0.02 | 0.03 | 0.03 |
| 560 | 121.5 | 25.007 | 0.93 | 0.93 | 0.91 | 0.90 | 0.91 | 0.02 | 0.01 | 0.01 | 0.02 |
| 600 | 132.4 | 25.151 | 0.94 | 0.93 | 0.91 | 0.90 | 0.91 | 0.02 | 0.01 | 0.01 | 0.01 |
| 640 | 134.9 | 25.281 | 0.92 | 0.91 | 0.90 | 0.88 | 0.89 | 0.03 | 0.01 | 0.01 | 0.02 |
| 680 | 151.7 | 25.193 | 0.89 | 0.88 | 0.88 | 0.84 | 0.86 | 0.06 | 0.03 | 0.03 | 0.04 |
| 720 | 166.5 | 25.156 | 0.93 | 0.87 | 0.85 | 0.82 | 0.84 | 0.08 | 0.04 | 0.04 | 0.04 |
| 760 | 171.1 | 24.924 | 0.90 | 0.84 | 0.82 | 0.79 | 0.81 | 0.04 | 0.03 | 0.04 | 0.04 |
| 800 | 188.4 | 25.346 | 0.88 | 0.87 | 0.82 | 0.81 | 0.83 | 0.05 | 0.03 | 0.05 | 0.04 |
| 840 | 201.6 | 25.685 | 0.88 | 0.84 | 0.79 | 0.77 | 0.79 | 0.25 | 0.23 | 0.31 | 0.25 |
| 880 | 209.8 | 25.818 | 0.90 | 0.87 | 0.83 | 0.80 | 0.82 | 0.02 | 0.03 | 0.04 | 0.04 |
| 920 | 212.3 | 25.966 | 0.88 | 0.88 | 0.84 | 0.81 | 0.83 | 0.09 | 0.08 | 0.13 | 0.10 |
| 960 | 231.7 | 25.760 | 0.85 | 0.85 | 0.83 | 0.80 | 0.82 | 0.09 | 0.02 | 0.03 | 0.03 |
| 1000 | 242.9 | 25.927 | 0.82 | 0.69 | 0.63 | 0.66 | 0.67 | 0.52 | 0.42 | 0.40 | 0.46 |
| 1040 | 263.5 | 26.670 | 0.82 | 0.69 | 0.62 | 0.63 | 0.65 | 1.73 | 1.63 | 1.70 | 1.67 |
| 1080 | 268.5 | 26.054 | 0.85 | 0.78 | 0.72 | 0.71 | 0.73 | 1.37 | 1.56 | 1.78 | 1.63 |
| 1120 | 276.8 | 25.784 | 0.86 | 0.74 | 0.65 | 0.66 | 0.68 | 0.20 | 0.20 | 0.27 | 0.28 |
| 1160 | 308.0 | 25.872 | 0.88 | 0.69 | 0.60 | 0.59 | 0.62 | 0.27 | 0.26 | 0.42 | 0.40 |
| 1200 | 297.9 | 26.084 | 0.82 | 0.53 | 0.50 | 0.48 | 0.51 | 0.43 | 0.23 | 0.27 | 0.29 |
| 1240 | 312.6 | 26.039 | 0.83 | 0.70 | 0.62 | 0.63 | 0.65 | 0.06 | 0.05 | 0.15 | 0.10 |
| 1280 | 326.4 | 26.571 | 0.84 | 0.59 | 0.50 | 0.53 | 0.55 | 0.14 | 0.13 | 0.23 | 0.22 |
| 1320 | 338.0 | 26.360 | 0.78 | 0.59 | 0.49 | 0.56 | 0.57 | 0.74 | 0.92 | 0.96 | 1.10 |
| 1360 | 344.0 | 26.002 | 0.77 | 0.48 | 0.43 | 0.47 | 0.48 | 0.31 | 0.34 | 0.38 | 0.41 |
| 1400 | 375.6 | 26.046 | 0.76 | 0.49 | 0.40 | 0.46 | 0.47 | 0.20 | 0.32 | 0.36 | 0.54 |
| 1440 | 378.1 | 26.562 | 0.78 | 0.49 | 0.40 | 0.44 | 0.46 | 1.20 | 1.56 | 1.72 | 1.86 |
| 1480 | 409.8 | 27.145 | 0.78 | 0.51 | 0.41 | 0.43 | 0.46 | 4.19 | 3.49 | 3.67 | 3.47 |
| 1520 | 423.7 | 27.516 | 0.79 | 0.57 | 0.47 | 0.42 | 0.48 | 2.08 | 2.11 | 2.35 | 2.36 |
| 1560 | 435.6 | 27.050 | 0.68 | 0.28 | 0.20 | 0.22 | 0.25 | 1.08 | 2.33 | 2.98 | 2.74 |
| 1600 | 453.9 | 27.174 | 0.75 | 0.26 | 0.11 | 0.17 | 0.21 | 1.37 | 2.47 | 2.87 | 2.98 |
| 1640 | 490.4 | 28.865 | 0.61 | 0.25 | 0.12 | 0.16 | 0.19 | 1.15 | 1.31 | 1.89 | 1.76 |
| 1680 | 505.5 | 28.918 | 0.48 | 0.28 | 0.16 | 0.15 | 0.19 | 1.95 | 1.54 | 3.19 | 2.20 |
| 1720 | 550.0 | 29.170 | 0.37 | 0.34 | 0.19 | 0.17 | 0.22 | 6.12 | 3.40 | 6.29 | 4.12 |
| 1760 | 552.0 | 29.188 | 0.30 | 0.28 | 0.13 | 0.12 | 0.16 | 8.93 | 4.21 | 8.33 | 4.76 |
| 1800 | 602.4 | 29.210 | 0.31 | 0.19 | 0.04 | 0.05 | 0.09 | 9.35 | 4.31 | 9.10 | 5.57 |
| 1840 | 640.2 | 30.077 | 0.17 | 0.09 | 0.03 | 0.02 | 0.04 | 8.02 | 6.38 | 13.47 | 8.33 |
| 1880 | 664.5 | 30.858 | 0.10 | 0.05 | -0.01 | 0.03 | 0.03 | 8.42 | 8.21 | 19.37 | 10.16 |
| 1920 | 676.6 | 32.047 | 0.10 | 0.01 | 0.02 | -0.02 | 0.00 | 6.94 | 8.40 | 18.61 | 11.54 |
| 1960 | 687.6 | 32.518 | 0.03 | 0.00 | -0.01 | 0.00 | 0.00 | 12.88 | 9.87 | 21.64 | 12.77 |
| 2000 | 713.3 | 33.325 | 0.05 | 0.04 | -0.03 | 0.00 | 0.01 | 15.29 | 10.64 | 19.43 | 14.01 |

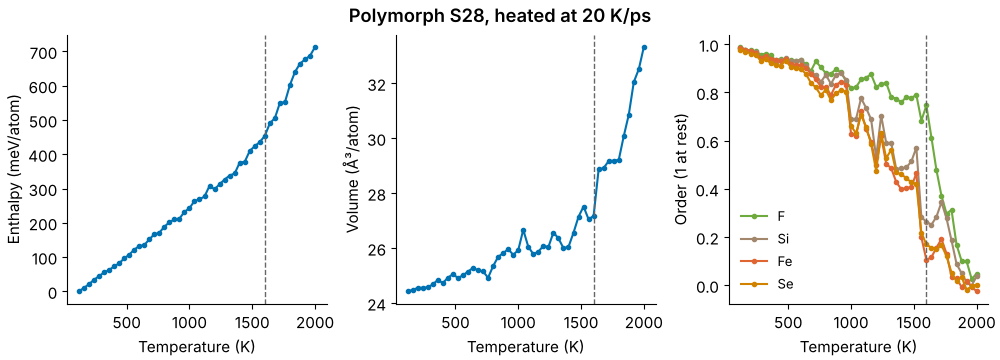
The enthalpy (from the first point), volume and each element's order as polymorph S28 is heated at 20 K/ps in the learned potential. The dashed line, at 1600 K, is where the order's mean over the atoms falls under 0.25 for good.

Heated at 20 K/ps, the crystal lost its order at about 1600 K, and all its atoms flowed from about 1680 K. A perfect crystal with no surface superheats at this rate, so it would melt below where it flowed.

Another run, with the order's mean over the atoms, and the least move among the elements:

| T (K) | Enthalpy (meV/atom) | V (Å³/atom) | Mean order | Move |
| --- | --- | --- | --- | --- |
| 120 | 0.0 | 24.303 | 0.98 | 0.00 |
| 160 | 10.7 | 24.405 | 0.97 | 0.00 |
| 200 | 21.8 | 24.550 | 0.97 | 0.00 |
| 240 | 33.4 | 24.601 | 0.96 | 0.00 |
| 280 | 42.6 | 24.685 | 0.97 | 0.00 |
| 320 | 55.3 | 24.750 | 0.96 | 0.01 |
| 360 | 63.7 | 24.909 | 0.96 | 0.01 |
| 400 | 74.4 | 25.012 | 0.93 | 0.02 |
| 440 | 82.5 | 24.834 | 0.93 | 0.01 |
| 480 | 93.7 | 24.628 | 0.93 | 0.02 |
| 520 | 100.2 | 24.695 | 0.92 | 0.01 |
| 560 | 118.6 | 24.895 | 0.92 | 0.02 |
| 600 | 128.7 | 24.842 | 0.91 | 0.01 |
| 640 | 143.8 | 24.943 | 0.89 | 0.03 |
| 680 | 154.0 | 25.150 | 0.85 | 0.06 |
| 720 | 161.6 | 24.947 | 0.83 | 0.05 |
| 760 | 172.2 | 25.067 | 0.82 | 0.11 |
| 800 | 184.2 | 25.021 | 0.87 | 0.06 |
| 840 | 195.5 | 25.038 | 0.86 | 0.01 |
| 880 | 201.0 | 24.894 | 0.86 | 0.01 |
| 920 | 219.1 | 25.160 | 0.80 | 0.06 |
| 960 | 225.4 | 25.392 | 0.80 | 0.04 |
| 1000 | 246.5 | 25.803 | 0.82 | 0.10 |
| 1040 | 250.9 | 25.937 | 0.80 | 0.03 |
| 1080 | 268.2 | 25.845 | 0.76 | 0.05 |
| 1120 | 282.1 | 25.887 | 0.79 | 0.03 |
| 1160 | 298.0 | 25.971 | 0.74 | 0.07 |
| 1200 | 298.0 | 25.699 | 0.75 | 0.05 |
| 1240 | 318.0 | 25.943 | 0.73 | 0.12 |
| 1280 | 333.5 | 25.688 | 0.71 | 0.05 |
| 1320 | 338.9 | 25.990 | 0.57 | 0.38 |
| 1360 | 355.5 | 26.579 | 0.39 | 0.97 |
| 1400 | 368.9 | 26.784 | 0.40 | 0.48 |
| 1440 | 380.5 | 26.930 | 0.37 | 0.35 |
| 1480 | 400.2 | 26.753 | 0.43 | 0.51 |
| 1520 | 423.8 | 26.982 | 0.42 | 0.52 |
| 1560 | 434.4 | 27.681 | 0.41 | 1.02 |
| 1600 | 465.1 | 28.567 | 0.29 | 0.99 |
| 1640 | 481.4 | 28.709 | 0.25 | 2.07 |
| 1680 | 528.8 | 28.851 | 0.15 | 4.05 |
| 1720 | 565.1 | 29.985 | 0.13 | 4.98 |
| 1760 | 587.7 | 30.884 | 0.07 | 6.29 |
| 1800 | 603.0 | 31.791 | 0.04 | 5.41 |
| 1840 | 632.3 | 32.140 | 0.02 | 5.49 |
| 1880 | 646.8 | 31.420 | 0.01 | 6.87 |
| 1920 | 675.4 | 30.730 | 0.00 | 8.13 |

Another run, with the order's mean over the atoms, and the least move among the elements:

| T (K) | Enthalpy (meV/atom) | V (Å³/atom) | Mean order | Move |
| --- | --- | --- | --- | --- |
| 120 | 0.0 | 24.310 | 0.98 | 0.00 |
| 160 | 9.3 | 24.345 | 0.98 | 0.00 |
| 200 | 18.4 | 24.367 | 0.97 | 0.01 |
| 240 | 29.5 | 24.483 | 0.95 | 0.02 |
| 280 | 42.6 | 24.638 | 0.94 | 0.02 |
| 320 | 49.3 | 24.574 | 0.95 | 0.03 |
| 360 | 61.3 | 24.599 | 0.93 | 0.01 |
| 400 | 73.9 | 24.801 | 0.94 | 0.01 |
| 440 | 83.5 | 24.952 | 0.93 | 0.03 |
| 480 | 91.3 | 24.752 | 0.93 | 0.02 |
| 520 | 103.9 | 24.609 | 0.91 | 0.02 |
| 560 | 115.3 | 24.764 | 0.88 | 0.04 |
| 600 | 122.6 | 24.804 | 0.88 | 0.02 |
| 640 | 131.3 | 24.812 | 0.89 | 0.04 |
| 680 | 149.6 | 25.244 | 0.89 | 0.06 |
| 720 | 161.8 | 25.122 | 0.88 | 0.01 |
| 760 | 181.8 | 25.346 | 0.86 | 0.02 |
| 800 | 181.7 | 25.352 | 0.84 | 0.04 |
| 840 | 195.0 | 25.639 | 0.79 | 0.06 |
| 880 | 202.8 | 25.735 | 0.81 | 0.01 |
| 920 | 224.1 | 25.985 | 0.78 | 0.05 |
| 960 | 232.0 | 25.717 | 0.80 | 0.12 |
| 1000 | 240.2 | 25.385 | 0.73 | 0.08 |
| 1040 | 253.8 | 25.536 | 0.66 | 0.22 |
| 1080 | 267.1 | 25.812 | 0.63 | 0.13 |
| 1120 | 272.3 | 26.004 | 0.67 | 0.17 |
| 1160 | 290.6 | 26.020 | 0.71 | 0.25 |
| 1200 | 303.4 | 25.786 | 0.66 | 0.13 |
| 1240 | 314.6 | 26.415 | 0.62 | 0.18 |
| 1280 | 327.9 | 26.273 | 0.66 | 0.15 |
| 1320 | 344.6 | 26.387 | 0.62 | 0.14 |
| 1360 | 355.3 | 26.628 | 0.48 | 0.38 |
| 1400 | 361.0 | 26.614 | 0.60 | 3.03 |
| 1440 | 383.7 | 26.497 | 0.52 | 2.54 |
| 1480 | 408.1 | 27.065 | 0.47 | 4.26 |
| 1520 | 419.3 | 26.928 | 0.51 | 2.41 |
| 1560 | 438.2 | 26.819 | 0.42 | 1.31 |
| 1600 | 468.5 | 27.339 | 0.35 | 1.41 |
| 1640 | 476.0 | 27.316 | 0.31 | 1.24 |
| 1680 | 498.2 | 28.692 | 0.28 | 1.90 |
| 1720 | 517.9 | 29.904 | 0.18 | 1.86 |
| 1760 | 547.9 | 29.911 | 0.20 | 3.22 |
| 1800 | 568.7 | 31.223 | 0.13 | 3.10 |
| 1840 | 627.8 | 31.643 | 0.07 | 2.99 |
| 1880 | 638.5 | 31.902 | 0.02 | 4.71 |
| 1920 | 674.0 | 32.232 | 0.01 | 7.89 |
| 1960 | 694.9 | 31.536 | 0.03 | 7.15 |
| 2000 | 726.7 | 31.516 | 0.02 | 11.04 |

Read in the same way, the runs give:

| Run | Order lost (K) | Flows (K) |
| --- | --- | --- |
| 1 | 1600 | 1680 |
| 2 | 1640 | 1640 |
| 3 | 1720 | 1680 |

Over 3 independent heating runs the order was lost at 1653 ± 35 K. That error is the runs' scatter, and leaves out the potential's own. It is the standard error of the mean, or half the step between rows if that is larger.

### The crystal beside its own melt

A second copy of the box was melted, and cooled to 1280 K. That melt and the crystal were each followed there for 8 ps at zero pressure. The enthalpy is from the crystal at rest. Errors are from five blocks, and are doubled, since blocks so short are correlated.

|  | Enthalpy (meV/atom) | V (Å³/atom) |
| --- | --- | --- |
| Crystal | 369.8 ± 5.8 | 26.525 ± 0.326 |
| Melt | 444.2 ± 2.5 | 29.230 ± 0.348 |

So the heat of melting at that temperature is 444.2 − 369.8 = 74 ± 6 meV per atom, and the volume changes by 29.230/26.525 − 1 = 10%. A melt that is thick at that temperature may not have had time to settle, which those errors leave out.

A surface takes away the barrier to melting, so such a melt was stacked on a slab of the crystal 28.5 Å thick, cut across the a axis where that leaves the least dipole. That gave 960 atoms, 45.2 Å long, with two interfaces of 596 Å². Copies settled for 4 ps at each temperature and then ran for 40 ps at zero pressure. Melting takes up heat and freezing gives it out, so the enthalpy shows which side grows. The table has it in meV per atom, from the mean of each run's first three values.

| Time (ps) | 1030 K | 1160 K | 1290 K | 1420 K | 1550 K | 1670 K |
| --- | --- | --- | --- | --- | --- | --- |
| 1 | 3.6 | 3.5 | -1.6 | -2.0 | 2.1 | -8.8 |
| 3 | 4.1 | 1.0 | -1.0 | -0.1 | -1.3 | -4.5 |
| 5 | -7.7 | -4.5 | 2.6 | 2.1 | -0.8 | 13.3 |
| 7 | -2.5 | -1.2 | 3.9 | -0.6 | 16.4 | 13.6 |
| 9 | -3.6 | -7.4 | 0.4 | 5.9 | 17.7 | 21.5 |
| 11 | -3.3 | -7.6 | 2.8 | 3.1 | 26.6 | 25.0 |
| 13 | -2.5 | -10.8 | 4.0 | 10.3 | 19.2 | 22.1 |
| 15 | -3.8 | -11.4 | -4.1 | 9.0 | 27.1 | 11.2 |
| 17 | -6.0 | -8.7 | -0.4 | 14.1 | 10.5 | 3.1 |
| 19 | -4.2 | -9.1 | 4.0 | 9.7 | 20.2 | 19.9 |
| 21 | -7.5 | 1.3 | -3.4 | 17.5 | 34.3 | 22.8 |
| 23 | -6.8 | -7.6 | 2.8 | 17.3 | 29.9 | 13.7 |
| 25 | -6.0 | -5.8 | -6.5 | 26.3 | 30.3 | 12.0 |
| 27 | -7.3 | -4.8 | -1.3 | 21.2 | 27.7 | 14.4 |
| 29 | -1.3 | -10.6 | 3.1 | 25.9 | 48.3 | 7.7 |
| 31 | -3.7 | -2.6 | 9.6 | 30.7 | 49.2 | 14.2 |
| 33 | -5.2 | -5.4 | 3.3 | 40.9 | 40.9 | 16.5 |
| 35 | -10.3 | -10.3 | -1.3 | 40.0 | 33.9 | 18.3 |
| 37 | -8.4 | -6.1 | -0.3 | 37.5 | 25.7 | 11.2 |
| 39 | -11.9 | -10.1 | 2.3 | 36.1 | 19.4 | 27.1 |

The mean of the last three values, over the heat of melting of 74 meV per atom, is the run's rise, which is about the share of the box that melted between those times. It misses what melted sooner, so it can be small in a hot run whose slab has gone. Its error is from the scatter between successive values, taken 1.6 times since they are correlated. The table also gives the share of each element's atoms in the slab that ended within 1.5 Å of where they began, and the share of the melt's atoms within 0.7 Å of the crystal's lattice, carried on beyond its faces, at the start and at the end. A run melts if its rise is over 6% and over twice its error. If instead no element kept 30% of its places, its slab counts as gone, by melting while it settled, provided that a colder run melted. Otherwise it has only left its places, as sliding would do too. It grows if half the melt ends on the lattice, or if the enthalpy fell by 6% and the share on the lattice rose by 10 points, since a cold melt also gives out heat by relaxing.

| T (K) | Rise (%) | F kept (%) | Si kept (%) | Fe kept (%) | Se kept (%) | Melt on the lattice (%) | Verdict |
| --- | --- | --- | --- | --- | --- | --- | --- |
| 1030 | -14 ± 5 | 84 | 87 | 74 | 82 | 5 to 4 | steady |
| 1160 | -12 ± 6 | 75 | 77 | 64 | 73 | 2 to 2 | steady |
| 1290 | 0 ± 6 | 56 | 70 | 51 | 57 | 2 to 2 | steady |
| 1420 | 51 ± 6 | 6 | 11 | 2 | 7 | 3 to 2 | melts |
| 1550 | 35 ± 12 | 6 | 3 | 1 | 2 | 2 to 2 | melts |
| 1670 | 25 ± 10 | 0 | 2 | 0 | 2 | 2 to 2 | melts |

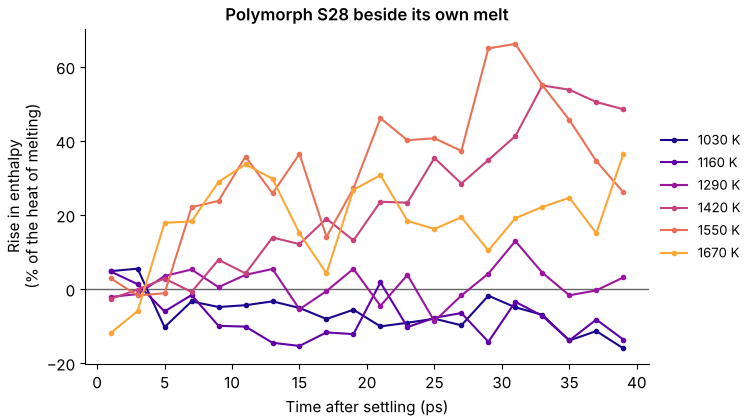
The enthalpy of a box of polymorph S28 and its melt against time, at 6 temperatures, from each run's start and as a share of the heat of melting. A rising line is melting, and a falling one is growth or a relaxing melt. A level line is a slab that neither melts nor grows, or one that has already gone.

Beside its own melt it melted from 1420 K, and at 1290 K did not clearly melt in 40 ps. It was never seen to grow, so the melting point may be well below 1420 K, and below runs in which the slab stood. A complex crystal grows far more slowly than it melts, and a slab this thin can melt a little below the bulk. This is melting to a liquid of the same composition, and a real sample may first split into other compounds, which takes longer than any of these runs.

### Runs at fixed temperatures

Independent runs began from the crystal at rest. Each settled for 10 ps and was measured for 20 ps at zero pressure, and then ran for 20 ps in its mean cell with a weak thermostat, so that the vibrations are undisturbed. The temperatures were chosen from the runs above. The enthalpy is measured from the crystal at rest, and errors are from five blocks.

| T set (K) | T found (K) | Enthalpy (meV/atom) | V (Å³/atom) | a (Å) | b (Å) | c (Å) | α (°) | β (°) | γ (°) |
| --- | --- | --- | --- | --- | --- | --- | --- | --- | --- |
| 300 | 300 | 78.7 ± 0.5 | 24.732 ± 0.024 | 3.568 ± 0.001 | 12.823 ± 0.011 | 22.050 ± 0.030 | 97.60 ± 0.06 | 90.22 ± 0.10 | 98.24 ± 0.16 |
| 550 | 547 | 145.8 ± 0.6 | 24.947 ± 0.119 | 3.570 ± 0.004 | 12.923 ± 0.016 | 22.025 ± 0.084 | 97.94 ± 0.38 | 89.38 ± 0.28 | 97.35 ± 0.38 |
| 800 | 800 | 216.2 ± 0.7 | 25.418 ± 0.080 | 3.581 ± 0.002 | 12.877 ± 0.027 | 22.416 ± 0.087 | 97.50 ± 0.28 | 90.10 ± 0.63 | 96.94 ± 0.26 |
| 1050 | 1051 | 291.4 ± 1.2 | 26.019 ± 0.077 | 3.591 ± 0.005 | 12.960 ± 0.027 | 22.726 ± 0.110 | 97.58 ± 0.45 | 88.19 ± 0.32 | 96.65 ± 0.60 |
| 1300 | 1314 | 399.9 ± 5.3 | 27.026 ± 0.155 | 3.587 ± 0.007 | 13.455 ± 0.035 | 22.834 ± 0.112 | 97.08 ± 0.31 | 88.28 ± 0.43 | 98.51 ± 0.45 |

A run that is still changing shows a drift. These are successive tenths of each measured stretch, as the enthalpy in meV per atom and V in Å³ per atom.

| Tenth | 300 K | 550 K | 800 K | 1050 K | 1300 K |
| --- | --- | --- | --- | --- | --- |
| 1 | 81.6, 24.844 | 145.9, 24.794 | 215.9, 25.467 | 286.0, 26.141 | 387.9, 26.653 |
| 2 | 77.1, 24.768 | 144.1, 24.783 | 216.1, 25.736 | 289.3, 26.045 | 382.5, 26.775 |
| 3 | 78.8, 24.795 | 148.1, 24.929 | 217.3, 25.640 | 285.6, 25.840 | 391.6, 26.677 |
| 4 | 77.0, 24.598 | 145.3, 24.669 | 212.2, 25.484 | 298.8, 26.055 | 393.8, 26.556 |
| 5 | 77.0, 24.814 | 146.8, 24.702 | 210.5, 25.502 | 288.9, 25.902 | 410.2, 27.049 |
| 6 | 79.7, 24.714 | 141.1, 24.655 | 219.9, 25.376 | 298.1, 25.794 | 414.0, 27.303 |
| 7 | 79.7, 24.696 | 142.8, 25.202 | 217.2, 25.164 | 286.0, 25.907 | 424.6, 27.424 |
| 8 | 75.7, 24.756 | 148.6, 25.250 | 215.6, 25.171 | 292.6, 25.938 | 398.8, 27.452 |
| 9 | 80.0, 24.692 | 148.6, 25.171 | 220.0, 25.264 | 290.5, 26.419 | 401.1, 27.203 |
| 10 | 80.5, 24.646 | 146.4, 25.314 | 217.7, 25.378 | 297.8, 26.150 | 394.8, 27.169 |

Straight lines were put through the runs at 300, 550, 800 and 1050 K. They take the two coldest runs, and further ones for as long as the framework stands, no element diffuses and the relaxed frame stays within 3 meV per atom of the coldest's (below). A line's slope is Σ (T − T̄) y / Σ (T − T̄)², where T is the temperature found and Σ (T − T̄)² = 314009 K². With y = ln V, the volume's expansion is 21.428/314009 = 68 ± 9 × 10⁻⁶/K. The same for a, b and c gives 9 ± 2, 11 ± 6 and 43 ± 11 × 10⁻⁶/K. With y the enthalpy in meV, the heat capacity is 88773/314009 = 0.2827 meV/K per atom, or 3.28 ± 0.05 k. The errors are from the blocks' errors, or from the points' scatter about the line where that is larger. These are means over that range with classical nuclei, and a classical harmonic crystal has exactly 3 k.

### Whether it survives

The last frame of each run was relaxed at 0 K, cell and all. A crystal that only vibrated returns to its starting energy, one that gathered defects ends above it, and an end below it is a lower structure or distortion that this box can hold. The framework counts as standing if the order's mean over the atoms is over 0.2 and some element's is over 0.3.

| T (K) | F order | Si order | Fe order | Se order | Mean order | Relaxed energy (meV/atom) | Relaxed V (Å³/atom) | Atoms off their sites |
| --- | --- | --- | --- | --- | --- | --- | --- | --- |
| 300 | 0.96 | 0.96 | 0.95 | 0.94 | 0.95 | 0.0 | 24.288 | 0 |
| 550 | 0.92 | 0.91 | 0.91 | 0.87 | 0.89 | 0.0 | 24.288 | 8 Se |
| 800 | 0.88 | 0.89 | 0.86 | 0.83 | 0.85 | 0.7 | 24.307 | 0 |
| 1050 | 0.85 | 0.75 | 0.72 | 0.68 | 0.71 | 0.8 | 24.285 | 4 Se |
| 1300 | 0.58 | 0.44 | 0.34 | 0.34 | 0.37 | 38.6 | 25.683 | 14 F, 25 Si, 26 Fe, 92 Se |

The framework stood for 50 ps at 300, 550, 800, 1050 and 1300 K. Relaxed at 0 K, the last frame from 300 K returned to the starting structure. That from 1300 K ended 38.6 meV per atom above the starting structure, with 157 atoms more than 0.7 Å from any starting site of their element, and 800 and 1050 K gave a higher state too. That from 550 K ended level with the starting structure, with 8 atoms more than 0.7 Å from any starting site of their element. At 1300 K a fifth or more of every element ended over 2 Å from its start, as when a layer or chain slides or a part of the box changes its form. Most Si atoms were at some time over 1 Å from their first site at 1050 K, though no D was resolved. Wide swings, groups that turn or tilt, and a few hops can each do that. Most Fe atoms were at some time over 1 Å from their first site at 1050 K, though no D was resolved. Wide swings, groups that turn or tilt, and a few hops can each do that. Se diffused through the standing framework at 1300 K, with D = 4.9 × 10⁻⁶ cm²/s at 1300 K, which may include some of that shift. Se changed place at 1050 K without travelling far, whether by hops, by groups that turn or by a part that slid.

### Thermal motion

The atoms' paths were followed over the last 40 ps of each run.

The mean squared displacement of F, in Å²:

| Time (ps) | 300 K | 550 K | 800 K | 1050 K | 1300 K |
| --- | --- | --- | --- | --- | --- |
| 0.05 | 0.064 | 0.113 | 0.165 | 0.221 | 0.271 |
| 0.10 | 0.138 | 0.244 | 0.358 | 0.471 | 0.576 |
| 0.15 | 0.166 | 0.294 | 0.426 | 0.556 | 0.685 |
| 0.25 | 0.273 | 0.493 | 0.716 | 0.923 | 1.149 |
| 0.45 | 0.292 | 0.569 | 0.865 | 1.163 | 1.616 |
| 0.75 | 0.262 | 0.493 | 0.801 | 1.057 | 1.824 |
| 1.35 | 0.286 | 0.538 | 0.868 | 1.276 | 2.200 |
| 2.30 | 0.265 | 0.485 | 0.829 | 1.257 | 2.402 |
| 4.00 | 0.254 | 0.543 | 0.879 | 1.289 | 2.885 |
| 6.00 | 0.281 | 0.528 | 0.824 | 1.365 | 3.579 |
| 8.00 | 0.255 | 0.508 | 0.856 | 1.246 | 4.122 |
| 10.00 | 0.273 | 0.483 | 0.787 | 1.315 | 4.695 |
| 12.00 | 0.290 | 0.507 | 0.878 | 1.395 | 5.878 |
| 14.00 | 0.235 | 0.524 | 0.963 | 1.575 | 7.057 |
| 16.00 | 0.278 | 0.515 | 0.839 | 1.415 | 8.484 |

The mean squared displacement of Si, in Å²:

| Time (ps) | 300 K | 550 K | 800 K | 1050 K | 1300 K |
| --- | --- | --- | --- | --- | --- |
| 0.05 | 0.024 | 0.046 | 0.067 | 0.093 | 0.119 |
| 0.10 | 0.042 | 0.075 | 0.110 | 0.143 | 0.191 |
| 0.15 | 0.062 | 0.112 | 0.168 | 0.224 | 0.298 |
| 0.25 | 0.083 | 0.151 | 0.225 | 0.299 | 0.415 |
| 0.45 | 0.100 | 0.193 | 0.287 | 0.397 | 0.616 |
| 0.75 | 0.114 | 0.224 | 0.350 | 0.483 | 0.810 |
| 1.35 | 0.122 | 0.233 | 0.400 | 0.619 | 1.097 |
| 2.30 | 0.106 | 0.216 | 0.399 | 0.649 | 1.271 |
| 4.00 | 0.096 | 0.233 | 0.452 | 0.764 | 1.646 |
| 6.00 | 0.115 | 0.231 | 0.442 | 0.804 | 2.020 |
| 8.00 | 0.107 | 0.217 | 0.410 | 0.775 | 2.492 |
| 10.00 | 0.112 | 0.205 | 0.407 | 0.817 | 2.968 |
| 12.00 | 0.110 | 0.217 | 0.448 | 0.870 | 3.441 |
| 14.00 | 0.100 | 0.218 | 0.442 | 1.016 | 3.984 |
| 16.00 | 0.112 | 0.229 | 0.423 | 1.116 | 4.486 |

The mean squared displacement of Fe, in Å²:

| Time (ps) | 300 K | 550 K | 800 K | 1050 K | 1300 K |
| --- | --- | --- | --- | --- | --- |
| 0.05 | 0.028 | 0.051 | 0.075 | 0.098 | 0.126 |
| 0.10 | 0.069 | 0.127 | 0.192 | 0.258 | 0.338 |
| 0.15 | 0.090 | 0.169 | 0.265 | 0.370 | 0.522 |
| 0.25 | 0.119 | 0.226 | 0.356 | 0.519 | 0.832 |
| 0.45 | 0.128 | 0.256 | 0.405 | 0.628 | 1.166 |
| 0.75 | 0.129 | 0.262 | 0.435 | 0.704 | 1.474 |
| 1.35 | 0.144 | 0.285 | 0.499 | 0.847 | 1.967 |
| 2.30 | 0.131 | 0.276 | 0.516 | 0.916 | 2.394 |
| 4.00 | 0.124 | 0.291 | 0.566 | 1.020 | 3.236 |
| 6.00 | 0.141 | 0.281 | 0.586 | 1.106 | 4.099 |
| 8.00 | 0.131 | 0.285 | 0.522 | 1.076 | 5.088 |
| 10.00 | 0.141 | 0.265 | 0.557 | 1.120 | 5.869 |
| 12.00 | 0.138 | 0.282 | 0.571 | 1.186 | 6.845 |
| 14.00 | 0.131 | 0.282 | 0.549 | 1.283 | 7.445 |
| 16.00 | 0.139 | 0.286 | 0.519 | 1.471 | 8.190 |

The mean squared displacement of Se, in Å²:

| Time (ps) | 300 K | 550 K | 800 K | 1050 K | 1300 K |
| --- | --- | --- | --- | --- | --- |
| 0.05 | 0.020 | 0.036 | 0.054 | 0.071 | 0.090 |
| 0.10 | 0.055 | 0.099 | 0.149 | 0.197 | 0.255 |
| 0.15 | 0.082 | 0.147 | 0.223 | 0.299 | 0.402 |
| 0.25 | 0.111 | 0.203 | 0.310 | 0.424 | 0.620 |
| 0.45 | 0.129 | 0.247 | 0.376 | 0.547 | 0.895 |
| 0.75 | 0.142 | 0.273 | 0.428 | 0.631 | 1.148 |
| 1.35 | 0.157 | 0.288 | 0.490 | 0.780 | 1.511 |
| 2.30 | 0.137 | 0.264 | 0.490 | 0.806 | 1.812 |
| 4.00 | 0.128 | 0.287 | 0.540 | 0.932 | 2.395 |
| 6.00 | 0.147 | 0.278 | 0.537 | 0.986 | 3.022 |
| 8.00 | 0.140 | 0.277 | 0.495 | 0.943 | 3.657 |
| 10.00 | 0.142 | 0.254 | 0.502 | 1.028 | 4.227 |
| 12.00 | 0.140 | 0.268 | 0.533 | 1.098 | 4.848 |
| 14.00 | 0.132 | 0.278 | 0.524 | 1.241 | 5.402 |
| 16.00 | 0.142 | 0.283 | 0.501 | 1.400 | 5.922 |

U is the variance of an atom's position along one direction, for the atoms that kept to one site, with their mean position over each picosecond within 1 Å of it, and B = 8π²U is the thermal factor that diffraction would measure. Their errors are from the scatter among copies of one site, and from how far the run was off its temperature, and are doubled, since the copies don't move independently. The counts and the furthest move compare an atom's mean position in the last picosecond with that in the first, so they leave out vibration and fast turning. D is a sixth of the slope of the mean squared displacement, between a tenth and four tenths of the run. It is resolved if it's over three times its error, from resampling the atoms, and ten atoms went beyond 2 Å, or if it's over twice its error and five went beyond 6 Å. The element then diffuses if two went beyond 6 Å, and otherwise D is an upper limit. Short of that, it changes place if any atom went beyond 2 Å, and strays if over a quarter of its atoms didn't keep to one site. Otherwise it vibrates, off its site if half its atoms ended over 0.5 Å from any. The box counts as shifted if a fifth of every element went beyond 2 Å, or lay off its sites once relaxed (half, if that changed the energy by over 1.5 meV per atom). U and B are then upper limits, and only an element that went half as far again as any other gets a D.

| T (K) | Element | Atoms | Kept one site | Median from a site (Å) | U (Å²) | B (Å²) | Over 2 Å | Over 6 Å | Furthest (Å) | D (cm²/s) | Verdict |
| --- | --- | --- | --- | --- | --- | --- | --- | --- | --- | --- | --- |
| 300 | F | 16 | 16 | 0.16 | 0.0428 ± 0.0020 | 3.38 ± 0.16 | 0 | 0 | 0.4 | not resolved | vibrates |
| 300 | Si | 64 | 64 | 0.13 | 0.0176 ± 0.0003 | 1.39 ± 0.02 | 0 | 0 | 0.5 | not resolved | vibrates |
| 300 | Fe | 48 | 48 | 0.14 | 0.0216 ± 0.0004 | 1.71 ± 0.03 | 0 | 0 | 0.5 | not resolved | vibrates |
| 300 | Se | 192 | 190 | 0.15 | 0.0225 ± 0.0003 | 1.77 ± 0.02 | 0 | 0 | 0.7 | not resolved | vibrates |
| 550 | F | 16 | 16 | 0.23 | 0.0832 ± 0.0037 | 6.57 ± 0.29 | 0 | 0 | 0.4 | not resolved | vibrates |
| 550 | Si | 64 | 64 | 0.13 | 0.0356 ± 0.0008 | 2.81 ± 0.06 | 0 | 0 | 0.3 | not resolved | vibrates |
| 550 | Fe | 48 | 46 | 0.14 | 0.0432 ± 0.0011 | 3.41 ± 0.09 | 0 | 0 | 0.4 | not resolved | vibrates |
| 550 | Se | 192 | 184 | 0.14 | 0.0429 ± 0.0006 | 3.38 ± 0.05 | 0 | 0 | 0.6 | not resolved | vibrates |
| 800 | F | 16 | 12 | 0.21 | 0.1267 ± 0.0031 | 10.00 ± 0.25 | 0 | 0 | 1.1 | not resolved | vibrates |
| 800 | Si | 64 | 48 | 0.16 | 0.0535 ± 0.0007 | 4.22 ± 0.06 | 0 | 0 | 1.1 | not resolved | vibrates |
| 800 | Fe | 48 | 34 | 0.15 | 0.0696 ± 0.0012 | 5.49 ± 0.10 | 0 | 0 | 1.5 | not resolved | strays |
| 800 | Se | 192 | 134 | 0.19 | 0.0635 ± 0.0006 | 5.01 ± 0.05 | 0 | 0 | 1.5 | not resolved | strays |
| 1050 | F | 16 | 8 | 0.55 | 0.1535 ± 0.0111 | 12.12 ± 0.88 | 0 | 0 | 0.8 | not resolved | strays |
| 1050 | Si | 64 | 31 | 0.45 | 0.0693 ± 0.0019 | 5.47 ± 0.15 | 4 | 0 | 2.9 | not resolved | changes place |
| 1050 | Fe | 48 | 16 | 0.47 | 0.0861 ± 0.0037 | 6.80 ± 0.29 | 4 | 0 | 2.8 | not resolved | changes place |
| 1050 | Se | 192 | 76 | 0.47 | 0.0814 ± 0.0016 | 6.43 ± 0.13 | 16 | 0 | 3.4 | at most 6.16e-7 ± 1.18e-7 | changes place |
| 1300 | F | 16 | 0 | 1.20 | none | none | 9 | 4 | 7.5 | not given | box shifted |
| 1300 | Si | 64 | 5 | 0.70 | at most 0.1165 | at most 9.20 | 28 | 4 | 8.2 | not given | box shifted |
| 1300 | Fe | 48 | 2 | 1.23 | none | none | 24 | 4 | 7.1 | not given | box shifted |
| 1300 | Se | 192 | 11 | 0.75 | at most 0.1339 | at most 10.57 | 89 | 13 | 15.2 | 4.92e-6 ± 6.18e-7 | diffuses |

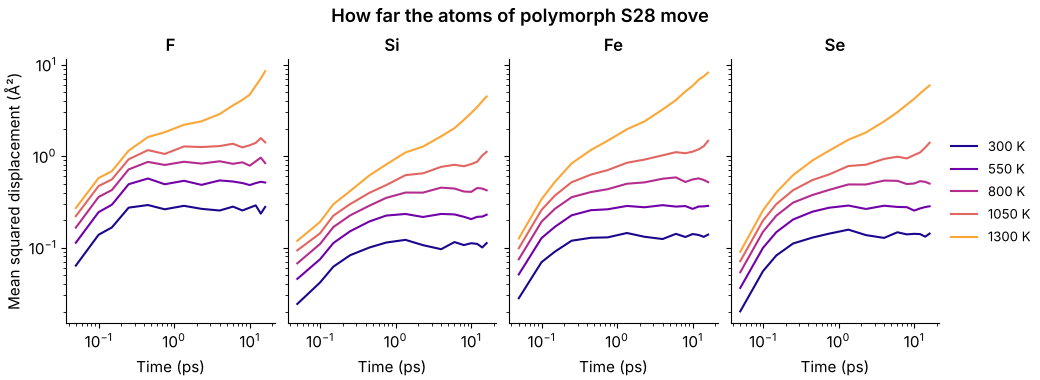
Each element's mean squared displacement against time in polymorph S28, with no defects put in. A level line is bounded motion, such as vibration or a group's turning, and one that keeps rising is hopping, diffusion or the sliding of layers or chains.

### Radial distributions

g(r) is the density of one element's atoms at a distance r from another's, over their mean density. It was gathered in the mean cell in steps of 0.05 Å, and is printed in steps of 0.1 Å from the first that isn't empty.

At 300 K:

| r (Å) | F–F | F–Si | F–Fe | F–Se | Si–Si | Si–Fe | Si–Se | Fe–Fe | Fe–Se | Se–Se |
| --- | --- | --- | --- | --- | --- | --- | --- | --- | --- | --- |
| 1.55 | 0 | 28.05 | 0 | 0 | 0 | 0 | 0 | 0 | 0 | 0 |
| 1.65 | 0 | 11.12 | 0 | 0 | 0 | 0 | 0 | 0 | 0 | 0 |
| 1.75 | 0 | 0 | 0 | 0 | 0 | 0 | 0 | 0 | 0 | 0 |
| 1.85 | 0 | 0 | 0 | 0 | 0 | 0 | 0 | 0 | 0 | 0 |
| 1.95 | 0 | 0 | 0 | 0 | 0 | 0 | 0 | 0 | 0 | 0 |
| 2.05 | 0 | 0 | 0 | 0 | 0 | 0 | 0.01 | 0 | 0 | 0 |
| 2.15 | 0 | 0 | 0 | 0 | 0 | 0 | 2.47 | 0 | 0 | 0 |
| 2.25 | 0 | 0 | 0 | 0 | 0 | 0 | 10.97 | 0 | 0.03 | 0.14 |
| 2.35 | 0 | 0 | 0 | 0 | 0 | 0 | 8.67 | 0 | 0.71 | 0.67 |
| 2.45 | 0 | 0 | 0 | 0 | 0 | 0 | 1.29 | 0 | 4.15 | 0.17 |
| 2.55 | 0 | 0 | 0 | 0 | 0 | 0 | 0.06 | 0 | 8.75 | 0.01 |
| 2.65 | 0 | 0 | 0 | 0 | 0 | 0 | 0 | 0 | 6.97 | 0 |
| 2.75 | 0.39 | 0 | 0 | 0 | 0 | 0.01 | 0 | 0 | 3.46 | 0 |
| 2.85 | 0.62 | 0 | 0 | 0.01 | 0 | 0.02 | 0 | 0 | 1.43 | 0.01 |
| 2.95 | 0.90 | 0 | 0 | 0.16 | 0 | 0.26 | 0 | 0 | 0.79 | 0.04 |
| 3.05 | 2.22 | 0 | 0 | 1.33 | 0 | 1.46 | 0 | 0.01 | 0.43 | 0.09 |
| 3.15 | 3.28 | 0 | 0 | 3.85 | 0 | 4.35 | 0 | 0.03 | 0.27 | 0.15 |
| 3.25 | 6.90 | 0.03 | 0 | 3.88 | 0.01 | 7.52 | 0 | 0.25 | 0.24 | 0.28 |
| 3.35 | 6.82 | 0.09 | 0 | 1.94 | 0.39 | 6.46 | 0.01 | 1.28 | 0.21 | 0.73 |
| 3.45 | 7.20 | 0.27 | 0 | 1.33 | 2.89 | 4.29 | 0.05 | 4.25 | 0.25 | 1.79 |
| 3.55 | 8.76 | 0.65 | 0 | 1.41 | 6.65 | 2.24 | 0.22 | 6.46 | 0.31 | 3.16 |
| 3.65 | 7.56 | 1.10 | 0 | 1.25 | 4.51 | 1.07 | 0.27 | 5.49 | 0.27 | 4.17 |
| 3.75 | 6.73 | 2.07 | 0 | 1.23 | 0.92 | 0.49 | 0.19 | 2.34 | 0.27 | 4.43 |
| 3.85 | 5.38 | 2.67 | 0 | 0.98 | 0.06 | 0.44 | 0.26 | 0.43 | 0.20 | 3.35 |
| 3.95 | 2.58 | 2.48 | 0 | 0.73 | 0.01 | 0.58 | 0.70 | 0.03 | 0.19 | 2.25 |
| 4.05 | 1.68 | 2.12 | 0.01 | 0.67 | 0 | 0.85 | 1.64 | 0 | 0.31 | 1.51 |
| 4.15 | 0.80 | 1.74 | 0.04 | 0.52 | 0 | 0.91 | 2.51 | 0.01 | 0.56 | 0.95 |
| 4.25 | 0.49 | 1.59 | 0.37 | 0.43 | 0 | 0.60 | 2.60 | 0.10 | 0.87 | 0.61 |
| 4.35 | 0.21 | 1.33 | 1.11 | 0.36 | 0 | 0.30 | 1.85 | 0.24 | 1.20 | 0.39 |
| 4.45 | 0.10 | 1.19 | 2.51 | 0.50 | 0 | 0.14 | 1.07 | 0.55 | 1.56 | 0.30 |
| 4.55 | 0.10 | 1.10 | 3.76 | 0.67 | 0 | 0.05 | 0.65 | 0.60 | 1.46 | 0.24 |
| 4.65 | 0 | 0.82 | 3.27 | 0.83 | 0.01 | 0.01 | 0.54 | 0.34 | 1.19 | 0.26 |
| 4.75 | 0 | 0.52 | 2.17 | 1.00 | 0.05 | 0.03 | 0.51 | 0.18 | 0.91 | 0.31 |
| 4.85 | 0 | 0.36 | 1.26 | 1.17 | 0.18 | 0.11 | 0.59 | 0.08 | 0.82 | 0.38 |
| 4.95 | 0 | 0.22 | 1.20 | 1.16 | 0.43 | 0.24 | 0.61 | 0.01 | 0.78 | 0.55 |
| 5.05 | 0 | 0.14 | 1.27 | 1.07 | 0.67 | 0.36 | 0.66 | 0 | 0.88 | 0.76 |
| 5.15 | 0 | 0.18 | 1.45 | 0.89 | 0.65 | 0.50 | 0.69 | 0.02 | 0.98 | 0.95 |
| 5.25 | 0 | 0.29 | 1.61 | 0.70 | 0.63 | 0.54 | 0.83 | 0.09 | 0.90 | 1.01 |
| 5.35 | 0 | 0.51 | 1.78 | 0.61 | 0.70 | 0.58 | 1.43 | 0.17 | 0.74 | 0.91 |
| 5.45 | 0 | 0.77 | 1.67 | 0.52 | 0.81 | 0.58 | 2.25 | 0.44 | 0.87 | 0.75 |
| 5.55 | 0 | 0.93 | 1.50 | 0.58 | 0.67 | 0.64 | 2.67 | 0.67 | 1.41 | 0.63 |
| 5.65 | 0 | 1.28 | 1.12 | 0.74 | 0.50 | 0.69 | 2.15 | 0.72 | 1.89 | 0.59 |
| 5.75 | 0 | 0.93 | 0.84 | 0.90 | 0.39 | 0.83 | 1.41 | 0.83 | 1.76 | 0.53 |
| 5.85 | 0 | 0.86 | 0.81 | 0.98 | 0.52 | 1.52 | 1.05 | 0.85 | 1.14 | 0.55 |
| 5.95 | 0 | 0.63 | 0.73 | 1.04 | 0.71 | 2.47 | 0.80 | 0.76 | 0.87 | 0.58 |

At 550 K:

| r (Å) | F–F | F–Si | F–Fe | F–Se | Si–Si | Si–Fe | Si–Se | Fe–Fe | Fe–Se | Se–Se |
| --- | --- | --- | --- | --- | --- | --- | --- | --- | --- | --- |
| 1.45 | 0 | 0.40 | 0 | 0 | 0 | 0 | 0 | 0 | 0 | 0 |
| 1.55 | 0 | 25.51 | 0 | 0 | 0 | 0 | 0 | 0 | 0 | 0 |
| 1.65 | 0 | 13.26 | 0 | 0 | 0 | 0 | 0 | 0 | 0 | 0 |
| 1.75 | 0 | 0.29 | 0 | 0 | 0 | 0 | 0 | 0 | 0 | 0 |
| 1.85 | 0 | 0 | 0 | 0 | 0 | 0 | 0 | 0 | 0 | 0 |
| 1.95 | 0 | 0 | 0 | 0 | 0 | 0 | 0 | 0 | 0 | 0 |
| 2.05 | 0 | 0 | 0 | 0 | 0 | 0 | 0.10 | 0 | 0 | 0 |
| 2.15 | 0 | 0 | 0 | 0 | 0 | 0 | 3.13 | 0 | 0 | 0 |
| 2.25 | 0 | 0 | 0 | 0 | 0 | 0 | 9.75 | 0 | 0.15 | 0.18 |
| 2.35 | 0 | 0 | 0 | 0 | 0 | 0 | 8.02 | 0 | 1.31 | 0.48 |
| 2.45 | 0 | 0 | 0 | 0 | 0 | 0 | 2.26 | 0 | 4.61 | 0.26 |
| 2.55 | 0.15 | 0 | 0 | 0 | 0 | 0 | 0.27 | 0 | 7.32 | 0.06 |
| 2.65 | 0.57 | 0 | 0 | 0 | 0 | 0 | 0.03 | 0 | 5.91 | 0.01 |
| 2.75 | 1.04 | 0 | 0 | 0.01 | 0 | 0.03 | 0 | 0 | 3.52 | 0.02 |
| 2.85 | 1.46 | 0 | 0 | 0.06 | 0 | 0.13 | 0 | 0.01 | 1.98 | 0.02 |
| 2.95 | 2.16 | 0 | 0 | 0.60 | 0 | 0.63 | 0 | 0 | 1.01 | 0.05 |
| 3.05 | 2.46 | 0.01 | 0 | 1.84 | 0 | 1.83 | 0 | 0.05 | 0.62 | 0.11 |
| 3.15 | 4.20 | 0 | 0 | 3.39 | 0.02 | 4.31 | 0 | 0.26 | 0.39 | 0.21 |
| 3.25 | 4.80 | 0.07 | 0 | 3.55 | 0.18 | 5.69 | 0 | 0.80 | 0.31 | 0.46 |
| 3.35 | 5.59 | 0.22 | 0 | 2.17 | 1.00 | 5.85 | 0.02 | 2.17 | 0.26 | 0.98 |
| 3.45 | 7.68 | 0.45 | 0 | 1.48 | 3.26 | 4.55 | 0.08 | 3.82 | 0.25 | 1.83 |
| 3.55 | 7.72 | 0.84 | 0 | 1.14 | 4.60 | 2.62 | 0.19 | 4.69 | 0.28 | 2.89 |
| 3.65 | 6.48 | 1.40 | 0 | 0.97 | 4.19 | 1.62 | 0.25 | 4.38 | 0.30 | 3.74 |
| 3.75 | 5.29 | 1.76 | 0 | 0.98 | 1.85 | 0.80 | 0.29 | 2.83 | 0.29 | 3.93 |
| 3.85 | 4.83 | 2.13 | 0.01 | 0.93 | 0.38 | 0.62 | 0.45 | 1.19 | 0.28 | 3.24 |
| 3.95 | 2.92 | 2.54 | 0.02 | 0.80 | 0.06 | 0.63 | 0.88 | 0.36 | 0.27 | 2.28 |
| 4.05 | 2.61 | 2.02 | 0.04 | 0.68 | 0.01 | 0.66 | 1.55 | 0.16 | 0.36 | 1.54 |
| 4.15 | 1.16 | 1.69 | 0.20 | 0.60 | 0 | 0.72 | 2.06 | 0.06 | 0.54 | 1.09 |
| 4.25 | 0.88 | 1.44 | 0.57 | 0.67 | 0 | 0.61 | 2.17 | 0.10 | 0.89 | 0.74 |
| 4.35 | 0.37 | 1.12 | 1.41 | 0.58 | 0 | 0.37 | 1.75 | 0.30 | 1.09 | 0.55 |
| 4.45 | 0.65 | 1.00 | 2.59 | 0.57 | 0 | 0.22 | 1.29 | 0.42 | 1.28 | 0.40 |
| 4.55 | 0.19 | 0.89 | 3.22 | 0.69 | 0.01 | 0.14 | 0.90 | 0.42 | 1.32 | 0.36 |
| 4.65 | 0.14 | 0.78 | 2.72 | 0.86 | 0.03 | 0.07 | 0.65 | 0.29 | 1.20 | 0.35 |
| 4.75 | 0 | 0.65 | 2.40 | 0.91 | 0.08 | 0.08 | 0.59 | 0.27 | 0.98 | 0.38 |
| 4.85 | 0.04 | 0.51 | 1.89 | 0.97 | 0.21 | 0.14 | 0.58 | 0.14 | 0.87 | 0.44 |
| 4.95 | 0 | 0.42 | 1.42 | 0.98 | 0.29 | 0.22 | 0.58 | 0.11 | 0.81 | 0.56 |
| 5.05 | 0 | 0.39 | 1.36 | 0.90 | 0.42 | 0.31 | 0.65 | 0.05 | 0.84 | 0.74 |
| 5.15 | 0 | 0.55 | 1.28 | 0.77 | 0.55 | 0.47 | 0.72 | 0.12 | 0.88 | 0.82 |
| 5.25 | 0 | 0.54 | 1.48 | 0.73 | 0.59 | 0.45 | 0.91 | 0.10 | 0.96 | 0.85 |
| 5.35 | 0 | 0.66 | 1.40 | 0.65 | 0.72 | 0.56 | 1.42 | 0.23 | 0.99 | 0.84 |
| 5.45 | 0 | 0.85 | 1.63 | 0.67 | 0.79 | 0.56 | 1.97 | 0.45 | 1.09 | 0.73 |
| 5.55 | 0 | 0.89 | 1.22 | 0.76 | 0.74 | 0.65 | 2.30 | 0.53 | 1.38 | 0.70 |
| 5.65 | 0 | 0.96 | 1.08 | 0.82 | 0.73 | 0.74 | 2.05 | 0.73 | 1.63 | 0.60 |
| 5.75 | 0 | 0.76 | 1.04 | 0.98 | 0.65 | 1.01 | 1.54 | 0.71 | 1.53 | 0.62 |
| 5.85 | 0 | 0.79 | 0.91 | 0.97 | 0.61 | 1.64 | 1.14 | 0.84 | 1.31 | 0.63 |
| 5.95 | 0.06 | 0.67 | 0.93 | 1.12 | 0.65 | 2.17 | 0.84 | 0.86 | 1.01 | 0.70 |

At 800 K:

| r (Å) | F–F | F–Si | F–Fe | F–Se | Si–Si | Si–Fe | Si–Se | Fe–Fe | Fe–Se | Se–Se |
| --- | --- | --- | --- | --- | --- | --- | --- | --- | --- | --- |
| 1.45 | 0 | 0.52 | 0 | 0 | 0 | 0 | 0 | 0 | 0 | 0 |
| 1.55 | 0 | 22.98 | 0 | 0 | 0 | 0 | 0 | 0 | 0 | 0 |
| 1.65 | 0 | 15.87 | 0 | 0 | 0 | 0 | 0 | 0 | 0 | 0 |
| 1.75 | 0 | 0.55 | 0 | 0 | 0 | 0 | 0 | 0 | 0 | 0 |
| 1.85 | 0 | 0 | 0 | 0 | 0 | 0 | 0 | 0 | 0 | 0 |
| 1.95 | 0 | 0 | 0 | 0 | 0 | 0 | 0 | 0 | 0 | 0 |
| 2.05 | 0 | 0 | 0 | 0 | 0 | 0 | 0.27 | 0 | 0 | 0 |
| 2.15 | 0 | 0 | 0 | 0 | 0 | 0 | 3.45 | 0 | 0 | 0.01 |
| 2.25 | 0 | 0 | 0 | 0 | 0 | 0 | 9.08 | 0 | 0.33 | 0.29 |
| 2.35 | 0.18 | 0 | 0 | 0 | 0 | 0 | 7.45 | 0 | 1.84 | 0.38 |
| 2.45 | 0 | 0 | 0 | 0 | 0 | 0 | 2.91 | 0 | 4.78 | 0.25 |
| 2.55 | 0.16 | 0 | 0 | 0 | 0 | 0 | 0.62 | 0 | 6.32 | 0.09 |
| 2.65 | 0.86 | 0 | 0 | 0.02 | 0 | 0.03 | 0.09 | 0 | 5.49 | 0.03 |
| 2.75 | 2.00 | 0 | 0 | 0.04 | 0 | 0.08 | 0.01 | 0 | 3.50 | 0.03 |
| 2.85 | 1.86 | 0 | 0 | 0.14 | 0 | 0.31 | 0 | 0.10 | 2.04 | 0.04 |
| 2.95 | 2.68 | 0.01 | 0 | 0.80 | 0.01 | 0.98 | 0 | 0.08 | 1.20 | 0.07 |
| 3.05 | 3.91 | 0.05 | 0 | 1.89 | 0.01 | 2.27 | 0 | 0.29 | 0.77 | 0.15 |
| 3.15 | 5.11 | 0.10 | 0 | 2.95 | 0.09 | 3.58 | 0 | 0.63 | 0.52 | 0.29 |
| 3.25 | 4.49 | 0.19 | 0 | 2.96 | 0.36 | 4.92 | 0.01 | 1.23 | 0.42 | 0.53 |
| 3.35 | 5.94 | 0.45 | 0 | 2.17 | 1.32 | 5.36 | 0.04 | 2.37 | 0.34 | 1.07 |
| 3.45 | 5.37 | 0.64 | 0 | 1.60 | 2.81 | 4.21 | 0.12 | 2.86 | 0.36 | 1.83 |
| 3.55 | 6.11 | 0.93 | 0 | 1.20 | 4.09 | 3.05 | 0.18 | 3.85 | 0.28 | 2.72 |
| 3.65 | 6.00 | 1.37 | 0 | 1.05 | 3.59 | 1.86 | 0.30 | 3.51 | 0.29 | 3.46 |
| 3.75 | 4.25 | 1.74 | 0 | 1.02 | 2.23 | 1.23 | 0.40 | 2.69 | 0.28 | 3.52 |
| 3.85 | 3.68 | 1.66 | 0 | 0.93 | 0.90 | 0.88 | 0.59 | 1.73 | 0.33 | 3.04 |
| 3.95 | 2.86 | 2.03 | 0.02 | 0.86 | 0.26 | 0.65 | 0.95 | 0.99 | 0.36 | 2.36 |
| 4.05 | 3.58 | 1.85 | 0.18 | 0.70 | 0.06 | 0.75 | 1.34 | 0.39 | 0.44 | 1.67 |
| 4.15 | 1.76 | 1.83 | 0.32 | 0.67 | 0 | 0.68 | 1.67 | 0.22 | 0.60 | 1.17 |
| 4.25 | 1.51 | 1.39 | 0.80 | 0.71 | 0 | 0.60 | 1.79 | 0.17 | 0.78 | 0.90 |
| 4.35 | 0.75 | 1.12 | 1.46 | 0.57 | 0 | 0.43 | 1.67 | 0.30 | 0.97 | 0.67 |
| 4.45 | 0.67 | 1.10 | 1.98 | 0.65 | 0.01 | 0.28 | 1.33 | 0.28 | 1.12 | 0.54 |
| 4.55 | 0.44 | 0.81 | 2.26 | 0.78 | 0.01 | 0.16 | 1.04 | 0.48 | 1.20 | 0.42 |
| 4.65 | 0.37 | 0.81 | 2.49 | 0.76 | 0.06 | 0.11 | 0.76 | 0.35 | 1.15 | 0.40 |
| 4.75 | 0.09 | 0.71 | 2.41 | 0.86 | 0.11 | 0.13 | 0.71 | 0.24 | 1.04 | 0.41 |
| 4.85 | 0.13 | 0.63 | 1.91 | 0.85 | 0.23 | 0.17 | 0.64 | 0.23 | 0.94 | 0.48 |
| 4.95 | 0 | 0.50 | 1.65 | 0.95 | 0.29 | 0.19 | 0.62 | 0.08 | 0.91 | 0.58 |
| 5.05 | 0 | 0.48 | 1.30 | 0.84 | 0.41 | 0.29 | 0.68 | 0.12 | 0.90 | 0.68 |
| 5.15 | 0 | 0.35 | 1.27 | 0.80 | 0.53 | 0.38 | 0.80 | 0.11 | 0.93 | 0.77 |
| 5.25 | 0 | 0.42 | 1.20 | 0.83 | 0.58 | 0.52 | 1.07 | 0.19 | 0.95 | 0.80 |
| 5.35 | 0.04 | 0.57 | 1.17 | 0.63 | 0.66 | 0.51 | 1.36 | 0.31 | 1.12 | 0.77 |
| 5.45 | 0 | 0.69 | 1.24 | 0.76 | 0.71 | 0.63 | 1.80 | 0.38 | 1.17 | 0.73 |
| 5.55 | 0 | 0.62 | 1.26 | 0.74 | 0.73 | 0.68 | 1.99 | 0.49 | 1.25 | 0.70 |
| 5.65 | 0 | 0.83 | 1.26 | 0.91 | 0.64 | 0.83 | 1.93 | 0.71 | 1.43 | 0.66 |
| 5.75 | 0 | 0.89 | 1.26 | 0.93 | 0.59 | 1.14 | 1.55 | 0.69 | 1.36 | 0.62 |
| 5.85 | 0.03 | 0.81 | 1.28 | 0.99 | 0.57 | 1.46 | 1.26 | 0.83 | 1.25 | 0.66 |
| 5.95 | 0.03 | 0.82 | 1.18 | 1.04 | 0.66 | 1.76 | 0.99 | 0.89 | 1.08 | 0.78 |

At 1050 K:

| r (Å) | F–F | F–Si | F–Fe | F–Se | Si–Si | Si–Fe | Si–Se | Fe–Fe | Fe–Se | Se–Se |
| --- | --- | --- | --- | --- | --- | --- | --- | --- | --- | --- |
| 1.45 | 0 | 1.31 | 0 | 0 | 0 | 0 | 0 | 0 | 0 | 0 |
| 1.55 | 0 | 23.81 | 0 | 0 | 0 | 0 | 0 | 0 | 0 | 0 |
| 1.65 | 0 | 15.24 | 0 | 0 | 0 | 0 | 0 | 0 | 0 | 0 |
| 1.75 | 0 | 0.65 | 0 | 0 | 0 | 0 | 0 | 0 | 0 | 0 |
| 1.85 | 0 | 0.04 | 0 | 0 | 0 | 0 | 0 | 0 | 0 | 0 |
| 1.95 | 0 | 0 | 0 | 0 | 0 | 0 | 0.01 | 0 | 0 | 0 |
| 2.05 | 0 | 0 | 0 | 0 | 0 | 0 | 0.39 | 0 | 0 | 0 |
| 2.15 | 0 | 0 | 0 | 0 | 0 | 0 | 3.96 | 0 | 0.06 | 0.04 |
| 2.25 | 0.20 | 0 | 0 | 0 | 0 | 0 | 8.16 | 0 | 0.56 | 0.25 |
| 2.35 | 0 | 0 | 0 | 0 | 0 | 0 | 7.04 | 0 | 2.31 | 0.38 |
| 2.45 | 0.17 | 0 | 0 | 0 | 0 | 0 | 3.33 | 0 | 4.66 | 0.27 |
| 2.55 | 0.48 | 0 | 0 | 0 | 0 | 0 | 1.03 | 0.05 | 5.61 | 0.13 |
| 2.65 | 0.44 | 0 | 0 | 0.04 | 0 | 0.08 | 0.28 | 0.02 | 4.80 | 0.05 |
| 2.75 | 1.63 | 0.02 | 0 | 0.12 | 0 | 0.24 | 0.06 | 0.14 | 3.36 | 0.04 |
| 2.85 | 3.44 | 0.02 | 0 | 0.35 | 0 | 0.61 | 0.01 | 0.11 | 2.26 | 0.05 |
| 2.95 | 2.86 | 0.04 | 0 | 0.96 | 0 | 1.28 | 0.01 | 0.29 | 1.44 | 0.08 |
| 3.05 | 4.12 | 0.04 | 0 | 2.10 | 0.04 | 2.31 | 0.01 | 0.44 | 0.96 | 0.18 |
| 3.15 | 5.73 | 0.16 | 0 | 2.76 | 0.16 | 3.50 | 0.01 | 0.89 | 0.66 | 0.34 |
| 3.25 | 5.59 | 0.20 | 0 | 2.67 | 0.56 | 4.43 | 0.02 | 1.32 | 0.44 | 0.66 |
| 3.35 | 4.43 | 0.43 | 0 | 1.94 | 1.33 | 4.43 | 0.07 | 1.92 | 0.47 | 1.16 |
| 3.45 | 6.09 | 0.88 | 0 | 1.44 | 2.54 | 3.99 | 0.12 | 2.73 | 0.35 | 1.81 |
| 3.55 | 4.18 | 0.96 | 0.01 | 1.08 | 3.52 | 3.12 | 0.19 | 3.10 | 0.39 | 2.49 |
| 3.65 | 4.90 | 1.37 | 0 | 0.83 | 3.50 | 2.25 | 0.33 | 2.87 | 0.32 | 3.10 |
| 3.75 | 4.20 | 1.49 | 0.02 | 0.76 | 2.43 | 1.55 | 0.49 | 2.59 | 0.35 | 3.13 |
| 3.85 | 3.42 | 2.02 | 0.10 | 0.80 | 1.25 | 1.16 | 0.68 | 2.10 | 0.36 | 2.90 |
| 3.95 | 2.72 | 1.66 | 0.17 | 0.84 | 0.47 | 0.86 | 0.95 | 1.16 | 0.42 | 2.37 |
| 4.05 | 2.66 | 1.69 | 0.32 | 0.72 | 0.15 | 0.73 | 1.23 | 0.88 | 0.48 | 1.76 |
| 4.15 | 2.77 | 1.55 | 0.61 | 0.82 | 0.04 | 0.65 | 1.50 | 0.38 | 0.55 | 1.26 |
| 4.25 | 1.38 | 1.21 | 0.91 | 0.78 | 0.01 | 0.54 | 1.55 | 0.33 | 0.78 | 0.98 |
| 4.35 | 1.42 | 1.15 | 1.30 | 0.76 | 0 | 0.49 | 1.54 | 0.26 | 0.89 | 0.79 |
| 4.45 | 1.26 | 1.02 | 2.07 | 0.85 | 0 | 0.36 | 1.29 | 0.27 | 1.02 | 0.65 |
| 4.55 | 0.80 | 0.85 | 2.21 | 0.79 | 0.01 | 0.25 | 1.10 | 0.31 | 1.08 | 0.56 |
| 4.65 | 0.48 | 0.82 | 1.95 | 0.79 | 0.06 | 0.21 | 0.87 | 0.25 | 1.05 | 0.50 |
| 4.75 | 0.14 | 0.68 | 1.80 | 0.82 | 0.09 | 0.19 | 0.69 | 0.29 | 1.05 | 0.53 |
| 4.85 | 0.31 | 0.74 | 1.78 | 0.87 | 0.16 | 0.20 | 0.67 | 0.34 | 1.00 | 0.56 |
| 4.95 | 0.13 | 0.57 | 1.52 | 0.82 | 0.20 | 0.26 | 0.69 | 0.24 | 0.97 | 0.60 |
| 5.05 | 0 | 0.53 | 1.23 | 0.81 | 0.38 | 0.31 | 0.69 | 0.26 | 0.94 | 0.68 |
| 5.15 | 0 | 0.58 | 1.02 | 0.77 | 0.38 | 0.36 | 0.82 | 0.24 | 1.02 | 0.71 |
| 5.25 | 0 | 0.48 | 1.16 | 0.77 | 0.52 | 0.41 | 1.09 | 0.31 | 1.04 | 0.71 |
| 5.35 | 0 | 0.61 | 1.14 | 0.75 | 0.64 | 0.49 | 1.34 | 0.40 | 1.13 | 0.74 |
| 5.45 | 0.03 | 0.61 | 1.20 | 0.78 | 0.68 | 0.52 | 1.64 | 0.50 | 1.17 | 0.71 |
| 5.55 | 0 | 0.62 | 1.12 | 0.81 | 0.69 | 0.61 | 1.82 | 0.52 | 1.31 | 0.70 |
| 5.65 | 0.03 | 0.71 | 1.29 | 0.92 | 0.75 | 0.80 | 1.76 | 0.63 | 1.30 | 0.66 |
| 5.75 | 0.03 | 0.76 | 1.42 | 1.04 | 0.73 | 1.08 | 1.58 | 0.72 | 1.31 | 0.68 |
| 5.85 | 0.03 | 0.76 | 1.05 | 1.05 | 0.64 | 1.38 | 1.26 | 0.71 | 1.18 | 0.70 |
| 5.95 | 0.03 | 0.82 | 1.16 | 1.08 | 0.67 | 1.59 | 1.07 | 0.72 | 1.05 | 0.79 |

At 1300 K:

| r (Å) | F–F | F–Si | F–Fe | F–Se | Si–Si | Si–Fe | Si–Se | Fe–Fe | Fe–Se | Se–Se |
| --- | --- | --- | --- | --- | --- | --- | --- | --- | --- | --- |
| 1.45 | 0 | 1.73 | 0 | 0 | 0 | 0 | 0 | 0 | 0 | 0 |
| 1.55 | 0 | 21.44 | 0 | 0 | 0 | 0 | 0 | 0 | 0 | 0 |
| 1.65 | 0 | 17.37 | 0 | 0 | 0 | 0 | 0 | 0 | 0 | 0 |
| 1.75 | 0 | 1.61 | 0 | 0 | 0 | 0 | 0 | 0 | 0 | 0 |
| 1.85 | 0 | 0.08 | 0 | 0 | 0 | 0 | 0 | 0 | 0 | 0 |
| 1.95 | 0 | 0 | 0 | 0 | 0 | 0 | 0.03 | 0 | 0 | 0 |
| 2.05 | 0 | 0 | 0 | 0 | 0 | 0 | 0.69 | 0 | 0.01 | 0 |
| 2.15 | 0.24 | 0 | 0 | 0 | 0 | 0.01 | 4.07 | 0.03 | 0.26 | 0.03 |
| 2.25 | 0 | 0 | 0 | 0 | 0 | 0.01 | 8.08 | 0.05 | 1.41 | 0.20 |
| 2.35 | 0.20 | 0 | 0.06 | 0 | 0 | 0.01 | 6.99 | 0.13 | 3.22 | 0.38 |
| 2.45 | 0.53 | 0 | 0.06 | 0.01 | 0 | 0.13 | 3.53 | 0.18 | 4.83 | 0.30 |
| 2.55 | 1.98 | 0 | 0 | 0.03 | 0.05 | 0.14 | 1.25 | 0.26 | 4.82 | 0.17 |
| 2.65 | 1.84 | 0 | 0 | 0.11 | 0.13 | 0.32 | 0.38 | 0.41 | 3.64 | 0.09 |
| 2.75 | 3.40 | 0.03 | 0.07 | 0.37 | 0.21 | 0.49 | 0.12 | 0.49 | 2.65 | 0.07 |
| 2.85 | 2.93 | 0.21 | 0.07 | 0.83 | 0.29 | 1.17 | 0.05 | 0.63 | 1.67 | 0.09 |
| 2.95 | 2.97 | 0.23 | 0.10 | 1.56 | 0.38 | 1.53 | 0.04 | 0.83 | 1.15 | 0.14 |
| 3.05 | 3.59 | 0.20 | 0.08 | 2.25 | 0.51 | 1.94 | 0.03 | 0.91 | 0.85 | 0.28 |
| 3.15 | 4.22 | 0.25 | 0.06 | 2.67 | 0.63 | 2.57 | 0.06 | 0.99 | 0.66 | 0.49 |
| 3.25 | 4.48 | 0.50 | 0.15 | 2.74 | 0.77 | 2.80 | 0.10 | 1.43 | 0.52 | 0.80 |
| 3.35 | 3.84 | 0.61 | 0.16 | 2.09 | 1.30 | 2.86 | 0.17 | 1.48 | 0.54 | 1.29 |
| 3.45 | 3.97 | 0.83 | 0.35 | 1.46 | 2.07 | 2.69 | 0.21 | 1.61 | 0.45 | 1.72 |
| 3.55 | 5.02 | 1.13 | 0.23 | 1.13 | 2.22 | 2.38 | 0.34 | 1.50 | 0.42 | 2.26 |
| 3.65 | 2.51 | 1.12 | 0.36 | 0.88 | 2.53 | 2.26 | 0.40 | 1.61 | 0.49 | 2.57 |
| 3.75 | 3.06 | 1.36 | 0.38 | 0.85 | 1.94 | 1.79 | 0.50 | 1.49 | 0.50 | 2.62 |
| 3.85 | 3.04 | 1.31 | 0.49 | 0.75 | 1.41 | 1.65 | 0.66 | 1.49 | 0.53 | 2.46 |
| 3.95 | 1.99 | 1.38 | 0.48 | 0.76 | 0.68 | 1.25 | 0.81 | 1.32 | 0.55 | 2.15 |
| 4.05 | 2.75 | 1.36 | 0.81 | 0.85 | 0.32 | 1.21 | 0.96 | 1.06 | 0.66 | 1.74 |
| 4.15 | 2.62 | 1.29 | 1.04 | 0.73 | 0.16 | 1.02 | 1.05 | 0.96 | 0.73 | 1.39 |
| 4.25 | 1.55 | 1.28 | 1.01 | 0.65 | 0.08 | 0.84 | 1.21 | 0.88 | 0.75 | 1.12 |
| 4.35 | 1.99 | 1.05 | 1.59 | 0.77 | 0.08 | 0.67 | 1.16 | 0.77 | 0.88 | 0.95 |
| 4.45 | 1.25 | 1.00 | 1.69 | 0.77 | 0.08 | 0.56 | 1.16 | 0.64 | 0.95 | 0.81 |
| 4.55 | 1.35 | 0.93 | 1.95 | 0.76 | 0.08 | 0.50 | 1.06 | 0.62 | 0.99 | 0.73 |
| 4.65 | 1.00 | 0.83 | 1.91 | 0.68 | 0.08 | 0.40 | 1.01 | 0.71 | 0.99 | 0.69 |
| 4.75 | 0.66 | 0.82 | 1.61 | 0.73 | 0.16 | 0.39 | 0.98 | 0.66 | 1.01 | 0.66 |
| 4.85 | 0.73 | 0.82 | 1.58 | 0.76 | 0.21 | 0.44 | 0.88 | 0.51 | 1.00 | 0.63 |
| 4.95 | 0.57 | 0.68 | 1.30 | 0.77 | 0.28 | 0.46 | 0.91 | 0.59 | 1.06 | 0.61 |
| 5.05 | 0.38 | 0.94 | 1.28 | 0.75 | 0.35 | 0.47 | 0.94 | 0.57 | 1.07 | 0.64 |
| 5.15 | 0.32 | 0.97 | 1.13 | 0.75 | 0.38 | 0.50 | 0.98 | 0.48 | 1.10 | 0.67 |
| 5.25 | 0.35 | 0.85 | 1.28 | 0.75 | 0.53 | 0.58 | 1.09 | 0.48 | 1.17 | 0.66 |
| 5.35 | 0.26 | 0.74 | 1.00 | 0.82 | 0.61 | 0.61 | 1.24 | 0.52 | 1.14 | 0.67 |
| 5.45 | 0.33 | 0.89 | 1.10 | 0.82 | 0.66 | 0.66 | 1.36 | 0.50 | 1.16 | 0.72 |
| 5.55 | 0.21 | 0.87 | 1.05 | 0.92 | 0.78 | 0.78 | 1.43 | 0.61 | 1.20 | 0.70 |
| 5.65 | 0.17 | 0.88 | 0.85 | 1.01 | 0.83 | 0.91 | 1.46 | 0.61 | 1.20 | 0.73 |
| 5.75 | 0.20 | 0.91 | 0.96 | 1.01 | 0.92 | 1.05 | 1.32 | 0.64 | 1.20 | 0.79 |
| 5.85 | 0.28 | 0.86 | 0.99 | 1.05 | 0.92 | 1.16 | 1.25 | 0.73 | 1.12 | 0.85 |
| 5.95 | 0.24 | 0.79 | 0.97 | 1.14 | 1.05 | 1.28 | 1.09 | 0.68 | 1.09 | 0.89 |

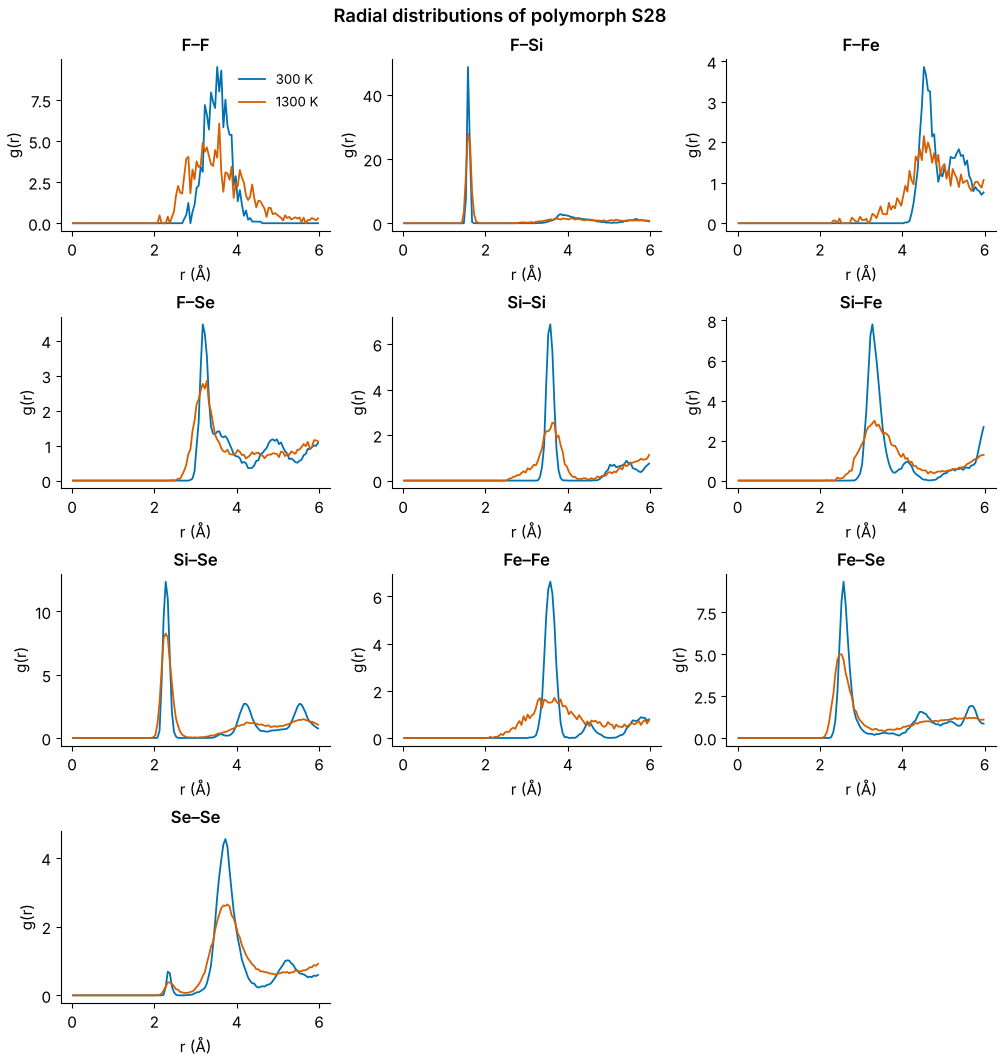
The radial distribution of each pair of elements in polymorph S28, at 300 and 1300 K.

The number of neighbours is the integral of 4πr²ρ g(r) out to the minimum after the first peak, on the finer steps. A peak under 0.8 doesn't count, and a pair is left out unless g(r), smoothed, then falls to under 1 and under 0.6 of the peak within the range gathered.

| T (K) | Pair | Peak (Å) | Height | Minimum (Å) | Of the second round the first | Of the first round the second |
| --- | --- | --- | --- | --- | --- | --- |
| 300 | F–F | 3.53 | 9.5 | 4.75 | 2.00 | 2.00 |
| 550 | F–F | 3.43 | 8.0 | 5.05 | 2.00 | 2.00 |
| 800 | F–F | 3.38 | 6.7 | 5.05 | 2.00 | 2.00 |
| 1050 | F–F | 3.18 | 6.6 | 5.15 | 2.00 | 2.00 |
| 300 | F–Si | 1.58 | 48.6 | 1.85 | 1.00 | 0.25 |
| 550 | F–Si | 1.58 | 36.5 | 1.90 | 1.00 | 0.25 |
| 800 | F–Si | 1.58 | 31.5 | 1.90 | 1.00 | 0.25 |
| 1050 | F–Si | 1.58 | 30.4 | 2.05 | 1.00 | 0.25 |
| 1300 | F–Si | 1.58 | 27.9 | 2.00 | 1.00 | 0.25 |
| 1300 | F–Fe | 4.53 | 2.2 | 5.70 | 3.89 | 1.30 |
| 300 | F–Se | 3.18 | 4.5 | 4.35 | 7.29 | 0.61 |
| 550 | F–Se | 3.23 | 3.9 | 4.45 | 7.67 | 0.64 |
| 800 | F–Se | 3.18 | 3.3 | 4.40 | 7.34 | 0.61 |
| 1050 | F–Se | 3.18 | 2.9 | 4.05 | 5.57 | 0.46 |
| 1300 | F–Se | 3.28 | 2.9 | 4.25 | 6.54 | 0.55 |
| 300 | Si–Si | 3.58 | 6.9 | 4.15 | 2.00 | 2.00 |
| 550 | Si–Si | 3.62 | 4.9 | 4.30 | 2.00 | 2.00 |
| 800 | Si–Si | 3.58 | 4.3 | 4.25 | 2.00 | 2.00 |
| 1050 | Si–Si | 3.58 | 3.7 | 4.40 | 2.00 | 2.00 |
| 1300 | Si–Si | 3.62 | 2.5 | 4.55 | 1.86 | 1.86 |
| 300 | Si–Fe | 3.28 | 7.8 | 4.70 | 2.88 | 3.83 |
| 550 | Si–Fe | 3.33 | 6.2 | 4.70 | 2.88 | 3.84 |
| 800 | Si–Fe | 3.33 | 5.8 | 4.70 | 2.88 | 3.84 |
| 1050 | Si–Fe | 3.23 | 4.6 | 4.80 | 2.93 | 3.90 |
| 1300 | Si–Fe | 3.33 | 3.0 | 4.75 | 2.77 | 3.69 |
| 300 | Si–Se | 2.27 | 12.4 | 2.75 | 3.75 | 1.25 |
| 550 | Si–Se | 2.27 | 11.1 | 2.90 | 3.75 | 1.25 |
| 800 | Si–Se | 2.27 | 9.8 | 3.05 | 3.75 | 1.25 |
| 1050 | Si–Se | 2.27 | 8.8 | 3.00 | 3.75 | 1.25 |
| 1300 | Si–Se | 2.27 | 8.3 | 3.00 | 3.76 | 1.25 |
| 300 | Fe–Fe | 3.58 | 6.6 | 5.05 | 2.33 | 2.33 |
| 550 | Fe–Fe | 3.58 | 4.9 | 5.05 | 2.33 | 2.33 |
| 800 | Fe–Fe | 3.58 | 3.9 | 5.05 | 2.33 | 2.33 |
| 1050 | Fe–Fe | 3.58 | 3.2 | 5.00 | 2.31 | 2.31 |
| 1300 | Fe–Fe | 3.68 | 1.7 | 5.25 | 2.62 | 2.62 |
| 300 | Fe–Se | 2.58 | 9.3 | 3.90 | 6.35 | 1.59 |
| 550 | Fe–Se | 2.58 | 7.6 | 3.45 | 5.85 | 1.46 |
| 800 | Fe–Se | 2.53 | 6.3 | 3.65 | 6.04 | 1.51 |
| 1050 | Fe–Se | 2.53 | 5.6 | 3.70 | 6.05 | 1.51 |
| 1300 | Fe–Se | 2.53 | 5.0 | 3.55 | 5.29 | 1.32 |
| 300 | Se–Se | 3.73 | 4.5 | 4.60 | 10.77 | 10.77 |
| 550 | Se–Se | 3.73 | 4.0 | 4.65 | 10.85 | 10.85 |
| 800 | Se–Se | 3.68 | 3.6 | 4.70 | 10.88 | 10.88 |
| 1050 | Se–Se | 3.68 | 3.2 | 4.70 | 10.71 | 10.71 |
| 1300 | Se–Se | 3.78 | 2.6 | 4.95 | 11.26 | 11.26 |

### Vibrational spectra

Each element's spectrum is the power of the Fourier transform of its velocities, in overlapping windows of 4 ps, with the frequencies corrected for the time step. For comparison the 960 harmonic modes of the same box were found at 0 K by finite displacements, up to 27.3 THz, and none is imaginary beyond 0.3i THz. The difference between the two is from expansion and anharmonic motion.

The spectrum of F in 1/THz, smoothed by a Gaussian of σ = 0.30 THz, up to 31.2 THz and without the empty rows:

| THz | Harmonic | 300 K | 550 K | 800 K | 1050 K | 1300 K |
| --- | --- | --- | --- | --- | --- | --- |
| 0.25 | 0.007 | 0.007 | 0.010 | 0.012 | 0.011 | 0.020 |
| 0.75 | 0.028 | 0.031 | 0.043 | 0.042 | 0.042 | 0.048 |
| 1.25 | 0.085 | 0.093 | 0.103 | 0.084 | 0.082 | 0.073 |
| 1.75 | 0.113 | 0.115 | 0.101 | 0.084 | 0.081 | 0.067 |
| 2.25 | 0.064 | 0.064 | 0.061 | 0.053 | 0.057 | 0.056 |
| 2.75 | 0.044 | 0.045 | 0.049 | 0.052 | 0.053 | 0.054 |
| 3.25 | 0.069 | 0.073 | 0.065 | 0.081 | 0.075 | 0.071 |
| 3.75 | 0.097 | 0.093 | 0.083 | 0.093 | 0.084 | 0.081 |
| 4.25 | 0.058 | 0.061 | 0.064 | 0.067 | 0.068 | 0.077 |
| 4.75 | 0.079 | 0.096 | 0.087 | 0.091 | 0.093 | 0.093 |
| 5.25 | 0.137 | 0.159 | 0.128 | 0.138 | 0.146 | 0.136 |
| 5.75 | 0.243 | 0.245 | 0.224 | 0.246 | 0.257 | 0.234 |
| 6.25 | 0.326 | 0.312 | 0.292 | 0.298 | 0.288 | 0.248 |
| 6.75 | 0.087 | 0.100 | 0.095 | 0.099 | 0.099 | 0.126 |
| 7.25 | 0.004 | 0.012 | 0.016 | 0.023 | 0.032 | 0.058 |
| 7.75 | 0.001 | 0.010 | 0.015 | 0.024 | 0.037 | 0.051 |
| 8.25 | 0.036 | 0.052 | 0.049 | 0.052 | 0.060 | 0.056 |
| 8.75 | 0.084 | 0.069 | 0.054 | 0.043 | 0.039 | 0.031 |
| 9.25 | 0.031 | 0.021 | 0.017 | 0.012 | 0.012 | 0.011 |
| 9.75 | 0.002 | 0.003 | 0.003 | 0.004 | 0.005 | 0.006 |
| 10.25 | 0.001 | 0.001 | 0.002 | 0.002 | 0.003 | 0.005 |
| 10.75 | 0.001 | 0.001 | 0.001 | 0.002 | 0.003 | 0.005 |
| 11.25 | 0.000 | 0.001 | 0.002 | 0.003 | 0.005 | 0.005 |
| 11.75 | 0.001 | 0.003 | 0.004 | 0.005 | 0.005 | 0.006 |
| 12.25 | 0.004 | 0.003 | 0.004 | 0.004 | 0.005 | 0.005 |
| 12.75 | 0.002 | 0.003 | 0.004 | 0.004 | 0.005 | 0.004 |
| 13.25 | 0.005 | 0.004 | 0.004 | 0.004 | 0.004 | 0.004 |
| 13.75 | 0.003 | 0.003 | 0.004 | 0.004 | 0.004 | 0.003 |
| 14.25 | 0.004 | 0.003 | 0.003 | 0.003 | 0.002 | 0.003 |
| 14.75 | 0.001 | 0.001 | 0.002 | 0.002 | 0.002 | 0.002 |
| 15.25 | 0.001 | 0.001 | 0.002 | 0.001 | 0.001 | 0.002 |
| 15.75 | 0.001 | 0.001 | 0.001 | 0.001 | 0.001 | 0.001 |
| 16.25 | 0.000 | 0.000 | 0.000 | 0.001 | 0.001 | 0.001 |
| 16.75 | 0.000 | 0.000 | 0.000 | 0.001 | 0.001 | 0.001 |
| 17.25 | 0.000 | 0.000 | 0.000 | 0.001 | 0.001 | 0.001 |
| 17.75 | 0.000 | 0.000 | 0.000 | 0.001 | 0.001 | 0.001 |
| 18.25 | 0.000 | 0.000 | 0.000 | 0.001 | 0.001 | 0.002 |
| 18.75 | 0.000 | 0.000 | 0.000 | 0.001 | 0.001 | 0.002 |
| 19.25 | 0.000 | 0.000 | 0.001 | 0.001 | 0.002 | 0.002 |
| 19.75 | 0.000 | 0.000 | 0.001 | 0.001 | 0.002 | 0.002 |
| 20.25 | 0.000 | 0.001 | 0.001 | 0.002 | 0.002 | 0.002 |
| 20.75 | 0.000 | 0.000 | 0.001 | 0.001 | 0.002 | 0.002 |
| 21.25 | 0.000 | 0.000 | 0.001 | 0.001 | 0.002 | 0.002 |
| 21.75 | 0.000 | 0.000 | 0.001 | 0.001 | 0.001 | 0.002 |
| 22.25 | 0.000 | 0.000 | 0.001 | 0.001 | 0.002 | 0.003 |
| 22.75 | 0.000 | 0.000 | 0.001 | 0.001 | 0.002 | 0.003 |
| 23.25 | 0.000 | 0.000 | 0.001 | 0.002 | 0.004 | 0.006 |
| 23.75 | 0.000 | 0.001 | 0.002 | 0.003 | 0.007 | 0.011 |
| 24.25 | 0.000 | 0.001 | 0.003 | 0.005 | 0.012 | 0.022 |
| 24.75 | 0.000 | 0.002 | 0.008 | 0.011 | 0.023 | 0.039 |
| 25.25 | 0.000 | 0.005 | 0.027 | 0.031 | 0.044 | 0.061 |
| 25.75 | 0.005 | 0.035 | 0.088 | 0.082 | 0.068 | 0.073 |
| 26.25 | 0.078 | 0.101 | 0.129 | 0.107 | 0.072 | 0.058 |
| 26.75 | 0.178 | 0.098 | 0.094 | 0.069 | 0.048 | 0.029 |
| 27.25 | 0.103 | 0.049 | 0.031 | 0.024 | 0.020 | 0.012 |
| 27.75 | 0.016 | 0.011 | 0.008 | 0.009 | 0.007 | 0.005 |
| 28.25 | 0.000 | 0.002 | 0.003 | 0.004 | 0.003 | 0.003 |
| 28.75 | 0.000 | 0.001 | 0.001 | 0.002 | 0.001 | 0.001 |
| 29.25 | 0.000 | 0.000 | 0.001 | 0.001 | 0.001 | 0.001 |
| 29.75 | 0.000 | 0.000 | 0.000 | 0.001 | 0.001 | 0.001 |

The spectrum of Si in 1/THz, smoothed by a Gaussian of σ = 0.30 THz, up to 31.2 THz and without the empty rows:

| THz | Harmonic | 300 K | 550 K | 800 K | 1050 K | 1300 K |
| --- | --- | --- | --- | --- | --- | --- |
| 0.25 | 0.007 | 0.006 | 0.007 | 0.008 | 0.009 | 0.014 |
| 0.75 | 0.016 | 0.018 | 0.019 | 0.020 | 0.020 | 0.026 |
| 1.25 | 0.030 | 0.035 | 0.032 | 0.031 | 0.031 | 0.033 |
| 1.75 | 0.036 | 0.041 | 0.036 | 0.038 | 0.037 | 0.036 |
| 2.25 | 0.045 | 0.046 | 0.040 | 0.043 | 0.041 | 0.042 |
| 2.75 | 0.042 | 0.044 | 0.041 | 0.044 | 0.043 | 0.048 |
| 3.25 | 0.042 | 0.046 | 0.041 | 0.045 | 0.043 | 0.048 |
| 3.75 | 0.044 | 0.042 | 0.038 | 0.042 | 0.041 | 0.044 |
| 4.25 | 0.038 | 0.039 | 0.040 | 0.041 | 0.041 | 0.040 |
| 4.75 | 0.042 | 0.041 | 0.039 | 0.034 | 0.031 | 0.031 |
| 5.25 | 0.016 | 0.017 | 0.015 | 0.015 | 0.014 | 0.018 |
| 5.75 | 0.006 | 0.007 | 0.007 | 0.009 | 0.010 | 0.014 |
| 6.25 | 0.006 | 0.006 | 0.006 | 0.008 | 0.010 | 0.013 |
| 6.75 | 0.003 | 0.004 | 0.004 | 0.006 | 0.008 | 0.013 |
| 7.25 | 0.001 | 0.002 | 0.003 | 0.006 | 0.010 | 0.017 |
| 7.75 | 0.001 | 0.004 | 0.006 | 0.012 | 0.022 | 0.029 |
| 8.25 | 0.012 | 0.020 | 0.021 | 0.032 | 0.041 | 0.042 |
| 8.75 | 0.028 | 0.038 | 0.036 | 0.041 | 0.046 | 0.048 |
| 9.25 | 0.029 | 0.054 | 0.039 | 0.044 | 0.058 | 0.061 |
| 9.75 | 0.038 | 0.044 | 0.050 | 0.068 | 0.087 | 0.080 |
| 10.25 | 0.054 | 0.069 | 0.096 | 0.098 | 0.107 | 0.098 |
| 10.75 | 0.127 | 0.102 | 0.115 | 0.122 | 0.126 | 0.119 |
| 11.25 | 0.121 | 0.134 | 0.134 | 0.144 | 0.151 | 0.145 |
| 11.75 | 0.137 | 0.172 | 0.179 | 0.178 | 0.163 | 0.157 |
| 12.25 | 0.182 | 0.192 | 0.175 | 0.159 | 0.153 | 0.162 |
| 12.75 | 0.163 | 0.137 | 0.165 | 0.166 | 0.176 | 0.155 |
| 13.25 | 0.159 | 0.199 | 0.218 | 0.182 | 0.160 | 0.127 |
| 13.75 | 0.243 | 0.195 | 0.160 | 0.124 | 0.098 | 0.091 |
| 14.25 | 0.160 | 0.097 | 0.070 | 0.064 | 0.050 | 0.056 |
| 14.75 | 0.051 | 0.037 | 0.033 | 0.035 | 0.030 | 0.033 |
| 15.25 | 0.029 | 0.022 | 0.023 | 0.022 | 0.018 | 0.018 |
| 15.75 | 0.018 | 0.010 | 0.009 | 0.009 | 0.009 | 0.011 |
| 16.25 | 0.001 | 0.002 | 0.003 | 0.005 | 0.006 | 0.008 |
| 16.75 | 0.000 | 0.001 | 0.002 | 0.004 | 0.005 | 0.006 |
| 17.25 | 0.000 | 0.001 | 0.002 | 0.004 | 0.005 | 0.006 |
| 17.75 | 0.000 | 0.001 | 0.002 | 0.003 | 0.004 | 0.005 |
| 18.25 | 0.000 | 0.001 | 0.002 | 0.003 | 0.004 | 0.005 |
| 18.75 | 0.000 | 0.001 | 0.002 | 0.003 | 0.004 | 0.005 |
| 19.25 | 0.000 | 0.001 | 0.002 | 0.003 | 0.004 | 0.004 |
| 19.75 | 0.000 | 0.001 | 0.002 | 0.003 | 0.003 | 0.004 |
| 20.25 | 0.000 | 0.001 | 0.002 | 0.002 | 0.003 | 0.003 |
| 20.75 | 0.000 | 0.001 | 0.001 | 0.002 | 0.002 | 0.003 |
| 21.25 | 0.000 | 0.001 | 0.001 | 0.002 | 0.002 | 0.002 |
| 21.75 | 0.000 | 0.001 | 0.001 | 0.001 | 0.002 | 0.002 |
| 22.25 | 0.000 | 0.000 | 0.001 | 0.001 | 0.002 | 0.002 |
| 22.75 | 0.000 | 0.000 | 0.001 | 0.001 | 0.002 | 0.002 |
| 23.25 | 0.000 | 0.000 | 0.001 | 0.001 | 0.002 | 0.003 |
| 23.75 | 0.000 | 0.000 | 0.001 | 0.001 | 0.002 | 0.003 |
| 24.25 | 0.000 | 0.001 | 0.001 | 0.002 | 0.003 | 0.005 |
| 24.75 | 0.000 | 0.001 | 0.002 | 0.003 | 0.005 | 0.008 |
| 25.25 | 0.000 | 0.001 | 0.005 | 0.006 | 0.008 | 0.011 |
| 25.75 | 0.001 | 0.007 | 0.016 | 0.015 | 0.013 | 0.014 |
| 26.25 | 0.015 | 0.020 | 0.023 | 0.020 | 0.013 | 0.011 |
| 26.75 | 0.033 | 0.020 | 0.017 | 0.013 | 0.009 | 0.006 |
| 27.25 | 0.019 | 0.010 | 0.006 | 0.005 | 0.004 | 0.003 |
| 27.75 | 0.003 | 0.002 | 0.002 | 0.002 | 0.002 | 0.001 |
| 28.25 | 0.000 | 0.001 | 0.001 | 0.001 | 0.001 | 0.001 |

The spectrum of Fe in 1/THz, smoothed by a Gaussian of σ = 0.30 THz, up to 31.2 THz and without the empty rows:

| THz | Harmonic | 300 K | 550 K | 800 K | 1050 K | 1300 K |
| --- | --- | --- | --- | --- | --- | --- |
| 0.25 | 0.012 | 0.012 | 0.015 | 0.017 | 0.025 | 0.051 |
| 0.75 | 0.031 | 0.043 | 0.048 | 0.052 | 0.069 | 0.104 |
| 1.25 | 0.077 | 0.094 | 0.096 | 0.101 | 0.113 | 0.151 |
| 1.75 | 0.105 | 0.119 | 0.118 | 0.133 | 0.144 | 0.170 |
| 2.25 | 0.151 | 0.159 | 0.146 | 0.173 | 0.173 | 0.173 |
| 2.75 | 0.183 | 0.183 | 0.183 | 0.196 | 0.185 | 0.156 |
| 3.25 | 0.159 | 0.168 | 0.178 | 0.173 | 0.167 | 0.132 |
| 3.75 | 0.154 | 0.146 | 0.142 | 0.140 | 0.137 | 0.113 |
| 4.25 | 0.096 | 0.096 | 0.097 | 0.114 | 0.117 | 0.101 |
| 4.75 | 0.059 | 0.092 | 0.109 | 0.128 | 0.128 | 0.102 |
| 5.25 | 0.098 | 0.151 | 0.171 | 0.167 | 0.150 | 0.113 |
| 5.75 | 0.262 | 0.253 | 0.229 | 0.183 | 0.150 | 0.117 |
| 6.25 | 0.336 | 0.230 | 0.185 | 0.140 | 0.126 | 0.112 |
| 6.75 | 0.179 | 0.123 | 0.110 | 0.092 | 0.095 | 0.104 |
| 7.25 | 0.068 | 0.054 | 0.058 | 0.058 | 0.061 | 0.081 |
| 7.75 | 0.010 | 0.023 | 0.031 | 0.035 | 0.041 | 0.056 |
| 8.25 | 0.002 | 0.013 | 0.020 | 0.023 | 0.028 | 0.038 |
| 8.75 | 0.001 | 0.009 | 0.014 | 0.017 | 0.019 | 0.025 |
| 9.25 | 0.000 | 0.006 | 0.010 | 0.012 | 0.014 | 0.018 |
| 9.75 | 0.000 | 0.005 | 0.007 | 0.009 | 0.010 | 0.013 |
| 10.25 | 0.000 | 0.004 | 0.006 | 0.007 | 0.008 | 0.011 |
| 10.75 | 0.001 | 0.003 | 0.004 | 0.006 | 0.007 | 0.009 |
| 11.25 | 0.001 | 0.002 | 0.004 | 0.005 | 0.006 | 0.008 |
| 11.75 | 0.001 | 0.002 | 0.003 | 0.004 | 0.005 | 0.007 |
| 12.25 | 0.001 | 0.002 | 0.003 | 0.003 | 0.004 | 0.006 |
| 12.75 | 0.001 | 0.002 | 0.003 | 0.003 | 0.004 | 0.005 |
| 13.25 | 0.002 | 0.002 | 0.003 | 0.003 | 0.003 | 0.004 |
| 13.75 | 0.002 | 0.002 | 0.002 | 0.002 | 0.002 | 0.003 |
| 14.25 | 0.002 | 0.001 | 0.001 | 0.001 | 0.001 | 0.002 |
| 14.75 | 0.000 | 0.000 | 0.000 | 0.001 | 0.001 | 0.001 |
| 15.25 | 0.000 | 0.000 | 0.000 | 0.000 | 0.001 | 0.001 |
| 15.75 | 0.000 | 0.000 | 0.000 | 0.000 | 0.000 | 0.001 |
| 16.25 | 0.000 | 0.000 | 0.000 | 0.000 | 0.000 | 0.001 |

The spectrum of Se in 1/THz, smoothed by a Gaussian of σ = 0.30 THz, up to 31.2 THz and without the empty rows:

| THz | Harmonic | 300 K | 550 K | 800 K | 1050 K | 1300 K |
| --- | --- | --- | --- | --- | --- | --- |
| 0.25 | 0.020 | 0.022 | 0.026 | 0.027 | 0.032 | 0.057 |
| 0.75 | 0.051 | 0.065 | 0.073 | 0.075 | 0.085 | 0.117 |
| 1.25 | 0.117 | 0.139 | 0.137 | 0.135 | 0.140 | 0.161 |
| 1.75 | 0.161 | 0.174 | 0.166 | 0.172 | 0.167 | 0.179 |
| 2.25 | 0.184 | 0.188 | 0.176 | 0.185 | 0.180 | 0.184 |
| 2.75 | 0.182 | 0.186 | 0.184 | 0.189 | 0.191 | 0.181 |
| 3.25 | 0.185 | 0.191 | 0.186 | 0.189 | 0.187 | 0.167 |
| 3.75 | 0.184 | 0.176 | 0.167 | 0.170 | 0.166 | 0.149 |
| 4.25 | 0.153 | 0.145 | 0.152 | 0.151 | 0.152 | 0.133 |
| 4.75 | 0.146 | 0.135 | 0.138 | 0.128 | 0.123 | 0.109 |
| 5.25 | 0.078 | 0.082 | 0.088 | 0.087 | 0.084 | 0.085 |
| 5.75 | 0.065 | 0.076 | 0.083 | 0.086 | 0.093 | 0.091 |
| 6.25 | 0.126 | 0.116 | 0.117 | 0.115 | 0.112 | 0.094 |
| 6.75 | 0.121 | 0.096 | 0.085 | 0.072 | 0.062 | 0.063 |
| 7.25 | 0.046 | 0.039 | 0.035 | 0.033 | 0.032 | 0.038 |
| 7.75 | 0.023 | 0.022 | 0.026 | 0.030 | 0.030 | 0.028 |
| 8.25 | 0.026 | 0.021 | 0.024 | 0.025 | 0.026 | 0.022 |
| 8.75 | 0.018 | 0.017 | 0.016 | 0.015 | 0.016 | 0.015 |
| 9.25 | 0.007 | 0.009 | 0.008 | 0.008 | 0.010 | 0.011 |
| 9.75 | 0.004 | 0.005 | 0.006 | 0.008 | 0.009 | 0.010 |
| 10.25 | 0.005 | 0.006 | 0.009 | 0.009 | 0.010 | 0.010 |
| 10.75 | 0.010 | 0.008 | 0.010 | 0.010 | 0.010 | 0.010 |
| 11.25 | 0.009 | 0.010 | 0.010 | 0.010 | 0.011 | 0.011 |
| 11.75 | 0.009 | 0.011 | 0.012 | 0.012 | 0.011 | 0.011 |
| 12.25 | 0.012 | 0.012 | 0.012 | 0.011 | 0.011 | 0.012 |
| 12.75 | 0.011 | 0.009 | 0.012 | 0.011 | 0.012 | 0.011 |
| 13.25 | 0.010 | 0.013 | 0.015 | 0.012 | 0.011 | 0.009 |
| 13.75 | 0.016 | 0.013 | 0.011 | 0.008 | 0.007 | 0.006 |
| 14.25 | 0.011 | 0.006 | 0.005 | 0.004 | 0.004 | 0.004 |
| 14.75 | 0.003 | 0.002 | 0.002 | 0.003 | 0.002 | 0.003 |
| 15.25 | 0.002 | 0.001 | 0.002 | 0.002 | 0.002 | 0.002 |
| 15.75 | 0.001 | 0.001 | 0.001 | 0.001 | 0.001 | 0.001 |
| 16.25 | 0.000 | 0.000 | 0.000 | 0.000 | 0.001 | 0.001 |
| 16.75 | 0.000 | 0.000 | 0.000 | 0.000 | 0.001 | 0.001 |
| 17.25 | 0.000 | 0.000 | 0.000 | 0.000 | 0.000 | 0.001 |

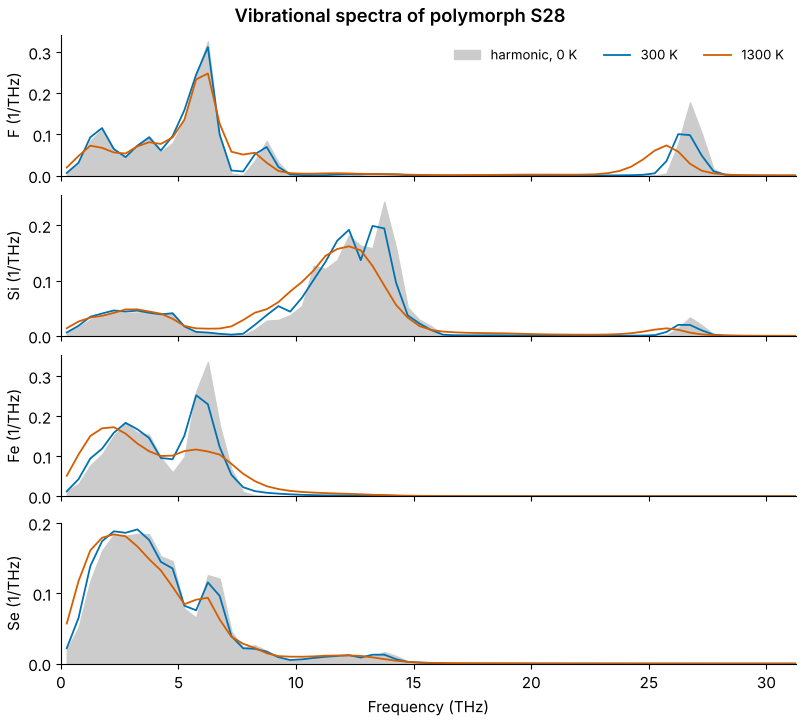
Each element's vibrational spectrum in polymorph S28, from its velocities at 300 and 1300 K, over the harmonic spectrum of the same box at 0 K (grey). Each curve has an area of 1.

Each element's mean frequency is the first moment of its spectrum before smoothing, from 0.2 THz to a quarter above the highest harmonic mode. Broad tails count in it, so it can rise while the peaks fall. The table has it in THz, with the error from the scatter between parts of the run, and its change from the harmonic one.

| Element | Harmonic | 300 K | 550 K | 800 K | 1050 K | 1300 K |
| --- | --- | --- | --- | --- | --- | --- |
| F | 9.21 | 8.40 ± 0.30 (−8.8%) | 9.29 ± 0.40 (+0.9%) | 8.90 ± 0.24 (−3.4%) | 8.57 ± 0.15 (−6.9%) | 8.74 ± 0.12 (−5.1%) |
| Si | 11.25 | 10.92 ± 0.05 (−2.9%) | 11.09 ± 0.03 (−1.5%) | 10.85 ± 0.08 (−3.6%) | 10.70 ± 0.08 (−4.9%) | 10.53 ± 0.02 (−6.5%) |
| Fe | 4.51 | 4.39 ± 0.03 (−2.6%) | 4.42 ± 0.03 (−2.0%) | 4.29 ± 0.02 (−4.7%) | 4.26 ± 0.03 (−5.6%) | 4.22 ± 0.02 (−6.4%) |
| Se | 4.32 | 4.17 ± 0.02 (−3.7%) | 4.22 ± 0.05 (−2.3%) | 4.15 ± 0.04 (−4.0%) | 4.13 ± 0.02 (−4.4%) | 3.97 ± 0.01 (−8.2%) |

In the heating the potential warned, for 95% of the configurations, that its answers are less reliable.

In the runs beside the melt the potential warned, for 95% of the configurations, that its answers are less reliable.

In the runs at fixed temperatures the potential warned, for 100% of the configurations, that its answers are less reliable.

Further known sources of error: the dynamics' short sampling or drift.

## Field gradients and hyperfine fields at the nuclei of Fe3Si4Se12F, polymorph S28

A nucleus with a spin above 1/2 isn't spherical, so its energy depends on its direction in the gradient of the electric field at its site. That gradient is a traceless tensor, zero at a cubic site, and comes mostly from the atom's own p and d electrons close to the nucleus. It is therefore a sensitive mark of how a site is bonded. Its principal values are ordered so that |Vxx| ≤ |Vyy| ≤ |Vzz|, and it is described by Vzz and the asymmetry η = |Vxx − Vyy|/|Vzz|. The sign of Vzz means little where η is near 1.

VASP finds the tensor from the all-electron density that the PAW method rebuilds inside each atom. The structures are held as they were relaxed in r²SCAN+rVV10, and the dispersion term, which hardly touches the density, is left out here. Each run is made in r²SCAN and again in LAK, a meta-GGA of another design, and the difference is the error bar. Each functional has its own zero of total energy, so the two energies can't be compared. The bar shows how far a value hangs on the functional, and leaves out the error of the structure, vibrations and spin–orbit coupling. Like atoms' values are averaged. A gradient under 0.005×10²¹ V/m² gets no η or coupling, as all of it could be numerical noise.

The coupling C_Q = eQVzz/h sets the levels of H = h C_Q [3Iz² − I(I + 1) + η(Ix² − Iy²)]/(4I(2I − 1)), whose transitions in no magnetic field are the lines of quadrupole resonance. Nuclear constants, which are inputs: ⁵⁷Fe's excited level, Q = 160 mb, Eγ = 14.41 keV. The usual NMR nuclei of F, Si, Se have no quadrupole moment, so their gradients split no NMR line.

In a magnet, the spin density at and around a nucleus gives it a field. The contact part has a share from the valence electrons and one from the core, which their exchange polarises. VASP estimates the core's share afterwards, and in PBE whatever the valence's functional. The field at an ion with a large moment also hangs strongly on how exchange is treated, so it is far less sure than the change between two meta-GGAs says. The core here is only what the PAW file freezes, so a semicore s shell that the file treats as valence counts in the valence share. The two shares have opposite signs at an ion with a large moment. The dipolar part, from the spin density round the nucleus, is a traceless tensor, of which the principal value of largest size is given. The orbital part is left out.

Polymorph S28 has the space group P1 and 40 atoms in its cell. Taken as metals: Fe3Si4Se12F.

Spins in S28 are parallel (ferromagnetic), as relaxed, which need not be the lowest order, though one or more runs here ended with 24.8 μB in the cell, where the relaxation had 23.8; in Fe2SiSe4 are parallel (ferromagnetic), as relaxed, which need not be the lowest order. No phase here has a Hubbard U.

For reference, SiSe2, Fe2SiSe4, FeSe2 and SiF4 are relaxed in the same way and put through the same calculation. They made up the lowest mixture of competing phases at 0 K in the learned potential of the structure search. DFT may favour another mixture, so a sample that split could hold other phases, with other spectra.

### Fe3Si4Se12F, polymorph S28

Within 0.02 Å its space group is P1, and its cell of 40 atoms has these vectors in Å, which fix x, y and z: a₁ = (3.5537, 0.0000, 0.0000); a₂ = (-1.7121, 12.7368, 0.0000); a₃ = (-0.1450, -3.2151, 21.6880). Each atom's number in VASP's tables for this cell (a supercell has its own), its site and its fractional coordinates are:

```
  1 F1    0.74902 0.49669 0.92846
  2 F2    0.45378 0.93267 0.44150
  3 Si1   0.59000 0.20111 0.72036
  4 Si2   0.41131 0.82143 0.95923
  5 Si3   0.79320 0.61754 0.69040
  6 Si4   0.46721 0.96050 0.51472
  7 Si5   0.41306 0.79057 0.25253
  8 Si6   0.71833 0.41160 0.42992
  9 Si7   0.60068 0.17970 0.16344
 10 Si8   0.73222 0.45688 0.99388
 11 Fe1   0.19129 0.40801 0.70353
 12 Fe2   0.92271 0.85272 0.83019
 13 Fe3   0.95038 0.92278 0.63496
 14 Fe4   0.00721 0.98440 0.21452
 15 Fe5   0.32998 0.57191 0.34330
 16 Fe6   0.16867 0.32011 0.07462
 17 Se1   0.49732 0.00136 0.95206
 18 Se2   0.74812 0.51990 0.76803
 19 Se3   0.12086 0.25972 0.78558
 20 Se4   0.39769 0.82032 0.56442
 21 Se5   0.63191 0.29148 0.63971
 22 Se6   0.17543 0.31770 0.46218
 23 Se7   0.89121 0.79407 0.71847
 24 Se8   0.49275 0.99941 0.84302
 25 Se9   0.26171 0.55774 0.62478
 26 Se10  0.02177 0.07155 0.54503
 27 Se11  0.36261 0.72804 0.86445
 28 Se12  0.50084 0.02133 0.70370
 29 Se13  0.70146 0.58041 0.48121
 30 Se14  0.57553 0.12321 0.25581
 31 Se15  0.95536 0.87399 0.31090
 32 Se16  0.64684 0.28100 0.98721
 33 Se17  0.44239 0.85553 0.16219
 34 Se18  0.89640 0.78526 0.01989
 35 Se19  0.68837 0.35564 0.16007
 36 Se20  0.87774 0.68666 0.40370
 37 Se21  0.06107 0.10311 0.10214
 38 Se22  0.27036 0.53096 0.05276
 39 Se23  0.75944 0.42327 0.32857
 40 Se24  0.32272 0.61463 0.23921
```

| Site | Atoms in the cell | Neighbours (within 1.2 times either atom's nearest, as they are or scaled by covalent radii, with no atom but hydrogen between; a cation among anions lists only those) |
| --- | --- | --- |
| F1 | 1 | 1 Si at 1.59 Å |
| F2 | 1 | 1 Si at 1.59 Å |
| Si1 | 1 | 4 Se at 2.25–2.33 Å |
| Si2 | 1 | 4 Se at 2.24–2.32 Å |
| Si3 | 1 | 4 Se at 2.24–2.34 Å |
| Si4 | 1 | 1 F at 1.59 Å; 3 Se at 2.22–2.31 Å |
| Si5 | 1 | 4 Se at 2.22–2.35 Å |
| Si6 | 1 | 4 Se at 2.25–2.31 Å |
| Si7 | 1 | 4 Se at 2.25–2.35 Å |
| Si8 | 1 | 1 F at 1.59 Å; 3 Se at 2.22–2.31 Å |
| Fe1 | 1 | 6 Se at 2.57–2.79 Å |
| Fe2 | 1 | 5 Se at 2.45–2.57 Å |
| Fe3 | 1 | 6 Se at 2.54–2.93 Å |
| Fe4 | 1 | 5 Se at 2.57–2.70 Å; 1 Se at 3.07 Å |
| Fe5 | 1 | 5 Se at 2.42–2.59 Å |
| Fe6 | 1 | 6 Se at 2.57–2.91 Å |
| Se1 | 1 | 1 Si at 2.32 Å; 1 Se at 2.39 Å |
| Se2 | 1 | 1 Si at 2.25 Å; 2 Fe at 2.57 Å |
| Se3 | 1 | 2 Si at 2.33 Å; 1 Fe at 2.79 Å |
| Se4 | 1 | 1 Si at 2.22 Å; 2 Fe at 2.58 Å |
| Se5 | 1 | 1 Si at 2.25 Å; 2 Fe at 2.59 Å |
| Se6 | 1 | 2 Si at 2.31–2.31 Å |
| Se7 | 1 | 1 Si at 2.24 Å; 2 Fe at 2.45–2.63 Å |
| Se8 | 1 | 1 Se at 2.39 Å; 2 Fe at 2.56–2.57 Å |
| Se9 | 1 | 2 Si at 2.34 Å; 1 Fe at 2.75 Å |
| Se10 | 1 | 2 Si at 2.31 Å; 1 Fe at 2.93 Å |
| Se11 | 1 | 1 Si at 2.24 Å; 2 Fe at 2.56–2.57 Å |
| Se12 | 1 | 1 Si at 2.27 Å; 2 Fe at 2.54 Å |
| Se13 | 1 | 1 Si at 2.30 Å; 1 Se at 2.37 Å |
| Se14 | 1 | 1 Si at 2.25 Å; 2 Fe at 2.57 Å |
| Se15 | 1 | 2 Si at 2.35 Å; 1 Fe at 2.70 Å |
| Se16 | 1 | 1 Si at 2.22 Å; 2 Fe at 2.61 Å |
| Se17 | 1 | 1 Si at 2.26 Å; 2 Fe at 2.57 Å |
| Se18 | 1 | 2 Si at 2.31 Å |
| Se19 | 1 | 1 Si at 2.25 Å; 2 Fe at 2.57 Å |
| Se20 | 1 | 1 Se at 2.37 Å; 2 Fe at 2.52–2.57 Å |
| Se21 | 1 | 2 Si at 2.35 Å; 2 Fe at 2.91–3.07 Å |
| Se22 | 1 | 2 Si at 2.31 Å; 1 Fe at 2.80 Å |
| Se23 | 1 | 1 Si at 2.25 Å; 2 Fe at 2.58–2.59 Å |
| Se24 | 1 | 1 Si at 2.22 Å; 1 Fe at 2.42 Å |

The main run is in r²SCAN, on a 12×4×2 mesh of k-points. Its settings, its last cycles and its gradients are:

```
ENCUT = 600
LASPH = True
EDIFF = 8e-06
ISMEAR = 0
SIGMA = 0.1
ISPIN = 2
METAGGA = R2SCAN
LEFG = True
LHYPERFINE = True
NGYROMAG = 1 1 1 1

       N       E                     dE             d eps       ncg     rms          rms(c)
DAV:  27    -0.535544442725E+03   -0.12440E-04   -0.41151E-05 44910   0.668E-02    0.221E-02
DAV:  28    -0.535544451448E+03   -0.87231E-05   -0.82382E-05 57630   0.896E-02    0.198E-02
DAV:  29    -0.535544454684E+03   -0.32366E-05   -0.42485E-05 41250   0.666E-02
   1 F= -.53554445E+03 E0= -.53552197E+03  d E =-.449692E-01  mag=    23.7290

Electric field gradients (V/A^2)
---------------------------------------------------------------------
 ion       V_xx      V_yy      V_zz      V_xy      V_xz      V_yz
---------------------------------------------------------------------
   1     -50.453   -28.915    79.368     0.025    -0.135   -66.926
   2     -53.436   -58.524   111.960    -0.752    -1.760    11.608
   3      17.691   -14.602    -3.089    -0.231     0.069     9.839
   4       9.518     3.435   -12.952    -0.026    -0.019    -6.438
   5      18.884   -19.619     0.735    -0.797    -0.533     6.422
   6      14.360    -9.873    -4.487    -0.398     0.497    13.820
   7      21.225   -22.931     1.706    -0.623    -0.236     7.911
   8      10.070     0.525   -10.595     3.291     5.260     4.242
   9      23.333   -17.877    -5.456    -0.293     0.222    14.388
  10      18.113   -20.189     2.076    -0.042     0.060     4.254
  11    -105.407    46.746    58.661    -1.646    -4.491    80.034
  12     122.839   -87.956   -34.883   -15.509     2.305    26.568
  13     -98.603    32.556    66.046    -2.956    -4.994    69.791
  14    -121.937    91.578    30.360    -2.931    -2.188    63.281
  15     -58.706    59.442    -0.737    -0.518    18.300    34.960
  16    -120.131   -11.699   131.830     1.044     1.401     9.778
  17    -341.253    58.961   282.292    -0.472    -2.912  -125.625
  18     -57.241    60.692    -3.451    -0.329    -2.401  -182.428
  19     211.651  -218.440     6.789     1.304    -0.684   122.625
  20    -104.204   105.195    -0.991     2.778    -2.861  -162.152
  21     -79.401    46.260    33.141     0.444    -2.058  -185.202
  22     269.117   -21.369  -247.748   -11.440   -15.312  -176.142
  23    -189.600   237.569   -47.969    12.507     4.806    84.155
  24    -147.579  -343.647   491.226    -0.674    -2.381  -110.868
  25     202.553  -197.193    -5.360     3.369     0.812   115.865
  26     224.762   -23.467  -201.295     0.777    -2.088   125.007
  27     -56.770  -108.227   164.996    -1.125     0.764   116.223
  28     -98.979   227.290  -128.311     1.072    -0.422    67.357
  29    -356.558   266.664    89.894    31.707  -158.610  -194.830
  30     -73.757   -41.817   115.574    -0.160    -1.872  -177.328
  31     184.707  -109.745   -74.962     0.988     0.330   120.598
  32     -95.548   223.932  -128.384     0.578     0.459    -8.987
  33     -47.936   -32.829    80.765     0.775    -2.007  -168.500
  34     267.851  -260.706    -7.146     0.084     0.193  -166.131
  35     -86.601   218.943  -132.341     3.204     0.717   -59.510
  36    -117.615    22.331    95.284    83.332   -62.551  -397.404
  37     184.385  -173.068   -11.317     1.994    -0.567   114.541
  38     216.603  -185.138   -31.466     0.374    -0.206   123.555
  39     -53.087  -126.651   179.737    17.298   -18.394  -100.748
  40    -134.771   234.610   -99.840     0.806     7.410    33.594
```

For an error bar it is repeated in LAK, on a 12×4×2 mesh of k-points. Its settings, its last cycles and its gradients are:

```
ENCUT = 600
LASPH = True
EDIFF = 8e-06
ISMEAR = 0
SIGMA = 0.1
ISPIN = 2
METAGGA = LAK
LEFG = True
LHYPERFINE = True
NGYROMAG = 1 1 1 1

       N       E                     dE             d eps       ncg     rms          rms(c)
DAV:  50     0.312066472746E+03   -0.90233E-05   -0.74732E-06 29280   0.423E-02    0.164E-02
DAV:  51     0.312066445620E+03   -0.27126E-04   -0.18980E-05 34440   0.760E-02    0.205E-02
DAV:  52     0.312066438390E+03   -0.72299E-05   -0.10325E-05 30585   0.403E-02
   1 F= 0.31206644E+03 E0= 0.31209626E+03  d E =-.596448E-01  mag=    24.7496

Electric field gradients (V/A^2)
---------------------------------------------------------------------
 ion       V_xx      V_yy      V_zz      V_xy      V_xz      V_yz
---------------------------------------------------------------------
   1     -50.814   -29.473    80.286     0.037    -0.158   -67.585
   2     -53.777   -59.373   113.149    -0.826    -1.795    11.516
   3      18.482   -15.372    -3.109    -0.267     0.055     9.806
   4       8.472     4.607   -13.080    -0.019     0.045    -5.932
   5      19.899   -19.716    -0.183    -0.954    -0.584     6.881
   6      13.938   -11.650    -2.288    -0.393     0.483    14.188
   7      22.584   -22.874     0.290    -0.567    -0.272     8.658
   8       8.881     0.806    -9.687     3.255     5.189     4.737
   9      24.401   -18.633    -5.768    -0.296     0.223    14.624
  10      18.033   -21.444     3.411    -0.060     0.068     2.676
  11     -88.694    40.491    48.203    -2.656    -5.526    52.325
  12      82.739   -71.007   -11.732     2.559    -0.435    25.361
  13     -86.371    30.387    55.984     1.450     2.817    50.839
  14    -109.662    79.285    30.377    -5.360    -4.235    48.738
  15     -44.367    28.850    15.517    -5.857     9.221     4.809
  16    -110.316    -5.369   115.686     0.387    -2.759     7.767
  17    -376.359    81.543   294.817     0.005     0.129  -131.621
  18    -100.689    79.595    21.094    -0.448    -2.676  -195.632
  19     221.605  -229.537     7.932     1.661    -0.657   123.810
  20    -131.140   123.356     7.784     3.793    -2.005  -170.252
  21    -114.087    59.143    54.945     0.266    -2.438  -194.980
  22     275.651   -24.986  -250.665   -10.815   -15.219  -179.240
  23    -222.313   261.585   -39.271    11.507     4.122    93.331
  24    -171.635  -329.642   501.277     0.435    -0.806  -103.115
  25     215.485  -206.624    -8.861     3.648     1.288   120.983
  26     235.356   -26.118  -209.238     0.832    -2.529   124.603
  27     -88.944   -94.223   183.167     0.086    -0.464   119.594
  28    -129.773   258.851  -129.077     1.607    -0.121    73.947
  29    -395.812   293.945   101.867    29.956  -162.918  -191.108
  30     -98.294   -36.577   134.871    -0.406    -2.181  -185.537
  31     201.051  -120.518   -80.533     1.382     0.350   136.137
  32    -115.205   240.200  -124.995     0.474    -0.030    -7.362
  33     -82.257   -19.898   102.155     0.654    -2.493  -182.222
  34     281.341  -270.420   -10.921    -0.226    -0.199  -170.842
  35    -109.242   242.247  -133.005     3.365     0.189   -60.042
  36    -177.952    47.158   130.794    83.351   -73.775  -386.804
  37     200.393  -185.319   -15.073     2.001    -0.484   124.292
  38     228.667  -194.186   -34.481     0.244    -0.082   129.250
  39     -75.084  -115.164   190.247    12.759   -20.532  -104.170
  40    -168.889   251.740   -82.851     0.085     7.887    29.031
```

In r²SCAN, every nucleus was given a gyromagnetic ratio of 1 MHz/T, so a coupling in MHz, times half of the cell's moment of 23.729 μB, is a field in tesla.

```
Fermi contact (isotropic) hyperfine coupling parameter (MHz)
 -------------------------------------------------------------
  ion      A_pw      A_1PS     A_1AE     A_1c      A_tot
 -------------------------------------------------------------
   1       0.001     0.001     0.001    -0.001     0.001
   2       0.005     0.005     0.017    -0.004     0.017
   3      -0.001    -0.001     0.048    -0.001     0.048
   4      -0.001    -0.001     0.196     0.001     0.196
   5      -0.000    -0.000    -0.131    -0.003    -0.131
   6      -0.000    -0.000     0.078     0.000     0.078
   7      -0.001    -0.001     0.054    -0.001     0.054
   8      -0.001    -0.001     0.157     0.001     0.157
   9      -0.001    -0.001     0.022    -0.001     0.022
  10      -0.000    -0.000     0.021    -0.000     0.021
  11       4.160     4.159     5.549    -6.979     5.550
  12       4.129     4.128     5.721    -6.930     5.722
  13       4.226     4.226     5.598    -7.092     5.598
  14       4.129     4.129     5.685    -6.924     5.685
  15       4.372     4.370     6.025    -7.345     6.026
  16       4.169     4.169     5.619    -6.992     5.620
  17      -0.002    -0.002    -0.033    -0.002    -0.033
  18      -0.008    -0.009     0.997    -0.004     0.997
  19      -0.009    -0.009     0.508    -0.007     0.509
  20      -0.010    -0.011     1.348    -0.005     1.349
  21      -0.007    -0.007     1.009    -0.003     1.009
  22      -0.001    -0.001     0.104    -0.000     0.104
  23      -0.011    -0.011     2.513     0.000     2.513
  24       0.000     0.001     1.382     0.006     1.382
  25      -0.007    -0.008     0.509    -0.005     0.509
  26      -0.006    -0.006     0.523    -0.003     0.523
  27      -0.008    -0.008     1.369    -0.002     1.369
  28      -0.006    -0.006     2.166     0.004     2.166
  29      -0.002    -0.002     0.148    -0.001     0.148
  30      -0.006    -0.006     1.045    -0.002     1.046
  31      -0.007    -0.007     0.436    -0.005     0.437
  32      -0.009    -0.010     1.053    -0.005     1.053
  33      -0.008    -0.009     1.038    -0.004     1.038
  34      -0.000    -0.000     0.200     0.001     0.200
  35      -0.008    -0.009     1.045    -0.004     1.045
  36      -0.008    -0.008     1.604    -0.002     1.604
  37      -0.008    -0.008     0.732    -0.004     0.732
  38      -0.006    -0.006     0.360    -0.005     0.360
  39      -0.016    -0.017     1.492    -0.009     1.492
  40      -0.020    -0.021     0.973    -0.015     0.974

Dipolar hyperfine coupling parameters (MHz)
 ---------------------------------------------------------------------
  ion      A_xx      A_yy      A_zz      A_xy      A_xz      A_yz
 ---------------------------------------------------------------------
   1      -0.004     0.004    -0.001    -0.000     0.000    -0.008
   2      -0.005    -0.000     0.005     0.000     0.000    -0.004
   3      -0.004     0.050    -0.046     0.000     0.000    -0.007
   4      -0.010    -0.010     0.021     0.000    -0.000    -0.007
   5      -0.008     0.040    -0.032     0.001     0.001     0.008
   6       0.000    -0.021     0.020    -0.000     0.000    -0.011
   7      -0.004     0.041    -0.037    -0.001     0.000    -0.021
   8      -0.010     0.006     0.004     0.001    -0.000    -0.011
   9       0.005     0.015    -0.020    -0.000    -0.000    -0.036
  10      -0.001    -0.001     0.002     0.000    -0.000    -0.026
  11      -0.671     0.229     0.442    -0.014    -0.036     0.850
  12       1.068    -0.582    -0.486    -0.123     0.021     0.156
  13      -0.605     0.100     0.505    -0.023    -0.040     0.787
  14      -0.709     0.712    -0.003    -0.022    -0.018     0.823
  15      -0.341     0.418    -0.077    -0.011     0.147     0.307
  16      -0.700    -0.573     1.273     0.009     0.016     0.180
  17      -0.062     0.019     0.043    -0.002    -0.012     0.052
  18      -0.133     0.189    -0.056     0.000    -0.000     0.223
  19      -0.166     0.237    -0.071     0.001     0.000    -0.155
  20       0.166    -0.265     0.099    -0.004     0.002     0.184
  21      -0.044     0.136    -0.091    -0.000    -0.000     0.216
  22      -0.049    -0.019     0.068     0.024     0.007    -0.028
  23       0.336    -0.333    -0.003    -0.009    -0.001    -0.142
  24      -0.439     0.472    -0.033    -0.012    -0.009     0.197
  25      -0.138     0.196    -0.058     0.001    -0.003    -0.175
  26      -0.147     0.019     0.128     0.002    -0.000    -0.225
  27      -0.036     0.098    -0.063    -0.004     0.005    -0.284
  28       0.188    -0.256     0.068    -0.004    -0.001    -0.035
  29      -0.169    -0.057     0.226    -0.020     0.140    -0.019
  30      -0.072     0.255    -0.183    -0.000     0.000     0.145
  31      -0.093     0.075     0.018    -0.005     0.000    -0.176
  32       0.076    -0.276     0.200     0.000    -0.001    -0.082
  33      -0.155     0.302    -0.146    -0.005    -0.001     0.138
  34      -0.057     0.003     0.055     0.001     0.002     0.043
  35       0.041    -0.270     0.228    -0.002    -0.002    -0.062
  36      -0.216    -0.023     0.239    -0.128     0.078     0.383
  37      -0.139     0.200    -0.061     0.002    -0.001    -0.235
  38      -0.160     0.268    -0.108     0.000    -0.001    -0.146
  39       0.180     0.261    -0.440    -0.097     0.007     0.055
  40       0.584    -0.504    -0.080    -0.015    -0.010    -0.138
```

In LAK, every nucleus was given a gyromagnetic ratio of 1 MHz/T, so a coupling in MHz, times half of the cell's moment of 24.750 μB, is a field in tesla.

```
Fermi contact (isotropic) hyperfine coupling parameter (MHz)
 -------------------------------------------------------------
  ion      A_pw      A_1PS     A_1AE     A_1c      A_tot
 -------------------------------------------------------------
   1       0.001     0.002    -0.001    -0.002    -0.001
   2       0.006     0.006     0.016    -0.005     0.016
   3      -0.000    -0.000    -0.035    -0.001    -0.035
   4      -0.001    -0.001     0.148     0.001     0.148
   5       0.000    -0.000    -0.231    -0.004    -0.231
   6      -0.000    -0.000     0.036     0.000     0.037
   7      -0.000    -0.000    -0.042    -0.002    -0.042
   8      -0.001    -0.001     0.112     0.000     0.112
   9      -0.000    -0.000    -0.049    -0.001    -0.049
  10      -0.000    -0.000    -0.014    -0.000    -0.014
  11       4.246     4.240     5.947    -7.084     5.954
  12       4.249     4.242     6.221    -7.089     6.228
  13       4.259     4.253     5.887    -7.109     5.893
  14       4.141     4.136     5.798    -6.910     5.803
  15       4.513     4.505     6.718    -7.533     6.727
  16       4.142     4.136     5.662    -6.911     5.667
  17      -0.002    -0.002    -0.068    -0.001    -0.068
  18      -0.016    -0.016     1.056    -0.009     1.056
  19      -0.011    -0.011     0.528    -0.007     0.528
  20      -0.016    -0.016     1.393    -0.007     1.393
  21      -0.014    -0.014     1.050    -0.007     1.050
  22      -0.002    -0.002     0.137    -0.001     0.137
  23      -0.018    -0.017     2.815    -0.002     2.815
  24      -0.006    -0.006     1.437     0.000     1.437
  25      -0.010    -0.010     0.508    -0.006     0.508
  26      -0.007    -0.007     0.565    -0.003     0.565
  27      -0.017    -0.016     1.501    -0.007     1.501
  28      -0.011    -0.011     2.173    -0.000     2.173
  29      -0.006    -0.006     0.215    -0.004     0.215
  30      -0.010    -0.010     1.093    -0.004     1.093
  31      -0.009    -0.008     0.407    -0.006     0.407
  32      -0.012    -0.012     1.065    -0.006     1.065
  33      -0.014    -0.013     1.065    -0.007     1.065
  34      -0.001    -0.000     0.232     0.001     0.232
  35      -0.012    -0.012     1.036    -0.006     1.036
  36      -0.022    -0.022     1.717    -0.012     1.716
  37      -0.009    -0.009     0.732    -0.005     0.731
  38      -0.008    -0.008     0.378    -0.005     0.377
  39      -0.024    -0.024     1.563    -0.013     1.563
  40      -0.027    -0.027     1.023    -0.018     1.023

Dipolar hyperfine coupling parameters (MHz)
 ---------------------------------------------------------------------
  ion      A_xx      A_yy      A_zz      A_xy      A_xz      A_yz
 ---------------------------------------------------------------------
   1      -0.003     0.005    -0.002    -0.000    -0.000    -0.007
   2      -0.004     0.002     0.003     0.000     0.000    -0.003
   3      -0.001     0.050    -0.048     0.000    -0.000    -0.008
   4      -0.009    -0.013     0.022    -0.000     0.000    -0.007
   5      -0.008     0.044    -0.036     0.001     0.001     0.008
   6       0.001    -0.022     0.021    -0.000     0.000    -0.010
   7      -0.003     0.042    -0.039    -0.000     0.000    -0.021
   8      -0.008     0.005     0.003     0.002     0.002    -0.013
   9       0.007     0.014    -0.021    -0.000    -0.000    -0.036
  10      -0.000    -0.002     0.002    -0.000    -0.000    -0.027
  11      -0.540     0.175     0.365    -0.024    -0.047     0.755
  12       0.838    -0.445    -0.393     0.019     0.000     0.132
  13      -0.526     0.070     0.456     0.013     0.021     0.727
  14      -0.636     0.669    -0.034    -0.044    -0.036     0.795
  15      -0.187     0.208    -0.021    -0.022     0.084     0.159
  16      -0.661    -0.577     1.238     0.004    -0.017     0.176
  17      -0.046     0.019     0.027     0.002     0.008     0.058
  18       0.102     0.073    -0.175    -0.000     0.000     0.254
  19      -0.171     0.263    -0.092     0.002     0.000    -0.182
  20       0.282    -0.339     0.057    -0.000     0.006     0.206
  21       0.145     0.047    -0.192    -0.001    -0.001     0.242
  22      -0.029    -0.031     0.061     0.011     0.001    -0.027
  23       0.422    -0.425     0.004    -0.023    -0.008    -0.164
  24      -0.232     0.397    -0.164    -0.003     0.001     0.206
  25      -0.138     0.225    -0.087     0.001    -0.003    -0.196
  26      -0.153     0.007     0.146     0.001    -0.003    -0.233
  27       0.178     0.024    -0.202     0.001    -0.001    -0.303
  28       0.347    -0.353     0.006    -0.003    -0.000    -0.027
  29       0.031    -0.164     0.132     0.002     0.214    -0.017
  30       0.037     0.211    -0.247    -0.000    -0.000     0.160
  31      -0.116     0.104     0.012    -0.002    -0.000    -0.197
  32       0.132    -0.311     0.178    -0.001    -0.003    -0.084
  33      -0.011     0.240    -0.230    -0.004    -0.002     0.144
  34      -0.058    -0.005     0.062    -0.000    -0.000     0.042
  35       0.113    -0.314     0.201    -0.004    -0.004    -0.063
  36       0.242    -0.268     0.026    -0.140     0.147     0.432
  37      -0.152     0.212    -0.060     0.002    -0.000    -0.251
  38      -0.172     0.274    -0.102    -0.000     0.000    -0.166
  39       0.313     0.242    -0.556    -0.081     0.026     0.078
  40       0.578    -0.581     0.004    -0.027     0.011    -0.188
```

At Se8, atom 24 of the table, the tensor's principal values are -147.58, -358.12 and 505.71 V/Å². As 1 V/Å² is 10²⁰ V/m², Vzz = 50.571×10²¹ V/m², and η = |-14.758 − (-35.812)|/50.571 = 0.42. At Fe1 the Mössbauer line splits by (e|QVzz|/2)√(1 + η²/3) c/Eγ = (160×10⁻³¹ × 13.304×10²¹/2) × 1.056 × c/(14.41×10³) = 2.34 mm/s.

| Site | Atoms | Vzz (10²¹ V/m²) | η |
| --- | --- | --- | --- |
| F1 | 1 | +11.131 ± 0.116 | 0.09 ± <0.01 |
| F2 | 1 | +11.277 ± 0.117 | 0.05 ± <0.01 |
| Si1 | 1 | -2.025 ± 0.056 | 0.75 ± 0.03 |
| Si2 | 1 | -1.518 ± 0.029 | 0.25 ± 0.12 |
| Si3 | 1 | -2.149 ± 0.042 | 0.76 ± 0.06 |
| Si4 | 1 | -2.127 ± 0.065 | 0.35 ± 0.08 |
| Si5 | 1 | -2.526 ± 0.050 | 0.68 ± 0.07 |
| Si6 | 1 | +1.282 ± 0.061 | 0.99 ± 0.02 |
| Si7 | 1 | -2.734 ± 0.084 | 0.71 ± 0.02 |
| Si8 | 1 | -2.097 ± 0.075 | 0.73 ± 0.07 |
| Fe1 | 1 | +13.304 ± 3.604 | 0.59 ± 0.25 |
| Fe2 | 1 | +12.397 ± 4.119 | 0.61 ± 0.33 |
| Fe3 | 1 | +12.122 ± 2.556 | 0.63 ± 0.18 |
| Fe4 | 1 | +13.132 ± 2.144 | 0.86 ± 0.14 |
| Fe5 | 1 | +7.587 ± 2.955 | 0.71 ± 0.39 |
| Fe6 | 1 | +13.250 ± 1.629 | 0.81 ± 0.09 |
| Se1 | 1 | -34.127 ± 3.509 | 0.99 ± 0.08 |
| Se2 | 1 | +21.385 ± 3.430 | 0.47 ± 0.28 |
| Se3 | 1 | -27.232 ± 1.003 | 0.55 ± 0.02 |
| Se4 | 1 | +22.277 ± 2.264 | 0.06 ± <0.01 |
| Se5 | 1 | +22.503 ± 2.702 | 0.29 ± 0.20 |
| Se6 | 1 | -34.452 ± 0.566 | 0.57 ± 0.01 |
| Se7 | 1 | +26.092 ± 2.756 | 0.46 ± 0.09 |
| Se8 | 1 | +50.571 ± 0.818 | 0.42 ± 0.08 |
| Se9 | 1 | -25.171 ± 1.230 | 0.61 ± 0.02 |
| Se10 | 1 | -26.579 ± 0.652 | 0.69 ± 0.04 |
| Se11 | 1 | +20.775 ± 1.986 | 0.45 ± 0.24 |
| Se12 | 1 | +23.962 ± 3.285 | 0.17 ± 0.13 |
| Se13 | 1 | +40.944 ± 3.595 | 1.00 ± 0.08 |
| Se14 | 1 | +23.089 ± 2.265 | 0.36 ± 0.14 |
| Se15 | 1 | -21.420 ± 2.392 | 0.72 ± 0.04 |
| Se16 | 1 | +22.416 ± 1.619 | 0.15 ± 0.11 |
| Se17 | 1 | +20.180 ± 3.152 | 0.52 ± 0.23 |
| Se18 | 1 | -34.291 ± 1.229 | 0.56 ± 0.02 |
| Se19 | 1 | +22.878 ± 2.287 | 0.24 ± 0.11 |
| Se20 | 1 | +47.556 ± 2.061 | 0.44 ± 0.22 |
| Se21 | 1 | -23.242 ± 1.843 | 0.59 ± 0.01 |
| Se22 | 1 | -25.380 ± 1.246 | 0.71 ± 0.01 |
| Se23 | 1 | +21.182 ± 1.240 | 0.49 ± 0.17 |
| Se24 | 1 | +23.796 ± 1.628 | 0.15 ± 0.19 |

| Site | Nucleus | Quadrupole splitting (mm/s) |
| --- | --- | --- |
| Fe1 | ⁵⁷Fe | 2.34 ± 0.55 |
| Fe2 | ⁵⁷Fe | 2.19 ± 0.62 |
| Fe3 | ⁵⁷Fe | 2.15 ± 0.39 |
| Fe4 | ⁵⁷Fe | 2.44 ± 0.33 |
| Fe5 | ⁵⁷Fe | 1.37 ± 0.58 |
| Fe6 | ⁵⁷Fe | 2.44 ± 0.26 |

A contact field is the valence coupling A_tot and the core's A_1c together. The table's values are r²SCAN's, but for its last column. At Fe5 the field is (6.026 + (-7.345)) × 11.864 = -15.65 T. A negative field opposes the cell's net magnetic moment. Moments are those inside a sphere round each atom.

| Site | Moment (μB) | Valence part (T) | Core part (T) | Contact field (T) | Largest dipolar part (T) | Contact field in LAK (T) |
| --- | --- | --- | --- | --- | --- | --- |
| F1 | +0.001 | +0.01 | -0.01 | +0.00 ± 0.04 | +0.12 | -0.04 |
| F2 | +0.003 | +0.20 | -0.05 | +0.15 ± 0.02 | +0.09 | +0.14 |
| Si1 | +0.003 | +0.57 | -0.01 | +0.56 ± 1.00 | +0.60 | -0.45 |
| Si2 | +0.004 | +2.33 | +0.01 | +2.34 ± 0.49 | +0.27 | +1.84 |
| Si3 | +0.001 | -1.55 | -0.04 | -1.59 ± 1.32 | +0.49 | -2.91 |
| Si4 | +0.002 | +0.93 | +0.00 | +0.93 ± 0.47 | -0.28 | +0.46 |
| Si5 | +0.003 | +0.64 | -0.01 | +0.63 ± 1.17 | +0.55 | -0.54 |
| Si6 | +0.003 | +1.86 | +0.01 | +1.87 ± 0.49 | +0.19 | +1.39 |
| Si7 | +0.002 | +0.26 | -0.01 | +0.25 ± 0.87 | -0.50 | -0.62 |
| Si8 | +0.001 | +0.25 | +0.00 | +0.25 ± 0.42 | +0.31 | -0.17 |
| Fe1 | +3.358 | +65.85 | -82.80 | -16.95 ± 2.97 | +14.15 | -13.98 |
| Fe2 | +3.334 | +67.89 | -82.22 | -14.33 ± 3.68 | +12.78 | -10.65 |
| Fe3 | +3.406 | +66.42 | -84.14 | -17.73 ± 2.68 | +13.24 | -15.05 |
| Fe4 | +3.347 | +67.45 | -82.15 | -14.70 ± 1.00 | +14.86 | -13.70 |
| Fe5 | +3.490 | +71.50 | -87.14 | -15.65 ± 5.68 | +6.74 | -9.97 |
| Fe6 | +3.377 | +66.68 | -82.96 | -16.28 ± 0.88 | +15.31 | -15.39 |
| Se1 | +0.009 | -0.39 | -0.02 | -0.42 ± 0.44 | +1.01 | -0.85 |
| Se2 | +0.050 | +11.83 | -0.05 | +11.78 ± 1.18 | +3.81 | +12.96 |
| Se3 | +0.046 | +6.04 | -0.08 | +5.96 ± 0.49 | +3.58 | +6.45 |
| Se4 | +0.065 | +16.01 | -0.06 | +15.95 ± 1.21 | -4.06 | +17.15 |
| Se5 | +0.045 | +11.97 | -0.04 | +11.94 ± 0.97 | +3.16 | +12.91 |
| Se6 | +0.005 | +1.23 | +0.00 | +1.23 ± 0.45 | +0.90 | +1.68 |
| Se7 | +0.081 | +29.82 | +0.00 | +29.82 ± 4.99 | -4.58 | +34.81 |
| Se8 | +0.016 | +16.40 | +0.07 | +16.47 ± 1.31 | +6.41 | +17.78 |
| Se9 | +0.040 | +6.04 | -0.06 | +5.98 ± 0.23 | +3.38 | +6.21 |
| Se10 | +0.032 | +6.21 | -0.04 | +6.17 ± 0.79 | +3.62 | +6.95 |
| Se11 | +0.055 | +16.24 | -0.02 | +16.22 ± 2.27 | +3.71 | +18.49 |
| Se12 | +0.055 | +25.70 | +0.05 | +25.75 ± 1.14 | -3.08 | +26.89 |
| Se13 | +0.010 | +1.76 | -0.01 | +1.74 ± 0.87 | +3.23 | +2.61 |
| Se14 | +0.042 | +12.41 | -0.02 | +12.39 ± 1.09 | +3.54 | +13.48 |
| Se15 | +0.035 | +5.18 | -0.06 | +5.13 ± 0.16 | +2.67 | +4.96 |
| Se16 | +0.055 | +12.49 | -0.06 | +12.43 ± 0.67 | -3.44 | +13.10 |
| Se17 | +0.051 | +12.32 | -0.05 | +12.27 ± 0.82 | +4.05 | +13.09 |
| Se18 | +0.004 | +2.37 | +0.01 | +2.38 ± 0.50 | +0.94 | +2.88 |
| Se19 | +0.052 | +12.40 | -0.05 | +12.35 ± 0.40 | -3.29 | +12.75 |
| Se20 | +0.056 | +19.03 | -0.02 | +19.01 ± 2.08 | +6.09 | +21.09 |
| Se21 | +0.044 | +8.68 | -0.05 | +8.64 ± 0.35 | +4.01 | +8.98 |
| Se22 | +0.031 | +4.27 | -0.06 | +4.21 ± 0.39 | +3.77 | +4.60 |
| Se23 | +0.093 | +17.70 | -0.11 | +17.60 ± 1.59 | -5.28 | +19.18 |
| Se24 | +0.105 | +11.56 | -0.18 | +11.38 ± 1.06 | +6.93 | +12.44 |

### SiSe2, a competing phase

Within 0.02 Å its space group is P21/c, and its cell of 12 atoms has these vectors in Å, which fix x, y and z: a₁ = (-1.4477, 0.0000, 5.9824); a₂ = (6.4617, 0.0000, 0.0512); a₃ = (0.0000, 8.2630, 0.0000). Each atom's number in VASP's tables for this cell (a supercell has its own), its site and its fractional coordinates are:

```
  1 Si1   0.61835 0.12288 0.36507
  2 Si1   0.88165 0.87711 0.86507
  3 Si1   0.38165 0.87712 0.63493
  4 Si1   0.11835 0.12288 0.13493
  5 Se1   0.51130 0.23610 0.60879
  6 Se1   0.98870 0.76390 0.10879
  7 Se1   0.48870 0.76390 0.39121
  8 Se1   0.01130 0.23610 0.89121
  9 Se2   0.49579 0.25612 0.13621
 10 Se2   0.00421 0.74388 0.63621
 11 Se2   0.50421 0.74388 0.86379
 12 Se2   0.99579 0.25612 0.36379
```

| Site | Atoms in the cell | Neighbours (within 1.2 times either atom's nearest, as they are or scaled by covalent radii, with no atom but hydrogen between; a cation among anions lists only those) |
| --- | --- | --- |
| Si1 | 4 | 4 Se at 2.28–2.29 Å |
| Se1 | 4 | 2 Si at 2.29 Å |
| Se2 | 4 | 2 Si at 2.28–2.29 Å |

The main run is in r²SCAN, on a 4×4×3 mesh of k-points. Its settings, its last cycles and its gradients are:

```
ENCUT = 600
LASPH = True
EDIFF = 2.4e-06
ISMEAR = 0
SIGMA = 0.03
METAGGA = R2SCAN
LEFG = True

       N       E                     dE             d eps       ncg     rms          rms(c)
DAV:   6    -0.155810824655E+03   -0.26334E-04   -0.19949E-04  2288   0.574E-02    0.283E-02
DAV:   7    -0.155810818399E+03    0.62565E-05   -0.91636E-06  2048   0.132E-02    0.173E-02
DAV:   8    -0.155810817485E+03    0.91427E-06   -0.49214E-06  1320   0.847E-03
   1 F= -.15581082E+03 E0= -.15581082E+03  d E =-.590391E-15

Electric field gradients (V/A^2)
---------------------------------------------------------------------
 ion       V_xx      V_yy      V_zz      V_xy      V_xz      V_yz
---------------------------------------------------------------------
   1       1.690    -3.042     1.352     2.044    -4.209    -1.481
   2       1.690    -3.042     1.352    -2.044    -4.209     1.481
   3       1.690    -3.042     1.352     2.044    -4.209    -1.481
   4       1.690    -3.042     1.352    -2.044    -4.209     1.481
   5      76.171   114.093  -190.263    -3.016   139.104  -190.847
   6      76.171   114.093  -190.263     3.016   139.104   190.847
   7      76.171   114.093  -190.263    -3.016   139.104  -190.847
   8      76.171   114.093  -190.263     3.016   139.104   190.847
   9    -211.575    14.966   196.609  -197.729    14.787   106.051
  10    -211.575    14.966   196.609   197.729    14.787  -106.051
  11    -211.575    14.966   196.609  -197.729    14.787   106.051
  12    -211.575    14.966   196.609   197.729    14.787  -106.051
```

For an error bar it is repeated in LAK, on a 4×4×3 mesh of k-points. Its settings, its last cycles and its gradients are:

```
ENCUT = 600
LASPH = True
EDIFF = 2.4e-06
ISMEAR = 0
SIGMA = 0.03
METAGGA = LAK
LEFG = True

       N       E                     dE             d eps       ncg     rms          rms(c)
DAV:   6     0.969141547074E+02   -0.48101E-04   -0.23045E-04  2056   0.716E-02    0.242E-02
DAV:   7     0.969141165306E+02   -0.38177E-04   -0.87435E-05  1920   0.557E-02    0.607E-03
DAV:   8     0.969141181431E+02    0.16125E-05   -0.35942E-06  1584   0.933E-03
   1 F= 0.96914118E+02 E0= 0.96914118E+02  d E =-.214207E-14

Electric field gradients (V/A^2)
---------------------------------------------------------------------
 ion       V_xx      V_yy      V_zz      V_xy      V_xz      V_yz
---------------------------------------------------------------------
   1       2.279    -3.304     1.025     2.245    -4.454    -1.533
   2       2.279    -3.304     1.025    -2.245    -4.454     1.533
   3       2.279    -3.304     1.025     2.245    -4.454    -1.533
   4       2.279    -3.304     1.025    -2.245    -4.454     1.533
   5      80.809   120.164  -200.973    -1.852   145.927  -200.075
   6      80.809   120.164  -200.973     1.852   145.927   200.075
   7      80.809   120.164  -200.973    -1.852   145.927  -200.075
   8      80.809   120.164  -200.973     1.852   145.927   200.075
   9    -219.439    14.680   204.759  -204.073    13.950   114.918
  10    -219.439    14.680   204.759   204.073    13.950  -114.918
  11    -219.439    14.680   204.759  -204.073    13.950   114.918
  12    -219.439    14.680   204.759   204.073    13.950  -114.918
```

At Se2, atom 9 of the table, the tensor's principal values are 75.61, 259.00 and -334.62 V/Å². As 1 V/Å² is 10²⁰ V/m², Vzz = -33.462×10²¹ V/m², and η = |7.561 − (25.900)|/33.462 = 0.55.

| Site | Atoms | Vzz (10²¹ V/m²) | η |
| --- | --- | --- | --- |
| Si1 | 4 | +0.640 ± 0.047 | 0.19 ± <0.01 |
| Se1 | 4 | -32.159 ± 1.689 | 0.47 ± 0.01 |
| Se2 | 4 | -33.462 ± 1.212 | 0.55 ± 0.03 |

### Fe2SiSe4, a competing phase

Within 0.02 Å its space group is Pnma, and its cell of 28 atoms has these vectors in Å, which fix x, y and z: a₁ = (0.0000, 0.0000, -6.0721); a₂ = (0.0000, -7.5546, 0.0000); a₃ = (-12.9774, 0.0000, 0.0000). Each atom's number in VASP's tables for this cell (a supercell has its own), its site and its fractional coordinates are:

```
  1 Si1   0.59478 0.75000 0.41340
  2 Si1   0.09478 0.25000 0.08660
  3 Si1   0.40522 0.25000 0.58660
  4 Si1   0.90522 0.75000 0.91340
  5 Fe1   0.49323 0.75000 0.73374
  6 Fe1   0.99323 0.25000 0.76626
  7 Fe1   0.50677 0.25000 0.26626
  8 Fe1   0.00677 0.75000 0.23374
  9 Fe2   0.50000 0.50000 0.00000
 10 Fe2   0.00000 0.50000 0.50000
 11 Fe2   0.50000 0.00000 0.00000
 12 Fe2   0.00000 0.00000 0.50000
 13 Se1   0.27818 0.75000 0.90940
 14 Se1   0.77818 0.25000 0.59060
 15 Se1   0.72182 0.25000 0.09060
 16 Se1   0.22182 0.75000 0.40940
 17 Se2   0.75354 0.75000 0.07515
 18 Se2   0.25354 0.25000 0.42485
 19 Se2   0.24646 0.25000 0.92485
 20 Se2   0.74646 0.75000 0.57515
 21 Se3   0.74626 0.98783 0.83216
 22 Se3   0.24626 0.01217 0.66784
 23 Se3   0.25374 0.48783 0.16784
 24 Se3   0.75374 0.51217 0.33216
 25 Se3   0.25374 0.01217 0.16784
 26 Se3   0.75374 0.98783 0.33216
 27 Se3   0.74626 0.51217 0.83216
 28 Se3   0.24626 0.48783 0.66784
```

| Site | Atoms in the cell | Neighbours (within 1.2 times either atom's nearest, as they are or scaled by covalent radii, with no atom but hydrogen between; a cation among anions lists only those) |
| --- | --- | --- |
| Si1 | 4 | 4 Se at 2.27–2.30 Å |
| Fe1 | 4 | 6 Se at 2.57–2.69 Å |
| Fe2 | 4 | 6 Se at 2.60–2.64 Å |
| Se1 | 4 | 1 Si at 2.27 Å; 3 Fe at 2.60–2.63 Å |
| Se2 | 4 | 1 Si at 2.29 Å; 3 Fe at 2.57–2.62 Å |
| Se3 | 8 | 1 Si at 2.30 Å; 3 Fe at 2.63–2.69 Å |

The main run is in r²SCAN, on a 4×3×2 mesh of k-points. Its settings, its last cycles and its gradients are:

```
ENCUT = 600
LASPH = True
EDIFF = 5.6e-06
ISMEAR = 0
SIGMA = 0.03
ISPIN = 2
METAGGA = R2SCAN
LEFG = True
LHYPERFINE = True
NGYROMAG = 1 1 1

       N       E                     dE             d eps       ncg     rms          rms(c)
DAV:  28    -0.399507085696E+03   -0.13711E-03   -0.38438E-04 14576   0.164E-01    0.263E-02
DAV:  29    -0.399507123874E+03   -0.38178E-04   -0.21117E-05  7592   0.135E-01    0.218E-02
DAV:  30    -0.399507128875E+03   -0.50013E-05   -0.31623E-05  8360   0.149E-01
   1 F= -.39950713E+03 E0= -.39950713E+03  d E =-.249439E-11  mag=    31.9991

Electric field gradients (V/A^2)
---------------------------------------------------------------------
 ion       V_xx      V_yy      V_zz      V_xy      V_xz      V_yz
---------------------------------------------------------------------
   1       2.340     4.454    -6.795    -0.000    -0.689     0.000
   2       2.340     4.454    -6.795    -0.000     0.689     0.000
   3       2.340     4.454    -6.795     0.000    -0.689    -0.000
   4       2.340     4.454    -6.795    -0.000     0.689     0.000
   5     -58.928   156.899   -97.971     0.000    13.611     0.000
   6     -58.928   156.899   -97.971     0.000   -13.611    -0.000
   7     -58.928   156.899   -97.971     0.000    13.611    -0.000
   8     -58.928   156.899   -97.971     0.000   -13.611    -0.000
   9      41.355   -72.773    31.418   104.211    46.472   -37.875
  10      41.355   -72.773    31.418   104.211   -46.472    37.875
  11      41.355   -72.773    31.418  -104.211    46.472    37.875
  12      41.355   -72.773    31.418  -104.211   -46.472   -37.875
  13    -112.349  -146.364   258.714    -0.000   -10.139     0.000
  14    -112.349  -146.364   258.714     0.000    10.139     0.000
  15    -112.349  -146.364   258.714     0.000   -10.139    -0.000
  16    -112.349  -146.364   258.714    -0.000    10.139     0.000
  17     154.040  -143.310   -10.730    -0.000  -121.923     0.000
  18     154.040  -143.310   -10.730    -0.000   121.923     0.000
  19     154.040  -143.310   -10.730     0.000  -121.923    -0.000
  20     154.040  -143.310   -10.730     0.000   121.923    -0.000
  21     -62.533    81.413   -18.880  -124.402    71.074   -99.594
  22     -62.533    81.413   -18.880  -124.402   -71.074    99.594
  23     -62.533    81.413   -18.880   124.402    71.074    99.594
  24     -62.533    81.413   -18.880   124.402   -71.074   -99.594
  25     -62.533    81.413   -18.880  -124.402    71.074   -99.594
  26     -62.533    81.413   -18.880  -124.402   -71.074    99.594
  27     -62.533    81.413   -18.880   124.402    71.074    99.594
  28     -62.533    81.413   -18.880   124.402   -71.074   -99.594
```

For an error bar it is repeated in LAK, on a 4×3×2 mesh of k-points. Its settings, its last cycles and its gradients are:

```
ENCUT = 600
LASPH = True
EDIFF = 5.6e-06
ISMEAR = 0
SIGMA = 0.03
ISPIN = 2
METAGGA = LAK
LEFG = True
LHYPERFINE = True
NGYROMAG = 1 1 1

       N       E                     dE             d eps       ncg     rms          rms(c)
DAV:  45     0.226083717845E+03    0.19063E-05   -0.84321E-05  9480   0.132E-01    0.153E-02
DAV:  46     0.226083742549E+03    0.24705E-04   -0.69815E-05  8552   0.100E-01    0.117E-02
DAV:  47     0.226083744441E+03    0.18915E-05   -0.36829E-05  7520   0.873E-02
   1 F= 0.22608374E+03 E0= 0.22608374E+03  d E =-.176585E-30  mag=    32.0001

Electric field gradients (V/A^2)
---------------------------------------------------------------------
 ion       V_xx      V_yy      V_zz      V_xy      V_xz      V_yz
---------------------------------------------------------------------
   1       2.337     4.756    -7.093    -0.000    -0.723     0.000
   2       2.337     4.756    -7.093    -0.000     0.723     0.000
   3       2.337     4.756    -7.093    -0.000    -0.723    -0.000
   4       2.337     4.756    -7.093    -0.000     0.723     0.000
   5     -56.016   144.088   -88.072    -0.000    12.795    -0.000
   6     -56.016   144.088   -88.072    -0.000   -12.795    -0.000
   7     -56.016   144.088   -88.072     0.000    12.795    -0.000
   8     -56.016   144.088   -88.072    -0.000   -12.795    -0.000
   9      42.125   -68.049    25.924   101.186    41.111   -33.767
  10      42.125   -68.049    25.924   101.186   -41.111    33.767
  11      42.125   -68.049    25.924  -101.186    41.111    33.767
  12      42.125   -68.049    25.924  -101.186   -41.111   -33.767
  13    -120.973  -156.665   277.638     0.000   -10.374     0.000
  14    -120.973  -156.665   277.638     0.000    10.374     0.000
  15    -120.973  -156.665   277.638     0.000   -10.374    -0.000
  16    -120.973  -156.665   277.638    -0.000    10.374    -0.000
  17     169.235  -154.517   -14.718    -0.000  -135.164     0.000
  18     169.235  -154.517   -14.718    -0.000   135.164     0.000
  19     169.235  -154.517   -14.718     0.000  -135.164    -0.000
  20     169.235  -154.517   -14.718     0.000   135.164     0.000
  21     -64.755    88.603   -23.849  -134.783    76.940  -112.990
  22     -64.755    88.603   -23.849  -134.783   -76.940   112.990
  23     -64.755    88.603   -23.849   134.783    76.940   112.990
  24     -64.755    88.603   -23.849   134.783   -76.940  -112.990
  25     -64.755    88.603   -23.849  -134.783    76.940  -112.990
  26     -64.755    88.603   -23.849  -134.783   -76.940   112.990
  27     -64.755    88.603   -23.849   134.783    76.940   112.990
  28     -64.755    88.603   -23.849   134.783   -76.940  -112.990
```

In r²SCAN, every nucleus was given a gyromagnetic ratio of 1 MHz/T, so a coupling in MHz, times half of the cell's moment of 31.999 μB, is a field in tesla.

```
Fermi contact (isotropic) hyperfine coupling parameter (MHz)
 -------------------------------------------------------------
  ion      A_pw      A_1PS     A_1AE     A_1c      A_tot
 -------------------------------------------------------------
   1      -0.001    -0.001     0.026    -0.001     0.026
   2      -0.001    -0.001     0.026    -0.001     0.026
   3      -0.001    -0.001     0.026    -0.001     0.026
   4      -0.001    -0.001     0.026    -0.001     0.026
   5       3.156     3.155     4.114    -5.296     4.115
   6       3.156     3.155     4.114    -5.296     4.115
   7       3.156     3.155     4.114    -5.296     4.115
   8       3.156     3.155     4.114    -5.296     4.115
   9       3.165     3.164     4.097    -5.310     4.097
  10       3.165     3.164     4.097    -5.310     4.097
  11       3.165     3.164     4.097    -5.310     4.097
  12       3.165     3.164     4.097    -5.310     4.097
  13      -0.007    -0.007     2.588     0.004     2.588
  14      -0.007    -0.007     2.588     0.004     2.588
  15      -0.007    -0.007     2.588     0.004     2.588
  16      -0.007    -0.007     2.588     0.004     2.588
  17      -0.010    -0.010     2.344     0.000     2.344
  18      -0.010    -0.010     2.344     0.000     2.344
  19      -0.010    -0.010     2.344     0.000     2.344
  20      -0.010    -0.010     2.344     0.000     2.344
  21      -0.009    -0.010     2.302     0.001     2.302
  22      -0.009    -0.010     2.302     0.001     2.302
  23      -0.009    -0.010     2.302     0.001     2.302
  24      -0.009    -0.010     2.302     0.001     2.302
  25      -0.009    -0.010     2.302     0.001     2.302
  26      -0.009    -0.010     2.302     0.001     2.302
  27      -0.009    -0.010     2.302     0.001     2.302
  28      -0.009    -0.010     2.302     0.001     2.302

Dipolar hyperfine coupling parameters (MHz)
 ---------------------------------------------------------------------
  ion      A_xx      A_yy      A_zz      A_xy      A_xz      A_yz
 ---------------------------------------------------------------------
   1      -0.016    -0.006     0.022    -0.000    -0.001    -0.000
   2      -0.016    -0.006     0.022    -0.000     0.001     0.000
   3      -0.016    -0.006     0.022    -0.000    -0.001    -0.000
   4      -0.016    -0.006     0.022    -0.000     0.001     0.000
   5      -0.306     0.900    -0.595     0.000     0.024     0.000
   6      -0.306     0.900    -0.595     0.000    -0.024     0.000
   7      -0.306     0.900    -0.595     0.000     0.024     0.000
   8      -0.306     0.900    -0.595     0.000    -0.024     0.000
   9       0.249    -0.409     0.160     0.584     0.280    -0.199
  10       0.249    -0.409     0.160     0.584    -0.280     0.199
  11       0.249    -0.409     0.160    -0.584     0.280     0.199
  12       0.249    -0.409     0.160    -0.584    -0.280    -0.199
  13       0.097     0.165    -0.262    -0.000     0.016    -0.000
  14       0.097     0.165    -0.262    -0.000    -0.016     0.000
  15       0.097     0.165    -0.262    -0.000     0.016    -0.000
  16       0.097     0.165    -0.262    -0.000    -0.016     0.000
  17      -0.201     0.206    -0.005    -0.000     0.110    -0.000
  18      -0.201     0.206    -0.005    -0.000    -0.110     0.000
  19      -0.201     0.206    -0.005    -0.000     0.110    -0.000
  20      -0.201     0.206    -0.005    -0.000    -0.110     0.000
  21       0.073    -0.100     0.027     0.128    -0.073     0.128
  22       0.073    -0.100     0.027     0.128     0.073    -0.128
  23       0.073    -0.100     0.027    -0.128    -0.073    -0.128
  24       0.073    -0.100     0.027    -0.128     0.073     0.128
  25       0.073    -0.100     0.027     0.128    -0.073     0.128
  26       0.073    -0.100     0.027     0.128     0.073    -0.128
  27       0.073    -0.100     0.027    -0.128    -0.073    -0.128
  28       0.073    -0.100     0.027    -0.128     0.073     0.128
```

In LAK, every nucleus was given a gyromagnetic ratio of 1 MHz/T, so a coupling in MHz, times half of the cell's moment of 32.000 μB, is a field in tesla.

```
Fermi contact (isotropic) hyperfine coupling parameter (MHz)
 -------------------------------------------------------------
  ion      A_pw      A_1PS     A_1AE     A_1c      A_tot
 -------------------------------------------------------------
   1      -0.000    -0.000    -0.076    -0.002    -0.076
   2      -0.000    -0.000    -0.076    -0.002    -0.076
   3      -0.000    -0.000    -0.076    -0.002    -0.076
   4      -0.000    -0.000    -0.076    -0.002    -0.076
   5       3.256     3.252     4.245    -5.439     4.250
   6       3.256     3.252     4.245    -5.439     4.250
   7       3.256     3.252     4.245    -5.439     4.250
   8       3.256     3.252     4.245    -5.439     4.250
   9       3.275     3.269     4.337    -5.464     4.342
  10       3.275     3.269     4.337    -5.464     4.342
  11       3.275     3.269     4.337    -5.464     4.342
  12       3.275     3.269     4.337    -5.464     4.342
  13      -0.010    -0.010     2.731     0.003     2.731
  14      -0.010    -0.010     2.731     0.003     2.731
  15      -0.010    -0.010     2.731     0.003     2.731
  16      -0.010    -0.010     2.731     0.003     2.731
  17      -0.013    -0.013     2.475    -0.000     2.474
  18      -0.013    -0.013     2.475    -0.000     2.474
  19      -0.013    -0.013     2.475    -0.000     2.474
  20      -0.013    -0.013     2.475    -0.000     2.474
  21      -0.013    -0.012     2.403     0.000     2.402
  22      -0.013    -0.012     2.403     0.000     2.402
  23      -0.013    -0.012     2.403     0.000     2.402
  24      -0.013    -0.012     2.403     0.000     2.402
  25      -0.013    -0.012     2.403     0.000     2.402
  26      -0.013    -0.012     2.403     0.000     2.402
  27      -0.013    -0.012     2.403     0.000     2.402
  28      -0.013    -0.012     2.403     0.000     2.402

Dipolar hyperfine coupling parameters (MHz)
 ---------------------------------------------------------------------
  ion      A_xx      A_yy      A_zz      A_xy      A_xz      A_yz
 ---------------------------------------------------------------------
   1      -0.017    -0.005     0.023    -0.000    -0.001    -0.000
   2      -0.017    -0.005     0.023    -0.000     0.001     0.000
   3      -0.017    -0.005     0.023    -0.000    -0.001    -0.000
   4      -0.017    -0.005     0.023    -0.000     0.001     0.000
   5      -0.327     0.913    -0.586     0.000     0.024     0.000
   6      -0.327     0.913    -0.586     0.000    -0.024     0.000
   7      -0.327     0.913    -0.586     0.000     0.024     0.000
   8      -0.327     0.913    -0.586     0.000    -0.024     0.000
   9       0.279    -0.405     0.126     0.607     0.272    -0.177
  10       0.279    -0.405     0.126     0.607    -0.272     0.177
  11       0.279    -0.405     0.126    -0.607     0.272     0.177
  12       0.279    -0.405     0.126    -0.607    -0.272    -0.177
  13       0.113     0.167    -0.280    -0.000     0.019    -0.000
  14       0.113     0.167    -0.280    -0.000    -0.019     0.000
  15       0.113     0.167    -0.280    -0.000     0.019    -0.000
  16       0.113     0.167    -0.280    -0.000    -0.019     0.000
  17      -0.212     0.202     0.011    -0.000     0.134    -0.000
  18      -0.212     0.202     0.011    -0.000    -0.134     0.000
  19      -0.212     0.202     0.011    -0.000     0.134    -0.000
  20      -0.212     0.202     0.011    -0.000    -0.134     0.000
  21       0.074    -0.109     0.035     0.140    -0.083     0.145
  22       0.074    -0.109     0.035     0.140     0.083    -0.145
  23       0.074    -0.109     0.035    -0.140    -0.083    -0.145
  24       0.074    -0.109     0.035    -0.140     0.083     0.145
  25       0.074    -0.109     0.035     0.140    -0.083     0.145
  26       0.074    -0.109     0.035     0.140     0.083    -0.145
  27       0.074    -0.109     0.035    -0.140    -0.083    -0.145
  28       0.074    -0.109     0.035    -0.140     0.083     0.145
```

At Se1, atom 13 of the table, the tensor's principal values are -112.63, -146.36 and 258.99 V/Å². As 1 V/Å² is 10²⁰ V/m², Vzz = 25.899×10²¹ V/m², and η = |-11.263 − (-14.636)|/25.899 = 0.13. At Fe1 the Mössbauer line splits by (e|QVzz|/2)√(1 + η²/3) c/Eγ = (160×10⁻³¹ × 15.690×10²¹/2) × 1.015 × c/(14.41×10³) = 2.65 mm/s.

| Site | Atoms | Vzz (10²¹ V/m²) | η |
| --- | --- | --- | --- |
| Si1 | 4 | -0.685 ± 0.030 | 0.30 ± 0.03 |
| Fe1 | 4 | +15.690 ± 1.281 | 0.30 ± 0.02 |
| Fe2 | 4 | -15.195 ± 0.885 | 0.44 ± 0.05 |
| Se1 | 4 | +25.899 ± 1.892 | 0.13 ± <0.01 |
| Se2 | 4 | +21.880 ± 2.195 | 0.31 ± 0.03 |
| Se3 | 8 | +21.632 ± 2.173 | 0.26 ± 0.05 |

| Site | Nucleus | Quadrupole splitting (mm/s) |
| --- | --- | --- |
| Fe1 | ⁵⁷Fe | 2.65 ± 0.22 |
| Fe2 | ⁵⁷Fe | 2.61 ± 0.13 |

A contact field is the valence coupling A_tot and the core's A_1c together. The table's values are r²SCAN's, but for its last column. At Fe1 the field is (4.115 + (-5.296)) × 16.000 = -18.90 T. A negative field opposes the cell's net magnetic moment. Moments are those inside a sphere round each atom.

| Site | Moment (μB) | Valence part (T) | Core part (T) | Contact field (T) | Largest dipolar part (T) | Contact field in LAK (T) |
| --- | --- | --- | --- | --- | --- | --- |
| Si1 | +0.019 | +0.42 | -0.02 | +0.40 ± 1.65 | +0.35 | -1.25 |
| Fe1 | +3.488 | +65.84 | -84.73 | -18.90 ± 0.13 | +14.40 | -19.02 |
| Fe2 | +3.483 | +65.55 | -84.96 | -19.41 ± 1.46 | -13.58 | -17.95 |
| Se1 | +0.094 | +41.41 | +0.06 | +41.47 ± 2.27 | -4.20 | +43.74 |
| Se2 | +0.106 | +37.50 | +0.00 | +37.50 ± 2.08 | -4.01 | +39.58 |
| Se3 | +0.103 | +36.83 | +0.02 | +36.85 ± 1.59 | -3.95 | +38.43 |

### FeSe2, a competing phase

Within 0.02 Å its space group is Pnnm, and its cell of 6 atoms has these vectors in Å, which fix x, y and z: a₁ = (0.0000, 0.0000, 3.5714); a₂ = (4.7653, 0.0000, 0.0000); a₃ = (0.0000, 5.7411, 0.0000). Each atom's number in VASP's tables for this cell (a supercell has its own), its site and its fractional coordinates are:

```
  1 Fe1   0.00000 0.00000 0.00000
  2 Fe1   0.50000 0.50000 0.50000
  3 Se1   0.00000 0.21341 0.36947
  4 Se1   0.00000 0.78659 0.63053
  5 Se1   0.50000 0.71341 0.13053
  6 Se1   0.50000 0.28659 0.86947
```

| Site | Atoms in the cell | Neighbours (within 1.2 times either atom's nearest, as they are or scaled by covalent radii, with no atom but hydrogen between; a cation among anions lists only those) |
| --- | --- | --- |
| Fe1 | 2 | 6 Se at 2.35–2.37 Å |
| Se1 | 4 | 3 Fe at 2.35–2.37 Å; 1 Se at 2.53 Å |

The main run is in r²SCAN, on a 7×5×4 mesh of k-points. Its settings, its last cycles and its gradients are:

```
ENCUT = 600
LASPH = True
EDIFF = 1.2e-06
ISMEAR = 0
SIGMA = 0.03
METAGGA = R2SCAN
LEFG = True

       N       E                     dE             d eps       ncg     rms          rms(c)
DAV:   8    -0.903763802052E+02   -0.61805E-05   -0.62471E-06  3376   0.104E-01    0.667E-03
DAV:   9    -0.903763824460E+02   -0.22407E-05   -0.10135E-06  1976   0.435E-02    0.317E-03
DAV:  10    -0.903763825470E+02   -0.10108E-06   -0.74421E-07  2232   0.256E-02
   1 F= -.90376383E+02 E0= -.90376383E+02  d E =-.927805E-43

Electric field gradients (V/A^2)
---------------------------------------------------------------------
 ion       V_xx      V_yy      V_zz      V_xy      V_xz      V_yz
---------------------------------------------------------------------
   1      19.834     8.640   -28.474     8.913     0.000    -0.000
   2      19.834     8.640   -28.474    -8.913     0.000    -0.000
   3     147.150    35.691  -182.840  -182.325     0.000     0.000
   4     147.150    35.691  -182.840  -182.325     0.000     0.000
   5     147.150    35.691  -182.840   182.325    -0.000    -0.000
   6     147.150    35.691  -182.840   182.325    -0.000     0.000
```

For an error bar it is repeated in LAK, on a 7×5×4 mesh of k-points. Its settings, its last cycles and its gradients are:

```
ENCUT = 600
LASPH = True
EDIFF = 1.2e-06
ISMEAR = 0
SIGMA = 0.03
METAGGA = LAK
LEFG = True

       N       E                     dE             d eps       ncg     rms          rms(c)
DAV:  24     0.627820258118E+02   -0.40926E-05   -0.31803E-07  1736   0.265E-02    0.107E-03
DAV:  25     0.627820242454E+02   -0.15664E-05   -0.43043E-07  1808   0.115E-02    0.150E-03
DAV:  26     0.627820242817E+02    0.36299E-07   -0.17256E-07  1720   0.177E-02
   1 F= 0.62782024E+02 E0= 0.62782024E+02  d E =-.944494E-71

Electric field gradients (V/A^2)
---------------------------------------------------------------------
 ion       V_xx      V_yy      V_zz      V_xy      V_xz      V_yz
---------------------------------------------------------------------
   1      16.490    11.288   -27.777     8.417     0.000     0.000
   2      16.490    11.288   -27.777    -8.417     0.000    -0.000
   3     167.730    37.817  -205.547  -211.741     0.000     0.000
   4     167.730    37.817  -205.547  -211.741     0.000     0.000
   5     167.730    37.817  -205.547   211.741    -0.000     0.000
   6     167.730    37.817  -205.547   211.741    -0.000     0.000
```

At Se1, atom 3 of the table, the tensor's principal values are -99.23, -182.84 and 282.07 V/Å². As 1 V/Å² is 10²⁰ V/m², Vzz = 28.207×10²¹ V/m², and η = |-9.923 − (-18.284)|/28.207 = 0.30. At Fe1 the Mössbauer line splits by (e|QVzz|/2)√(1 + η²/3) c/Eγ = (160×10⁻³¹ × 2.847×10²¹/2) × 1.087 × c/(14.41×10³) = 0.52 mm/s.

| Site | Atoms | Vzz (10²¹ V/m²) | η |
| --- | --- | --- | --- |
| Fe1 | 2 | -2.847 ± 0.070 | 0.74 ± 0.10 |
| Se1 | 4 | +28.207 ± 4.218 | 0.30 ± 0.03 |

| Site | Nucleus | Quadrupole splitting (mm/s) |
| --- | --- | --- |
| Fe1 | ⁵⁷Fe | 0.52 ± 0.02 |

### SiF4, a competing phase

Within 0.02 Å its space group is I-43m, and its cell of 5 atoms has these vectors in Å, which fix x, y and z: a₁ = (-2.6073, 2.6073, 2.6073); a₂ = (2.6073, -2.6073, 2.6073); a₃ = (2.6073, 2.6073, -2.6073). Each atom's number in VASP's tables for this cell (a supercell has its own), its site and its fractional coordinates are:

```
  1 F1    0.65384 0.00000 0.00000
  2 F1    0.34616 0.34616 0.34616
  3 F1    0.00000 0.65384 0.00000
  4 F1    0.00000 0.00000 0.65384
  5 Si1   0.00000 0.00000 0.00000
```

| Site | Atoms in the cell | Neighbours (within 1.2 times either atom's nearest, as they are or scaled by covalent radii, with no atom but hydrogen between; a cation among anions lists only those) |
| --- | --- | --- |
| F1 | 4 | 1 Si at 1.56 Å |
| Si1 | 1 | 4 F at 1.56 Å |

The main run is in r²SCAN, on a 6×6×6 mesh of k-points. Its settings, its last cycles and its gradients are:

```
ENCUT = 600
LASPH = True
EDIFF = 1e-06
ISMEAR = 0
SIGMA = 0.03
METAGGA = R2SCAN
LEFG = True

       N       E                     dE             d eps       ncg     rms          rms(c)
DAV:   5    -0.380330955650E+02   -0.32716E-05   -0.79018E-05  1520   0.775E-02    0.411E-02
DAV:   6    -0.380331023003E+02   -0.67353E-05   -0.74686E-06  1504   0.254E-02    0.152E-02
DAV:   7    -0.380331028105E+02   -0.51015E-06   -0.66972E-07  1072   0.153E-02
   1 F= -.38033103E+02 E0= -.38033103E+02  d E =-.173412E-28

Electric field gradients (V/A^2)
---------------------------------------------------------------------
 ion       V_xx      V_yy      V_zz      V_xy      V_xz      V_yz
---------------------------------------------------------------------
   1      -0.004     0.001     0.002   -61.041   -61.032    60.980
   2      -0.000    -0.000     0.000    60.983    60.991    60.991
   3       0.001    -0.004     0.002   -61.041    60.980   -61.032
   4       0.001     0.001    -0.003    60.973   -61.034   -61.034
   5      -0.000    -0.000     0.000    -0.012    -0.011    -0.011
```

For an error bar it is repeated in LAK, on a 6×6×6 mesh of k-points. Its settings, its last cycles and its gradients are:

```
ENCUT = 600
LASPH = True
EDIFF = 1e-06
ISMEAR = 0
SIGMA = 0.03
METAGGA = LAK
LEFG = True

       N       E                     dE             d eps       ncg     rms          rms(c)
DAV:   5    -0.267295440260E+02   -0.20017E-04   -0.15765E-04  1248   0.138E-01    0.791E-02
DAV:   6    -0.267295744587E+02   -0.30433E-04   -0.25617E-05  1696   0.505E-02    0.765E-03
DAV:   7    -0.267295735665E+02    0.89215E-06   -0.28893E-06  1344   0.210E-02
   1 F= -.26729574E+02 E0= -.26729574E+02  d E =-.133545E-14

Electric field gradients (V/A^2)
---------------------------------------------------------------------
 ion       V_xx      V_yy      V_zz      V_xy      V_xz      V_yz
---------------------------------------------------------------------
   1      -0.003     0.001     0.002   -61.103   -61.096    61.053
   2      -0.000    -0.000     0.000    61.055    61.062    61.062
   3       0.001    -0.003     0.002   -61.103    61.053   -61.096
   4       0.001     0.001    -0.003    61.047   -61.097   -61.097
   5       0.000     0.000    -0.000    -0.009    -0.009    -0.009
```

At F1, atom 1 of the table, the tensor's principal values are -60.98, -61.04 and 122.02 V/Å². As 1 V/Å² is 10²⁰ V/m², Vzz = 12.202×10²¹ V/m², and η = |-6.098 − (-6.104)|/12.202 = 0.00.

| Site | Atoms | Vzz (10²¹ V/m²) | η |
| --- | --- | --- | --- |
| F1 | 4 | +12.202 ± 0.014 | 0.00 ± <0.01 |
| Si1 | 1 | -0.002 ± <0.001 | none |

### Mössbauer parameters from our DFT code

A Mössbauer spectrum senses three things at a nucleus. The electrons' density there moves the centre of the lines, which is the isomer shift. An electric field gradient splits them through the nucleus's quadrupole moment, and a magnetic field splits them through its magnetic moment.

The VASP runs don't give the electrons' total density at a nucleus, so a second plane-wave program, our DFT code, was given the same cell and atomic positions for S28, Fe2SiSe4 and FeSe2. It was set to use r²SCAN and HSE06, a cutoff of 500 eV, Gaussian smearing and no spin–orbit coupling, with the atoms held still. Its PAW datasets are its own defaults, not VASP's. It was given no Hubbard U. Spins in S28 and Fe2SiSe4 were collinear and started from the same moments as in VASP's runs for the field gradients. HSE06 wasn't run for S28, as this study leaves it out for a phase that is taken as a metal and has more than 12 atoms in its cell.

Our DFT code returns values at every nucleus. Those at Fe, which this study treats as a Mössbauer element, are listed below, rounded and with the atoms numbered as in VASP's tables. The column 'density' is the electrons' density at the nucleus in e/Å³. The column 'spin' is the density of spin-up minus spin-down electrons there, inner shells included, in the same unit, and 'moment' is the atom's spin moment in μB. The last six columns are the Cartesian components of the electric field gradient in 10²¹ V/m².

```
S28, r²SCAN, 9×3×2 k-points, smearing of 0.1 eV
warnings on these values: stability_check_not_made
atom site       density      spin  moment       xx       yy       zz       xy       xz       yz
  11 Fe1     100460.511   -1.3218   3.439  -10.454    4.760    5.694   -0.318   -0.672    6.975
  12 Fe2     100463.815   -1.0052   3.337   12.180   -8.794   -3.386   -1.891    0.288    2.613
  13 Fe3     100460.727   -1.4064   3.438   -9.855    3.331    6.525   -0.598   -0.955    6.879
  14 Fe4     100460.831   -1.0052   3.413  -12.387    8.927    3.460   -0.064   -0.072    5.643
  15 Fe5     100466.492   -1.3438   3.500   -5.854    5.817    0.037   -0.137    1.565    3.285
  16 Fe6     100459.769   -1.1561   3.420  -12.082   -0.960   13.042    0.177    0.426    0.989
```

```
Fe2SiSe4, r²SCAN, 3×3×2 k-points, smearing of 0.03 eV
warnings on these values: stability_check_not_made
atom site       density      spin  moment       xx       yy       zz       xy       xz       yz
   5 Fe1     100459.287   -1.5112   3.486   -5.831   15.586   -9.755    0.000    1.532    0.000
   6 Fe1     100459.287   -1.5112   3.486   -5.831   15.586   -9.755    0.000   -1.532    0.000
   7 Fe1     100459.287   -1.5112   3.486   -5.831   15.586   -9.755    0.000    1.532    0.000
   8 Fe1     100459.287   -1.5112   3.486   -5.831   15.586   -9.755    0.000   -1.532    0.000
   9 Fe2     100459.796   -1.7246   3.491    4.011   -7.291    3.280   10.312    4.385   -3.961
  10 Fe2     100459.796   -1.7246   3.491    4.011   -7.291    3.280   10.312   -4.385    3.961
  11 Fe2     100459.796   -1.7246   3.491    4.011   -7.291    3.280  -10.312    4.385    3.961
  12 Fe2     100459.796   -1.7246   3.491    4.011   -7.291    3.280  -10.312   -4.385   -3.961

Fe2SiSe4, HSE06, 3×3×2 k-points, smearing of 0.03 eV
warnings on these values: stability_check_not_made
atom site       density      spin  moment       xx       yy       zz       xy       xz       yz
   5 Fe1     100451.658   -3.6007   3.585   -6.130   18.773  -12.643    0.000    1.912    0.000
   6 Fe1     100451.658   -3.6007   3.585   -6.130   18.773  -12.643    0.000   -1.912    0.000
   7 Fe1     100451.658   -3.6007   3.585   -6.130   18.773  -12.643    0.000    1.912    0.000
   8 Fe1     100451.658   -3.6007   3.585   -6.130   18.773  -12.643    0.000   -1.912    0.000
   9 Fe2     100452.075   -3.7802   3.578    1.232   -9.515    8.283    8.850    7.362   -7.480
  10 Fe2     100452.075   -3.7802   3.578    1.232   -9.515    8.283    8.850   -7.362    7.480
  11 Fe2     100452.075   -3.7802   3.578    1.232   -9.515    8.283   -8.850    7.362    7.480
  12 Fe2     100452.075   -3.7802   3.578    1.232   -9.515    8.283   -8.850   -7.362   -7.480
```

```
FeSe2, r²SCAN, 5×4×3 k-points, smearing of 0.03 eV
warnings on these values: none
atom site       density       xx       yy       zz       xy       xz       yz
   1 Fe1     100469.736    2.054    0.654   -2.708    0.798    0.000    0.000
   2 Fe1     100469.736    2.054    0.654   -2.708   -0.798    0.000    0.000

FeSe2, HSE06, 5×4×3 k-points, smearing of 0.03 eV
warnings on these values: none
atom site       density       xx       yy       zz       xy       xz       yz
   1 Fe1     100462.425    1.629    0.696   -2.325    0.744    0.000    0.000
   2 Fe1     100462.425    1.629    0.696   -2.325   -0.744    0.000    0.000
```

The warning stability_check_not_made means that the run didn't test whether a lower electronic state lies close to the one that it found.

Where a site has several atoms, its value is their mean. Where r²SCAN gives a and HSE06 gives b, the result is (a + b)/2 ± |a − b|/2. That ± shows how much the choice of functional matters. It leaves out any error that both runs share, such as from the structure or from the atoms' vibrations. A value that rests on one functional names it and has no ±, which doesn't make it more certain.

The isomer shift between two sites of one isotope is δ = α Δρ, where Δρ is the difference between the electrons' densities at their nuclei. The factor α depends on how the nucleus's size changes when it is excited, and can have either sign. These runs don't give α, so no shift is stated in mm/s, and whether a spectrometer would resolve two sites is left open. The ratios between one element's differences in density are still those between its differences in isomer shift. A measured line also moves with the atoms' vibrations (the second-order Doppler shift), which isn't included.

Nearly all of the density at a nucleus comes from the innermost shells, which bonding hardly changes, and its total depends on the functional. So a difference is only taken within one functional, from a calculated site that serves as the element's zero. The zero for Fe is Fe1 of Fe2SiSe4. There r²SCAN's total minus HSE06's is 100459.287 − 100451.658 = +7.629 e/Å³.

| Phase | Site | Atoms | r²SCAN | HSE06 | Density difference Δρ (e/Å³) |
| --- | --- | --- | --- | --- | --- |
| S28 | Fe1 | 1 | 100460.511 − 100459.287 = +1.224 | none | +1.22 (r²SCAN) |
| S28 | Fe2 | 1 | 100463.815 − 100459.287 = +4.528 | none | +4.53 (r²SCAN) |
| S28 | Fe3 | 1 | 100460.727 − 100459.287 = +1.440 | none | +1.44 (r²SCAN) |
| S28 | Fe4 | 1 | 100460.831 − 100459.287 = +1.544 | none | +1.54 (r²SCAN) |
| S28 | Fe5 | 1 | 100466.492 − 100459.287 = +7.205 | none | +7.21 (r²SCAN) |
| S28 | Fe6 | 1 | 100459.769 − 100459.287 = +0.482 | none | +0.48 (r²SCAN) |
| Fe2SiSe4 | Fe1 | 4 | 100459.287 − 100459.287 = +0.000 | 100451.658 − 100451.658 = +0.000 | 0 (by definition) |
| Fe2SiSe4 | Fe2 | 4 | 100459.796 − 100459.287 = +0.509 | 100452.075 − 100451.658 = +0.417 | +0.46 ± 0.05 |
| FeSe2 | Fe1 | 2 | 100469.736 − 100459.287 = +10.449 | 100462.425 − 100451.658 = +10.767 | +10.61 ± 0.16 |

Among the sites of Fe in S28, Fe5 and Fe6 lie farthest apart in density, and so in isomer shift. Their difference is 100466.492 − 100459.769 = +6.723 e/Å³ in r²SCAN. Between S28 and a competing phase, the two sites of Fe in the table that an isomer shift would separate least are Fe6 of S28 and Fe2 of Fe2SiSe4. Their difference is 100459.769 − 100459.796 = -0.027 e/Å³ in r²SCAN.

The field gradient sets the quadrupole splitting, and our DFT code's is a second program's value to set beside VASP's. Each atom's tensor above is diagonalised by itself, and the site's eigenvalues are named so that |Vzz| ≥ |Vyy| ≥ |Vxx|. The asymmetry is η = (Vxx − Vyy)/Vzz. The eigenvalues are in 10²¹ V/m².

| Phase | Site | Functional | Vxx | Vyy | Vzz | η |
| --- | --- | --- | --- | --- | --- | --- |
| S28 | Fe1 | r²SCAN | -1.758 | -10.482 | +12.240 | (-1.758 − (-10.482))/12.240 = 0.713 |
| S28 | Fe2 | r²SCAN | -2.343 | -10.007 | +12.349 | (-2.343 − (-10.007))/12.349 = 0.621 |
| S28 | Fe3 | r²SCAN | -2.132 | -9.914 | +12.047 | (-2.132 − (-9.914))/12.047 = 0.646 |
| S28 | Fe4 | r²SCAN | -0.077 | -12.387 | +12.464 | (-0.077 − (-12.387))/12.464 = 0.988 |
| S28 | Fe5 | r²SCAN | -0.999 | -6.325 | +7.323 | (-0.999 − (-6.325))/7.323 = 0.727 |
| S28 | Fe6 | r²SCAN | -1.028 | -12.092 | +13.119 | (-1.028 − (-12.092))/13.119 = 0.843 |
| Fe2SiSe4 | Fe1 | r²SCAN | -5.304 | -10.282 | +15.586 | (-5.304 − (-10.282))/15.586 = 0.319 |
| Fe2SiSe4 | Fe1 | HSE06 | -5.610 | -13.163 | +18.773 | (-5.610 − (-13.163))/18.773 = 0.402 |
| Fe2SiSe4 | Fe2 | r²SCAN | +4.509 | +10.630 | -15.139 | (4.509 − 10.630)/(-15.139) = 0.404 |
| Fe2SiSe4 | Fe2 | HSE06 | +5.289 | +13.098 | -18.387 | (5.289 − 13.098)/(-18.387) = 0.425 |
| FeSe2 | Fe1 | r²SCAN | +0.292 | +2.416 | -2.708 | (0.292 − 2.416)/(-2.708) = 0.784 |
| FeSe2 | Fe1 | HSE06 | +0.284 | +2.041 | -2.325 | (0.284 − 2.041)/(-2.325) = 0.756 |

Taken together, the runs give these gradients.

| Phase | Site | Atoms | Vzz (10²¹ V/m²) | η |
| --- | --- | --- | --- | --- |
| S28 | Fe1 | 1 | +12.24 (r²SCAN) | 0.71 (r²SCAN) |
| S28 | Fe2 | 1 | +12.35 (r²SCAN) | 0.62 (r²SCAN) |
| S28 | Fe3 | 1 | +12.05 (r²SCAN) | 0.65 (r²SCAN) |
| S28 | Fe4 | 1 | +12.46 (r²SCAN) | 0.99 (r²SCAN) |
| S28 | Fe5 | 1 | +7.32 (r²SCAN) | 0.73 (r²SCAN) |
| S28 | Fe6 | 1 | +13.12 (r²SCAN) | 0.84 (r²SCAN) |
| Fe2SiSe4 | Fe1 | 4 | +17.18 ± 1.59 | 0.36 ± 0.04 |
| Fe2SiSe4 | Fe2 | 4 | -16.76 ± 1.62 | 0.41 ± 0.01 |
| FeSe2 | Fe1 | 2 | -2.52 ± 0.19 | 0.77 ± 0.01 |

A spin density s at the nucleus makes the Fermi contact field B = (2/3) μ₀ μB s, which splits the lines magnetically while the spins are ordered. With SciPy's physical constants, 1 e/Å³ gives (2/3) × 1.25664×10⁻⁶ T m/A × 9.27401×10⁻²⁴ A m² × 10³⁰ m⁻³ = 7.769 T. Where a site's atoms have moments of at least 0.5 μB in every run, s is multiplied by the sign of the atom's moment, so that a negative field opposes that moment.

| Phase | Site | Atoms | Cell's starting spins | r²SCAN | HSE06 | Contact field (T) |
| --- | --- | --- | --- | --- | --- | --- |
| S28 | Fe1 | 1 | parallel | 7.769 × (-1.3218) = -10.27 | none | -10.3 (r²SCAN) |
| S28 | Fe2 | 1 | parallel | 7.769 × (-1.0052) = -7.81 | none | -7.8 (r²SCAN) |
| S28 | Fe3 | 1 | parallel | 7.769 × (-1.4064) = -10.93 | none | -10.9 (r²SCAN) |
| S28 | Fe4 | 1 | parallel | 7.769 × (-1.0052) = -7.81 | none | -7.8 (r²SCAN) |
| S28 | Fe5 | 1 | parallel | 7.769 × (-1.3438) = -10.44 | none | -10.4 (r²SCAN) |
| S28 | Fe6 | 1 | parallel | 7.769 × (-1.1561) = -8.98 | none | -9.0 (r²SCAN) |
| Fe2SiSe4 | Fe1 | 4 | parallel | 7.769 × (-1.5112) = -11.74 | 7.769 × (-3.6007) = -27.97 | -19.9 ± 8.1 |
| Fe2SiSe4 | Fe2 | 4 | parallel | 7.769 × (-1.7246) = -13.40 | 7.769 × (-3.7802) = -29.37 | -21.4 ± 8.0 |

This is only the contact part of the hyperfine field. A measured splitting also holds the orbital and dipolar parts, which aren't included here. There is no row for FeSe2, which ran without spin.

### Pictures

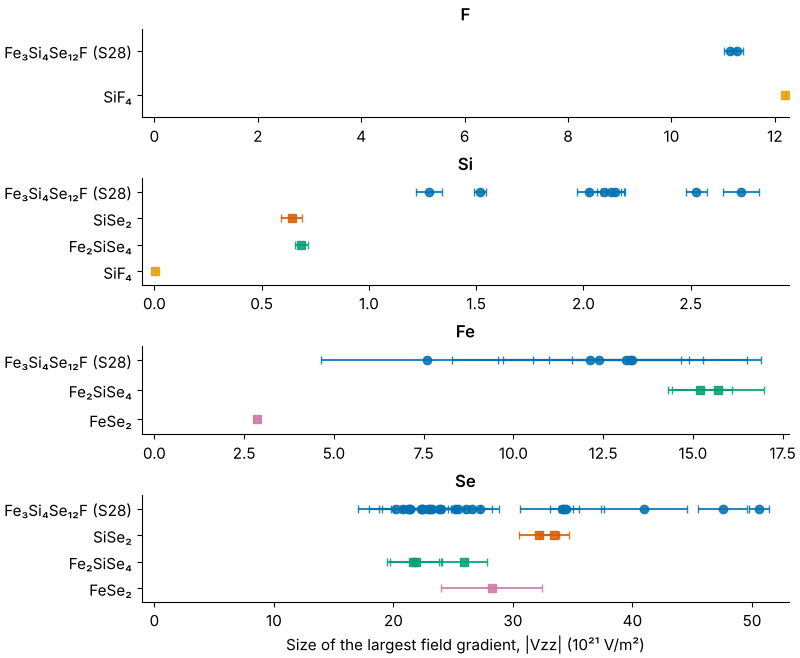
The size of the largest principal field gradient, |Vzz|, at each site of Fe3Si4Se12F (S28), as circles, and of its competing phases, as squares, in VASP's r²SCAN. A bar is the change to LAK. Each element has its own scale.

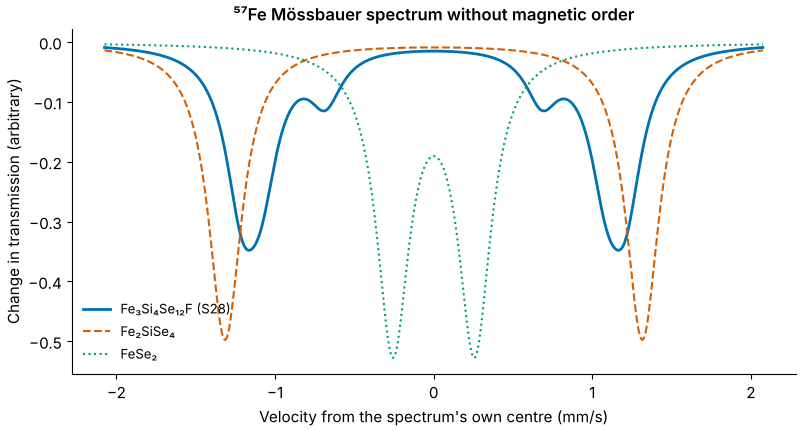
The ⁵⁷Fe Mössbauer spectrum of a powder with no static magnetic field, from VASP's gradients in r²SCAN. Lines are drawn 0.25 mm/s wide. Isomer shifts aren't drawn, so every site is centred on zero.


Each is the whole time from the start to the converged result. Like runs can differ several times over from one machine to another.

```
Our DFT code, r²SCAN, densities at the nuclei, Fe3Si4Se12F (S28), 40 atoms, 500 eV, 9×3×2 k-points: 35.3 min on 16 virtual CPU cores (Intel(R) Xeon(R) Processor @ 2.60GHz)
Our DFT code, r²SCAN, densities at the nuclei, Fe2SiSe4, 28 atoms, 500 eV, 3×3×2 k-points: 1.5 min on 16 virtual CPU cores (Intel(R) Xeon(R) Processor)
Our DFT code, HSE06, densities at the nuclei, Fe2SiSe4, 28 atoms, 500 eV, 3×3×2 k-points: 27.9 min on 16 virtual CPU cores (Intel(R) Xeon(R) Processor)
Our DFT code, r²SCAN, densities at the nuclei, FeSe2, 6 atoms, 500 eV, 5×4×3 k-points: 0.08 min on 16 virtual CPU cores (Intel(R) Xeon(R) Processor)
Our DFT code, HSE06, densities at the nuclei, FeSe2, 6 atoms, 500 eV, 5×4×3 k-points: 0.23 min on 16 virtual CPU cores (Intel(R) Xeon(R) Processor)
```

Further known sources of error: the PAW files or their frozen cores.

## Core levels of Fe3Si4Se12F, polymorph S28

A core electron's binding energy has two parts: the depth of its level in the ground state, and the energy that the other electrons gain as they screen the hole. Only the first is calculated here. The second differs between sites and between crystals, by as much or more, so these aren't the shifts that a spectrum would show. The levels are from r²SCAN, at a cutoff of 500 eV, on the structure that r²SCAN+rVV10 relaxed, and are repeated in LAK, a meta-GGA of another design, for an error bar.

No hole is made. The ground state of this crystal's supercell of 120 atoms didn't settle.

Polymorph S28 has the space group P1 and 40 atoms in its cell. Taken as metals: Fe3Si4Se12F.

Spins in S28 are parallel (ferromagnetic), as relaxed, which need not be the lowest order, though one or more runs here ended with 24.5 μB in the cell, where the relaxation had 23.8; in Fe2SiSe4 are parallel (ferromagnetic), as relaxed, which need not be the lowest order. No phase here has a Hubbard U.

For reference, SiSe2, Fe2SiSe4, FeSe2 and SiF4 are relaxed in the same way and put through the same calculation. They made up the lowest mixture of competing phases at 0 K in the learned potential of the structure search. DFT may favour another mixture, so a sample that split could hold other phases, with other spectra.

### Fe3Si4Se12F, polymorph S28

Within 0.02 Å its space group is P1, and its cell of 40 atoms has these vectors in Å, which fix x, y and z: a₁ = (3.5537, 0.0000, 0.0000); a₂ = (-1.7121, 12.7368, 0.0000); a₃ = (-0.1450, -3.2151, 21.6880). Each atom's number in VASP's tables for this cell (a supercell has its own), its site and its fractional coordinates are:

(This output is printed above, under “Field gradients and hyperfine fields at the nuclei of Fe3Si4Se12F, polymorph S28”.)

(This table is printed above, under “Field gradients and hyperfine fields at the nuclei of Fe3Si4Se12F, polymorph S28”.)

The ground state in r²SCAN, on a 9×3×2 mesh, where the Fermi level is at 3.0326 eV. Its core levels, by atom, are:

```
       N       E                     dE             d eps       ncg     rms          rms(c)
DAV:  28    -0.535172927938E+03   -0.68118E-05   -0.15767E-05 21015   0.525E-02
   1 F= -.53517293E+03 E0= -.53515260E+03  d E =-.406588E-01  mag=    23.8264

the core state eigenenergies are
   1-  1s   -668.7598
   2-  1s   -668.7983
   3-  1s  -1806.0604  2s   -140.6890  2p    -96.3419
   4-  1s  -1805.6435  2s   -140.3080  2p    -95.9589
   5-  1s  -1805.8997  2s   -140.5364  2p    -96.1890
   6-  1s  -1806.4973  2s   -141.0512  2p    -96.7095
   7-  1s  -1805.9078  2s   -140.5375  2p    -96.1904
   8-  1s  -1805.8060  2s   -140.4585  2p    -96.1100
   9-  1s  -1806.1258  2s   -140.7486  2p    -96.4019
  10-  1s  -1806.5708  2s   -141.1121  2p    -96.7711
  11-  1s  -7043.5077  2s   -827.2458  2p   -706.9433
  12-  1s  -7043.5172  2s   -827.3036  2p   -706.9978
  13-  1s  -7043.7360  2s   -827.4783  2p   -707.1754
  14-  1s  -7043.5268  2s   -827.2553  2p   -706.9539
  15-  1s  -7044.2194  2s   -828.0743  2p   -707.7615
  16-  1s  -7043.6344  2s   -827.3478  2p   -707.0476
  17-  1s -12570.1501  2s  -1624.1595  2p  -1432.0595  3s   -216.1619  3p   -154.8509
       3d    -53.1028
  18-  1s -12569.3576  2s  -1623.3993  2p  -1431.2950  3s   -215.4539  3p   -154.1447
       3d    -52.4043
  19-  1s -12570.1630  2s  -1624.1931  2p  -1432.0904  3s   -216.2252  3p   -154.9151
       3d    -53.1720
  20-  1s -12569.6050  2s  -1623.6488  2p  -1431.5442  3s   -215.7082  3p   -154.3991
       3d    -52.6593
  21-  1s -12569.4587  2s  -1623.4994  2p  -1431.3953  3s   -215.5498  3p   -154.2404
       3d    -52.4997
  22-  1s -12569.8366  2s  -1623.8662  2p  -1431.7637  3s   -215.8910  3p   -154.5807
       3d    -52.8372
  23-  1s -12569.4460  2s  -1623.4845  2p  -1431.3804  3s   -215.5334  3p   -154.2235
       3d    -52.4812
  24-  1s -12570.2500  2s  -1624.2382  2p  -1432.1411  3s   -216.2094  3p   -154.8973
       3d    -53.1444
  25-  1s -12570.0932  2s  -1624.1265  2p  -1432.0233  3s   -216.1651  3p   -154.8553
       3d    -53.1129
  26-  1s -12570.2060  2s  -1624.2440  2p  -1432.1402  3s   -216.2921  3p   -154.9826
       3d    -53.2415
  27-  1s -12569.3629  2s  -1623.4001  2p  -1431.2963  3s   -215.4492  3p   -154.1398
       3d    -52.3986
  28-  1s -12569.6428  2s  -1623.6883  2p  -1431.5834  3s   -215.7482  3p   -154.4389
       3d    -52.6985
  29-  1s -12570.2447  2s  -1624.2567  2p  -1432.1562  3s   -216.2710  3p   -154.9604
       3d    -53.2130
  30-  1s -12569.5174  2s  -1623.5557  2p  -1431.4519  3s   -215.6008  3p   -154.2912
       3d    -52.5499
  31-  1s -12570.1671  2s  -1624.1980  2p  -1432.0951  3s   -216.2323  3p   -154.9223
       3d    -53.1794
  32-  1s -12569.5935  2s  -1623.6335  2p  -1431.5294  3s   -215.6836  3p   -154.3743
       3d    -52.6336
  33-  1s -12569.3806  2s  -1623.4228  2p  -1431.3184  3s   -215.4761  3p   -154.1668
       3d    -52.4265
  34-  1s -12569.6749  2s  -1623.7107  2p  -1431.6073  3s   -215.7498  3p   -154.4400
       3d    -52.6980
  35-  1s -12569.5530  2s  -1623.5928  2p  -1431.4888  3s   -215.6414  3p   -154.3320
       3d    -52.5911
  36-  1s -12570.2739  2s  -1624.2745  2p  -1432.1757  3s   -216.2646  3p   -154.9531
       3d    -53.2028
  37-  1s -12570.3283  2s  -1624.3578  2p  -1432.2552  3s   -216.3887  3p   -155.0787
       3d    -53.3355
  38-  1s -12570.3435  2s  -1624.3782  2p  -1432.2748  3s   -216.4205  3p   -155.1108
       3d    -53.3690
  39-  1s -12569.5168  2s  -1623.5539  2p  -1431.4503  3s   -215.5983  3p   -154.2888
       3d    -52.5472
  40-  1s -12569.3326  2s  -1623.3688  2p  -1431.2654  3s   -215.4057  3p   -154.0959
       3d    -52.3538
```

The ground state in LAK, on a 9×3×2 mesh, where the Fermi level is at 3.2602 eV. Its core levels, by atom, are:

```
       N       E                     dE             d eps       ncg     rms          rms(c)
DAV:  54     0.312509354629E+03   -0.77493E-05   -0.36697E-05 21840   0.848E-02
   1 F= 0.31250935E+03 E0= 0.31253427E+03  d E =-.498239E-01  mag=    24.5137

the core state eigenenergies are
   1-  1s   -669.5591
   2-  1s   -669.6464
   3-  1s  -1808.7700  2s   -142.6060  2p    -97.8971
   4-  1s  -1808.3091  2s   -142.1779  2p    -97.4675
   5-  1s  -1808.6299  2s   -142.4730  2p    -97.7639
   6-  1s  -1809.2873  2s   -143.0396  2p    -98.3367
   7-  1s  -1808.6314  2s   -142.4698  2p    -97.7609
   8-  1s  -1808.5298  2s   -142.3867  2p    -97.6768
   9-  1s  -1808.8040  2s   -142.6340  2p    -97.9255
  10-  1s  -1809.3147  2s   -143.0551  2p    -98.3527
  11-  1s  -7053.6749  2s   -831.9887  2p   -712.2758
  12-  1s  -7053.6707  2s   -832.0268  2p   -712.3131
  13-  1s  -7053.8588  2s   -832.1761  2p   -712.4629
  14-  1s  -7053.5826  2s   -831.8842  2p   -712.1720
  15-  1s  -7054.6564  2s   -833.0873  2p   -713.3679
  16-  1s  -7053.5812  2s   -831.8663  2p   -712.1547
  17-  1s -12584.3073  2s  -1631.2979  2p  -1440.0177  3s   -219.5126  3p   -157.9031
       3d    -55.3924
  18-  1s -12583.5932  2s  -1630.6102  2p  -1439.3267  3s   -218.8672  3p   -157.2584
       3d    -54.7543
  19-  1s -12584.4808  2s  -1631.4812  2p  -1440.1998  3s   -219.7075  3p   -158.0976
       3d    -55.5891
  20-  1s -12583.7503  2s  -1630.7709  2p  -1439.4869  3s   -219.0350  3p   -157.4262
       3d    -54.9228
  21-  1s -12583.7069  2s  -1630.7223  2p  -1439.4391  3s   -218.9739  3p   -157.3648
       3d    -54.8602
  22-  1s -12584.1543  2s  -1631.1523  2p  -1439.8715  3s   -219.3688  3p   -157.7586
       3d    -55.2494
  23-  1s -12583.5907  2s  -1630.6100  2p  -1439.3261  3s   -218.8691  3p   -157.2593
       3d    -54.7532
  24-  1s -12584.3904  2s  -1631.3686  2p  -1440.0899  3s   -219.5656  3p   -157.9558
       3d    -55.4428
  25-  1s -12584.4115  2s  -1631.4169  2p  -1440.1349  3s   -219.6528  3p   -158.0432
       3d    -55.5358
  26-  1s -12584.5054  2s  -1631.5141  2p  -1440.2316  3s   -219.7574  3p   -158.1480
       3d    -55.6414
  27-  1s -12583.4921  2s  -1630.5079  2p  -1439.2245  3s   -218.7645  3p   -157.1556
       3d    -54.6511
  28-  1s -12583.7301  2s  -1630.7576  2p  -1439.4728  3s   -219.0306  3p   -157.4217
       3d    -54.9180
  29-  1s -12584.4023  2s  -1631.3971  2p  -1440.1161  3s   -219.6258  3p   -158.0167
       3d    -55.5069
  30-  1s -12583.7186  2s  -1630.7308  2p  -1439.4480  3s   -218.9761  3p   -157.3667
       3d    -54.8613
  31-  1s -12584.4813  2s  -1631.4834  2p  -1440.2018  3s   -219.7139  3p   -158.1041
       3d    -55.5960
  32-  1s -12583.7494  2s  -1630.7627  2p  -1439.4797  3s   -219.0119  3p   -157.4027
       3d    -54.8978
  33-  1s -12583.5770  2s  -1630.5941  2p  -1439.3106  3s   -218.8493  3p   -157.2403
       3d    -54.7361
  34-  1s -12583.9183  2s  -1630.9247  2p  -1439.6427  3s   -219.1592  3p   -157.5496
       3d    -55.0423
  35-  1s -12583.6959  2s  -1630.7109  2p  -1439.4277  3s   -218.9618  3p   -157.3526
       3d    -54.8478
  36-  1s -12584.3590  2s  -1631.3512  2p  -1440.0707  3s   -219.5703  3p   -157.9608
       3d    -55.4503
  37-  1s -12584.5791  2s  -1631.5820  2p  -1440.3004  3s   -219.8123  3p   -158.2026
       3d    -55.6949
  38-  1s -12584.5981  2s  -1631.6030  2p  -1440.3210  3s   -219.8395  3p   -158.2298
       3d    -55.7223
  39-  1s -12583.7950  2s  -1630.8085  2p  -1439.5255  3s   -219.0576  3p   -157.4485
       3d    -54.9434
  40-  1s -12583.5657  2s  -1630.5795  2p  -1439.2967  3s   -218.8231  3p   -157.2139
       3d    -54.7090
```

A level's depth is the Fermi level less its own energy:

| Site | Shell | Depth in r²SCAN (eV) | Depth in LAK (eV) |
| --- | --- | --- | --- |
| F1 | 1s | 671.792 | 672.819 |
| F2 | 1s | 671.831 | 672.907 |
| Si1 | 2p | 99.375 | 101.157 |
| Si2 | 2p | 98.992 | 100.728 |
| Si3 | 2p | 99.222 | 101.024 |
| Si4 | 2p | 99.742 | 101.597 |
| Si5 | 2p | 99.223 | 101.021 |
| Si6 | 2p | 99.143 | 100.937 |
| Si7 | 2p | 99.435 | 101.186 |
| Si8 | 2p | 99.804 | 101.613 |
| Fe1 | 2p | 709.976 | 715.536 |
| Fe2 | 2p | 710.030 | 715.573 |
| Fe3 | 2p | 710.208 | 715.723 |
| Fe4 | 2p | 709.987 | 715.432 |
| Fe5 | 2p | 710.794 | 716.628 |
| Fe6 | 2p | 710.080 | 715.415 |
| Se1 | 3d | 56.135 | 58.653 |
| Se2 | 3d | 55.437 | 58.015 |
| Se3 | 3d | 56.205 | 58.849 |
| Se4 | 3d | 55.692 | 58.183 |
| Se5 | 3d | 55.532 | 58.120 |
| Se6 | 3d | 55.870 | 58.510 |
| Se7 | 3d | 55.514 | 58.013 |
| Se8 | 3d | 56.177 | 58.703 |
| Se9 | 3d | 56.146 | 58.796 |
| Se10 | 3d | 56.274 | 58.902 |
| Se11 | 3d | 55.431 | 57.911 |
| Se12 | 3d | 55.731 | 58.178 |
| Se13 | 3d | 56.246 | 58.767 |
| Se14 | 3d | 55.583 | 58.122 |
| Se15 | 3d | 56.212 | 58.856 |
| Se16 | 3d | 55.666 | 58.158 |
| Se17 | 3d | 55.459 | 57.996 |
| Se18 | 3d | 55.731 | 58.303 |
| Se19 | 3d | 55.624 | 58.108 |
| Se20 | 3d | 56.235 | 58.711 |
| Se21 | 3d | 56.368 | 58.955 |
| Se22 | 3d | 56.402 | 58.983 |
| Se23 | 3d | 55.580 | 58.204 |
| Se24 | 3d | 55.386 | 57.969 |

### SiSe2, a competing phase

Within 0.02 Å its space group is P21/c, and its cell of 12 atoms has these vectors in Å, which fix x, y and z: a₁ = (-1.4477, 0.0000, 5.9824); a₂ = (6.4617, 0.0000, 0.0512); a₃ = (0.0000, 8.2630, 0.0000). Each atom's number in VASP's tables for this cell (a supercell has its own), its site and its fractional coordinates are:

(This output is printed above, under “Field gradients and hyperfine fields at the nuclei of Fe3Si4Se12F, polymorph S28”.)

(This table is printed above, under “Field gradients and hyperfine fields at the nuclei of Fe3Si4Se12F, polymorph S28”.)

The ground state in r²SCAN, on a 4×4×3 mesh, where the highest filled level is at 1.6426 and the lowest empty one at 4.2894 eV. Its core levels, by atom, are:

```
       N       E                     dE             d eps       ncg     rms          rms(c)
DAV:   8    -0.155789647522E+03   -0.37312E-08   -0.49809E-06  1568   0.968E-03
   1 F= -.15578965E+03 E0= -.15578965E+03  d E =-.131931E-17

the core state eigenenergies are
   1-  1s  -1806.2132  2s   -140.8447  2p    -96.4973
   2-  1s  -1806.2132  2s   -140.8447  2p    -96.4973
   3-  1s  -1806.2132  2s   -140.8447  2p    -96.4973
   4-  1s  -1806.2132  2s   -140.8447  2p    -96.4973
   5-  1s -12570.0310  2s  -1624.0689  2p  -1431.9651  3s   -216.1186  3p   -154.8092
       3d    -53.0684
   6-  1s -12570.0310  2s  -1624.0689  2p  -1431.9651  3s   -216.1186  3p   -154.8092
       3d    -53.0684
   7-  1s -12570.0310  2s  -1624.0689  2p  -1431.9651  3s   -216.1186  3p   -154.8092
       3d    -53.0684
   8-  1s -12570.0310  2s  -1624.0689  2p  -1431.9651  3s   -216.1186  3p   -154.8092
       3d    -53.0684
   9-  1s -12569.9974  2s  -1624.0386  2p  -1431.9344  3s   -216.0904  3p   -154.7810
       3d    -53.0405
  10-  1s -12569.9974  2s  -1624.0386  2p  -1431.9344  3s   -216.0904  3p   -154.7810
       3d    -53.0405
  11-  1s -12569.9974  2s  -1624.0386  2p  -1431.9344  3s   -216.0904  3p   -154.7810
       3d    -53.0405
  12-  1s -12569.9974  2s  -1624.0386  2p  -1431.9344  3s   -216.0904  3p   -154.7810
       3d    -53.0405
```

The ground state in LAK, on a 4×4×3 mesh, where the highest filled level is at 1.7319 and the lowest empty one at 4.5595 eV. Its core levels, by atom, are:

```
       N       E                     dE             d eps       ncg     rms          rms(c)
DAV:   8     0.969265880311E+02    0.98549E-06   -0.20879E-06  1528   0.826E-03
   1 F= 0.96926588E+02 E0= 0.96926588E+02  d E =-.486303E-18

the core state eigenenergies are
   1-  1s  -1808.9272  2s   -142.7653  2p    -98.0564
   2-  1s  -1808.9272  2s   -142.7653  2p    -98.0564
   3-  1s  -1808.9272  2s   -142.7653  2p    -98.0564
   4-  1s  -1808.9272  2s   -142.7653  2p    -98.0564
   5-  1s -12584.3503  2s  -1631.3575  2p  -1440.0752  3s   -219.6000  3p   -157.9908
       3d    -55.4845
   6-  1s -12584.3503  2s  -1631.3575  2p  -1440.0752  3s   -219.6000  3p   -157.9908
       3d    -55.4845
   7-  1s -12584.3503  2s  -1631.3575  2p  -1440.0752  3s   -219.6000  3p   -157.9908
       3d    -55.4845
   8-  1s -12584.3503  2s  -1631.3575  2p  -1440.0752  3s   -219.6000  3p   -157.9908
       3d    -55.4845
   9-  1s -12584.2892  2s  -1631.3004  2p  -1440.0176  3s   -219.5464  3p   -157.9371
       3d    -55.4308
  10-  1s -12584.2892  2s  -1631.3004  2p  -1440.0176  3s   -219.5464  3p   -157.9371
       3d    -55.4308
  11-  1s -12584.2892  2s  -1631.3004  2p  -1440.0176  3s   -219.5464  3p   -157.9371
       3d    -55.4308
  12-  1s -12584.2892  2s  -1631.3004  2p  -1440.0176  3s   -219.5464  3p   -157.9371
       3d    -55.4308
```

A level's depth is the highest filled level less its own energy:

| Site | Shell | Depth in r²SCAN (eV) | Depth in LAK (eV) |
| --- | --- | --- | --- |
| Si1 | 2p | 98.140 | 99.788 |
| Se1 | 3d | 54.711 | 57.216 |
| Se2 | 3d | 54.683 | 57.163 |

### Fe2SiSe4, a competing phase

Within 0.02 Å its space group is Pnma, and its cell of 28 atoms has these vectors in Å, which fix x, y and z: a₁ = (0.0000, 0.0000, -6.0721); a₂ = (0.0000, -7.5546, 0.0000); a₃ = (-12.9774, 0.0000, 0.0000). Each atom's number in VASP's tables for this cell (a supercell has its own), its site and its fractional coordinates are:

(This output is printed above, under “Field gradients and hyperfine fields at the nuclei of Fe3Si4Se12F, polymorph S28”.)

(This table is printed above, under “Field gradients and hyperfine fields at the nuclei of Fe3Si4Se12F, polymorph S28”.)

The ground state in r²SCAN, on a 4×3×2 mesh, where the highest filled level is at 4.4499 and the lowest empty one at 4.8764 eV. Its core levels, by atom, are:

```
       N       E                     dE             d eps       ncg     rms          rms(c)
DAV:  31    -0.399020514607E+03   -0.47473E-05   -0.15155E-05  6952   0.488E-02
   1 F= -.39902051E+03 E0= -.39902051E+03  d E =-.156476E-23  mag=    31.9999

the core state eigenenergies are
   1-  1s  -1804.4225  2s   -139.0649  2p    -94.7172
   2-  1s  -1804.4225  2s   -139.0649  2p    -94.7172
   3-  1s  -1804.4225  2s   -139.0649  2p    -94.7172
   4-  1s  -1804.4225  2s   -139.0649  2p    -94.7172
   5-  1s  -7042.2892  2s   -826.0014  2p   -705.7009
   6-  1s  -7042.2892  2s   -826.0014  2p   -705.7009
   7-  1s  -7042.2892  2s   -826.0014  2p   -705.7009
   8-  1s  -7042.2892  2s   -826.0014  2p   -705.7009
   9-  1s  -7042.1585  2s   -825.8804  2p   -705.5789
  10-  1s  -7042.1585  2s   -825.8804  2p   -705.5789
  11-  1s  -7042.1585  2s   -825.8804  2p   -705.5789
  12-  1s  -7042.1585  2s   -825.8804  2p   -705.5789
  13-  1s -12568.1884  2s  -1622.2334  2p  -1430.1283  3s   -214.2953  3p   -152.9858
       3d    -51.2449
  14-  1s -12568.1884  2s  -1622.2334  2p  -1430.1283  3s   -214.2953  3p   -152.9858
       3d    -51.2449
  15-  1s -12568.1884  2s  -1622.2334  2p  -1430.1283  3s   -214.2953  3p   -152.9858
       3d    -51.2449
  16-  1s -12568.1884  2s  -1622.2334  2p  -1430.1283  3s   -214.2953  3p   -152.9858
       3d    -51.2449
  17-  1s -12568.1920  2s  -1622.2348  2p  -1430.1301  3s   -214.2917  3p   -152.9821
       3d    -51.2410
  18-  1s -12568.1920  2s  -1622.2348  2p  -1430.1301  3s   -214.2917  3p   -152.9821
       3d    -51.2411
  19-  1s -12568.1920  2s  -1622.2348  2p  -1430.1301  3s   -214.2917  3p   -152.9821
       3d    -51.2411
  20-  1s -12568.1920  2s  -1622.2348  2p  -1430.1301  3s   -214.2917  3p   -152.9821
       3d    -51.2410
  21-  1s -12568.1974  2s  -1622.2373  2p  -1430.1332  3s   -214.2831  3p   -152.9732
       3d    -51.2314
  22-  1s -12568.1974  2s  -1622.2373  2p  -1430.1332  3s   -214.2831  3p   -152.9732
       3d    -51.2314
  23-  1s -12568.1974  2s  -1622.2373  2p  -1430.1332  3s   -214.2831  3p   -152.9732
       3d    -51.2314
  24-  1s -12568.1974  2s  -1622.2373  2p  -1430.1332  3s   -214.2831  3p   -152.9732
       3d    -51.2314
  25-  1s -12568.1974  2s  -1622.2373  2p  -1430.1332  3s   -214.2831  3p   -152.9732
       3d    -51.2314
  26-  1s -12568.1974  2s  -1622.2373  2p  -1430.1332  3s   -214.2831  3p   -152.9732
       3d    -51.2314
  27-  1s -12568.1974  2s  -1622.2373  2p  -1430.1332  3s   -214.2831  3p   -152.9732
       3d    -51.2314
  28-  1s -12568.1974  2s  -1622.2373  2p  -1430.1332  3s   -214.2831  3p   -152.9732
       3d    -51.2314
```

The ground state in LAK, on a 4×3×2 mesh, where the highest filled level is at 4.7009 and the lowest empty one at 5.2925 eV. Its core levels, by atom, are:

```
       N       E                     dE             d eps       ncg     rms          rms(c)
DAV:  38     0.226727498660E+03    0.37180E-05   -0.27415E-05  7896   0.655E-02
   1 F= 0.22672750E+03 E0= 0.22672750E+03  d E =-.242133E-30  mag=    31.9997

the core state eigenenergies are
   1-  1s  -1807.0514  2s   -140.9024  2p    -96.1930
   2-  1s  -1807.0514  2s   -140.9023  2p    -96.1929
   3-  1s  -1807.0514  2s   -140.9023  2p    -96.1929
   4-  1s  -1807.0514  2s   -140.9024  2p    -96.1930
   5-  1s  -7052.2171  2s   -830.4988  2p   -710.7871
   6-  1s  -7052.2171  2s   -830.4988  2p   -710.7871
   7-  1s  -7052.2171  2s   -830.4988  2p   -710.7871
   8-  1s  -7052.2171  2s   -830.4988  2p   -710.7871
   9-  1s  -7052.1002  2s   -830.3849  2p   -710.6738
  10-  1s  -7052.1002  2s   -830.3849  2p   -710.6738
  11-  1s  -7052.1002  2s   -830.3849  2p   -710.6738
  12-  1s  -7052.1002  2s   -830.3849  2p   -710.6738
  13-  1s -12582.3133  2s  -1629.3353  2p  -1438.0509  3s   -217.6013  3p   -155.9915
       3d    -53.4854
  14-  1s -12582.3133  2s  -1629.3353  2p  -1438.0509  3s   -217.6013  3p   -155.9915
       3d    -53.4854
  15-  1s -12582.3133  2s  -1629.3353  2p  -1438.0509  3s   -217.6013  3p   -155.9915
       3d    -53.4854
  16-  1s -12582.3133  2s  -1629.3353  2p  -1438.0509  3s   -217.6013  3p   -155.9915
       3d    -53.4854
  17-  1s -12582.3285  2s  -1629.3481  2p  -1438.0641  3s   -217.6089  3p   -155.9991
       3d    -53.4931
  18-  1s -12582.3285  2s  -1629.3481  2p  -1438.0641  3s   -217.6089  3p   -155.9991
       3d    -53.4931
  19-  1s -12582.3285  2s  -1629.3481  2p  -1438.0641  3s   -217.6089  3p   -155.9991
       3d    -53.4931
  20-  1s -12582.3285  2s  -1629.3481  2p  -1438.0641  3s   -217.6089  3p   -155.9991
       3d    -53.4931
  21-  1s -12582.3333  2s  -1629.3498  2p  -1438.0665  3s   -217.5998  3p   -155.9898
       3d    -53.4835
  22-  1s -12582.3333  2s  -1629.3498  2p  -1438.0665  3s   -217.5998  3p   -155.9898
       3d    -53.4835
  23-  1s -12582.3333  2s  -1629.3498  2p  -1438.0665  3s   -217.5998  3p   -155.9898
       3d    -53.4835
  24-  1s -12582.3333  2s  -1629.3498  2p  -1438.0665  3s   -217.5998  3p   -155.9898
       3d    -53.4835
  25-  1s -12582.3333  2s  -1629.3498  2p  -1438.0665  3s   -217.5998  3p   -155.9898
       3d    -53.4835
  26-  1s -12582.3333  2s  -1629.3498  2p  -1438.0665  3s   -217.5998  3p   -155.9898
       3d    -53.4835
  27-  1s -12582.3333  2s  -1629.3498  2p  -1438.0665  3s   -217.5998  3p   -155.9898
       3d    -53.4835
  28-  1s -12582.3333  2s  -1629.3498  2p  -1438.0665  3s   -217.5998  3p   -155.9898
       3d    -53.4835
```

A level's depth is the highest filled level less its own energy:

| Site | Shell | Depth in r²SCAN (eV) | Depth in LAK (eV) |
| --- | --- | --- | --- |
| Si1 | 2p | 99.167 | 100.894 |
| Fe1 | 2p | 710.151 | 715.488 |
| Fe2 | 2p | 710.029 | 715.375 |
| Se1 | 3d | 55.695 | 58.186 |
| Se2 | 3d | 55.691 | 58.194 |
| Se3 | 3d | 55.681 | 58.184 |

### FeSe2, a competing phase

Within 0.02 Å its space group is Pnnm, and its cell of 6 atoms has these vectors in Å, which fix x, y and z: a₁ = (0.0000, 0.0000, 3.5714); a₂ = (4.7653, 0.0000, 0.0000); a₃ = (0.0000, 5.7411, 0.0000). Each atom's number in VASP's tables for this cell (a supercell has its own), its site and its fractional coordinates are:

```
  1 Fe1   0.00000 0.00000 0.00000
  2 Fe1   0.50000 0.50000 0.50000
  3 Se1   0.00000 0.21341 0.36947
  4 Se1   0.00000 0.78659 0.63053
  5 Se1   0.50000 0.71341 0.13053
  6 Se1   0.50000 0.28659 0.86947
```

(This table is printed above, under “Field gradients and hyperfine fields at the nuclei of Fe3Si4Se12F, polymorph S28”.)

The ground state in r²SCAN, on a 7×5×4 mesh, where the highest filled level is at 6.7656 and the lowest empty one at 7.6069 eV. Its core levels, by atom, are:

```
       N       E                     dE             d eps       ncg     rms          rms(c)
DAV:  12    -0.902438156963E+02   -0.19915E-06   -0.37763E-06  2816   0.221E-02
   1 F= -.90243816E+02 E0= -.90243816E+02  d E =-.257607E-45

the core state eigenenergies are
   1-  1s  -7039.0553  2s   -822.9717  2p   -702.6637
   2-  1s  -7039.0553  2s   -822.9717  2p   -702.6637
   3-  1s -12566.7619  2s  -1620.7570  2p  -1428.6568  3s   -212.7951  3p   -151.4840
       3d    -49.7331
   4-  1s -12566.7619  2s  -1620.7570  2p  -1428.6568  3s   -212.7951  3p   -151.4840
       3d    -49.7331
   5-  1s -12566.7619  2s  -1620.7570  2p  -1428.6568  3s   -212.7951  3p   -151.4840
       3d    -49.7331
   6-  1s -12566.7619  2s  -1620.7570  2p  -1428.6568  3s   -212.7951  3p   -151.4840
       3d    -49.7331
```

The ground state in LAK, on a 7×5×4 mesh, where the highest filled level is at 6.9652 and the lowest empty one at 8.2287 eV. Its core levels, by atom, are:

```
       N       E                     dE             d eps       ncg     rms          rms(c)
DAV:  16     0.630117100101E+02    0.10047E-05   -0.31081E-07  1960   0.204E-02
   1 F= 0.63011710E+02 E0= 0.63011710E+02  d E =-.314031E-75

the core state eigenenergies are
   1-  1s  -7049.1213  2s   -827.4917  2p   -707.8054
   2-  1s  -7049.1213  2s   -827.4917  2p   -707.8054
   3-  1s -12580.7267  2s  -1627.7195  2p  -1436.4366  3s   -215.9889  3p   -154.3789
       3d    -51.8652
   4-  1s -12580.7267  2s  -1627.7195  2p  -1436.4366  3s   -215.9889  3p   -154.3789
       3d    -51.8652
   5-  1s -12580.7267  2s  -1627.7195  2p  -1436.4366  3s   -215.9889  3p   -154.3789
       3d    -51.8652
   6-  1s -12580.7267  2s  -1627.7195  2p  -1436.4366  3s   -215.9889  3p   -154.3789
       3d    -51.8652
```

A level's depth is the highest filled level less its own energy:

| Site | Shell | Depth in r²SCAN (eV) | Depth in LAK (eV) |
| --- | --- | --- | --- |
| Fe1 | 2p | 709.429 | 714.771 |
| Se1 | 3d | 56.499 | 58.830 |

### SiF4, a competing phase

Within 0.02 Å its space group is I-43m, and its cell of 5 atoms has these vectors in Å, which fix x, y and z: a₁ = (-2.6073, 2.6073, 2.6073); a₂ = (2.6073, -2.6073, 2.6073); a₃ = (2.6073, 2.6073, -2.6073). Each atom's number in VASP's tables for this cell (a supercell has its own), its site and its fractional coordinates are:

```
  1 F1    0.65384 0.00000 0.00000
  2 F1    0.34616 0.34616 0.34616
  3 F1    0.00000 0.65384 0.00000
  4 F1    0.00000 0.00000 0.65384
  5 Si1   0.00000 0.00000 0.00000
```

| Site | Atoms in the cell | Neighbours (within 1.2 times either atom's nearest, as they are or scaled by covalent radii, with no atom but hydrogen between; a cation among anions lists only those) |
| --- | --- | --- |
| F1 | 4 | 1 Si at 1.56 Å |
| Si1 | 1 | 4 F at 1.56 Å |

The ground state in r²SCAN, on a 6×6×6 mesh, where the highest filled level is at -3.8919 and the lowest empty one at 4.9819 eV. Its core levels, by atom, are:

```
       N       E                     dE             d eps       ncg     rms          rms(c)
DAV:   7    -0.380384612315E+02   -0.78276E-06   -0.91435E-07  1104   0.131E-02
   1 F= -.38038461E+02 E0= -.38038461E+02  d E =-.242303E-27

the core state eigenenergies are
   1-  1s   -670.1345
   2-  1s   -670.1345
   3-  1s   -670.1345
   4-  1s   -670.1345
   5-  1s  -1808.2149  2s   -142.6374  2p    -98.3081
```

The ground state in LAK, on a 6×6×6 mesh, where the highest filled level is at -3.9128 and the lowest empty one at 4.7379 eV. Its core levels, by atom, are:

```
       N       E                     dE             d eps       ncg     rms          rms(c)
DAV:   9    -0.267849724431E+02   -0.83001E-07   -0.99747E-08   944   0.355E-03
   1 F= -.26784972E+02 E0= -.26784972E+02  d E =-.573438E-16

the core state eigenenergies are
   1-  1s   -671.1512
   2-  1s   -671.1512
   3-  1s   -671.1512
   4-  1s   -671.1512
   5-  1s  -1811.3213  2s   -144.9210  2p   -100.2338
```

A level's depth is the highest filled level less its own energy:

| Site | Shell | Depth in r²SCAN (eV) | Depth in LAK (eV) |
| --- | --- | --- | --- |
| F1 | 1s | 666.243 | 667.238 |
| Si1 | 2p | 94.416 | 96.321 |

### Shifts

A shift is a site's depth less the mean of that element's depths in the reference, weighted by atoms.

| Line | Phase | Site | Atoms | Reference | That shell's level, without the hole (eV) |
| --- | --- | --- | --- | --- | --- |
| F 1s | S28 | F1 | 1 | SiF4 | +5.55 ± 0.03 |
| F 1s | S28 | F2 | 1 | SiF4 | +5.59 ± 0.08 |
| F 1s | SiF4 | F1 | 4 | SiF4 | the reference |
| Si 2p | S28 | Si1 | 1 | SiSe2 | +1.23 ± 0.13 |
| Si 2p | S28 | Si2 | 1 | SiSe2 | +0.85 ± 0.09 |
| Si 2p | S28 | Si3 | 1 | SiSe2 | +1.08 ± 0.15 |
| Si 2p | S28 | Si4 | 1 | SiSe2 | +1.60 ± 0.21 |
| Si 2p | S28 | Si5 | 1 | SiSe2 | +1.08 ± 0.15 |
| Si 2p | S28 | Si6 | 1 | SiSe2 | +1.00 ± 0.15 |
| Si 2p | S28 | Si7 | 1 | SiSe2 | +1.29 ± 0.10 |
| Si 2p | S28 | Si8 | 1 | SiSe2 | +1.66 ± 0.16 |
| Si 2p | SiSe2 | Si1 | 4 | SiSe2 | the reference |
| Si 2p | Fe2SiSe4 | Si1 | 4 | SiSe2 | +1.03 ± 0.08 |
| Si 2p | SiF4 | Si1 | 1 | SiSe2 | -3.72 ± 0.26 |
| Fe 2p | S28 | Fe1 | 1 | Fe2SiSe4 | -0.11 ± 0.22 |
| Fe 2p | S28 | Fe2 | 1 | Fe2SiSe4 | -0.06 ± 0.20 |
| Fe 2p | S28 | Fe3 | 1 | Fe2SiSe4 | +0.12 ± 0.17 |
| Fe 2p | S28 | Fe4 | 1 | Fe2SiSe4 | -0.10 ± 0.10 |
| Fe 2p | S28 | Fe5 | 1 | Fe2SiSe4 | +0.70 ± 0.49 |
| Fe 2p | S28 | Fe6 | 1 | Fe2SiSe4 | -0.01 ± 0.01 |
| Fe 2p | Fe2SiSe4 | Fe1 | 4 | Fe2SiSe4 | +0.06 ± <0.01 |
| Fe 2p | Fe2SiSe4 | Fe2 | 4 | Fe2SiSe4 | -0.06 ± <0.01 |
| Fe 2p | FeSe2 | Fe1 | 2 | Fe2SiSe4 | -0.66 ± <0.01 |
| Se 3d | S28 | Se1 | 1 | SiSe2 | +1.44 ± 0.02 |
| Se 3d | S28 | Se2 | 1 | SiSe2 | +0.74 ± 0.09 |
| Se 3d | S28 | Se3 | 1 | SiSe2 | +1.51 ± 0.15 |
| Se 3d | S28 | Se4 | 1 | SiSe2 | +0.99 ± <0.01 |
| Se 3d | S28 | Se5 | 1 | SiSe2 | +0.84 ± 0.10 |
| Se 3d | S28 | Se6 | 1 | SiSe2 | +1.17 ± 0.15 |
| Se 3d | S28 | Se7 | 1 | SiSe2 | +0.82 ± 0.01 |
| Se 3d | S28 | Se8 | 1 | SiSe2 | +1.48 ± 0.03 |
| Se 3d | S28 | Se9 | 1 | SiSe2 | +1.45 ± 0.16 |
| Se 3d | S28 | Se10 | 1 | SiSe2 | +1.58 ± 0.14 |
| Se 3d | S28 | Se11 | 1 | SiSe2 | +0.73 ± 0.01 |
| Se 3d | S28 | Se12 | 1 | SiSe2 | +1.03 ± 0.05 |
| Se 3d | S28 | Se13 | 1 | SiSe2 | +1.55 ± 0.03 |
| Se 3d | S28 | Se14 | 1 | SiSe2 | +0.89 ± 0.05 |
| Se 3d | S28 | Se15 | 1 | SiSe2 | +1.51 ± 0.15 |
| Se 3d | S28 | Se16 | 1 | SiSe2 | +0.97 ± <0.01 |
| Se 3d | S28 | Se17 | 1 | SiSe2 | +0.76 ± 0.04 |
| Se 3d | S28 | Se18 | 1 | SiSe2 | +1.03 ± 0.08 |
| Se 3d | S28 | Se19 | 1 | SiSe2 | +0.93 ± 0.01 |
| Se 3d | S28 | Se20 | 1 | SiSe2 | +1.54 ± 0.02 |
| Se 3d | S28 | Se21 | 1 | SiSe2 | +1.67 ± 0.09 |
| Se 3d | S28 | Se22 | 1 | SiSe2 | +1.70 ± 0.09 |
| Se 3d | S28 | Se23 | 1 | SiSe2 | +0.88 ± 0.13 |
| Se 3d | S28 | Se24 | 1 | SiSe2 | +0.69 ± 0.09 |
| Se 3d | SiSe2 | Se1 | 4 | SiSe2 | +0.01 ± 0.01 |
| Se 3d | SiSe2 | Se2 | 4 | SiSe2 | -0.01 ± 0.01 |
| Se 3d | Fe2SiSe4 | Se1 | 4 | SiSe2 | +1.00 ± <0.01 |
| Se 3d | Fe2SiSe4 | Se2 | 4 | SiSe2 | +0.99 ± 0.01 |
| Se 3d | Fe2SiSe4 | Se3 | 8 | SiSe2 | +0.98 ± 0.01 |
| Se 3d | FeSe2 | Se1 | 4 | SiSe2 | +1.80 ± 0.16 |


Each is the whole time from the start to the converged result. Like runs can differ several times over from one machine to another.

```
```

## Valence photoemission of Fe3Si4Se12F, polymorph S28

An X-ray ejects a valence electron from close to a nucleus, where its orbital is much as in the free atom. So the spectrum is the density of filled states, with each element's s, p, d and f parts weighted by that atomic shell's cross-section: I(E) = Σ (σ/s) × D(E), with s the share that is explained below. The weights fall at different rates as the photons harden, so two photon energies tell the orbitals apart.

The states are from r²SCAN, at a cutoff of 500 eV, on the structure that r²SCAN+rVV10 relaxed, and are repeated in LAK, a meta-GGA of another design, for an error bar. Their energies are Kohn–Sham levels, which put localised bands at too small a binding energy. Spin–orbit splitting, satellites, lifetimes and the angle of emission are left out. Spectra are broadened to 0.6 eV at half height.

A cross-section is for a whole electron, while D(E) counts only the part of each state that lies inside the atoms' spheres. So each cross-section is divided by the share of the free atom's orbital that lies inside the same sphere. That is rough where the share is small, as for a cation's empty outer shells.

Nothing bound by more than 34 eV is shown.

Polymorph S28 has the space group P1 and 40 atoms in its cell. Taken as metals: Fe3Si4Se12F.

Spins in S28 are parallel (ferromagnetic), as relaxed, which need not be the lowest order; in Fe2SiSe4 are parallel (ferromagnetic), as relaxed, which need not be the lowest order. No phase here has a Hubbard U.

For reference, SiSe2, Fe2SiSe4, FeSe2 and SiF4 are relaxed in the same way and put through the same calculation. They made up the lowest mixture of competing phases at 0 K in the learned potential of the structure search. DFT may favour another mixture, so a sample that split could hold other phases, with other spectra.

The cross-sections are calculated for free atoms in their ground configurations, in the Hartree–Fock–Slater model, without relativity. For each electron of a shell l they are σ = (4π²αω/3)[l R(l − 1)² + (l + 1) R(l + 1)²]/(2l + 1), with R the radial dipole integral to the continuum. Each orbital is given the cross-section of the element's outermost shell of that kind. Where the filled s or p shell beneath is in the valence too, states within 6 eV of that deep band's peak are given the deep shell's cross-section instead. A d or f part with no such shell in the valence is mostly the neighbours' tails, and gets no weight.

| Shell | Level in the free atom (eV) | Barns per electron at 1.5 keV | Barns per electron at 6 keV | Radius set for the sphere (Å) | Share inside it |
| --- | --- | --- | --- | --- | --- |
| F 2s | -35.9 | 1400 | 29.8 | 0.85 | 0.908 |
| F 2p | -17.0 | 126 | 0.679 | 0.85 | 0.846 |
| Si 3s | -13.6 | 538 | 16.4 | 1.11 | 0.571 |
| Si 3p | -6.5 | 92.5 | 0.771 | 1.11 | 0.358 |
| Fe 4s | -7.4 | 330 | 16.4 | 1.32 | 0.387 |
| Fe 4p | -3.6 | 87.4 | 1.55 | 1.32 | 0.124 |
| Fe 3d | -13.1 | 379 | 1.48 | 1.32 | 0.974 |
| Se 4s | -20.4 | 1070 | 63.6 | 1.2 | 0.805 |
| Se 4p | -9.6 | 695 | 18 | 1.2 | 0.602 |

### Fe3Si4Se12F, polymorph S28

In r²SCAN, on a 11×3×2 mesh, the Fermi level is at 3.0961 eV. The settings and the last cycles are below, and then, as a sample of VASP's projections, those of the highest filled band of spin up at the first k-point. The atoms are 2 F, 8 Si, 6 Fe, 24 Se, in that order.

```
ENCUT = 500
ISMEAR = 0
SIGMA = 0.1
ISPIN = 2
METAGGA = R2SCAN
LORBIT = 1
RWIGS = 0.85 1.11 1.32 1.2

       N       E                     dE             d eps       ncg     rms          rms(c)
DAV:  25    -0.535197401653E+03   -0.41814E-04   -0.11040E-04 23895   0.200E-01    0.448E-02
DAV:  26    -0.535197426126E+03   -0.24472E-04   -0.86424E-05 23580   0.142E-01
   1 F= -.53519743E+03 E0= -.53517433E+03  d E =-.461842E-01  mag=    23.7868

band   149 # energy    2.99457493 # occ.  0.92443706
ion      s     py     pz     px    dxy    dyz    dz2    dxz  x2-y2  fy3x2   fxyz   fyz2    fz3   fxz2   fzx2    fx3    tot
    1  0.000  0.000  0.000  0.000  0.000  0.000  0.000  0.000  0.000  0.000  0.000  0.000  0.000  0.000  0.000  0.000  0.000
    2  0.000  0.000  0.000  0.000  0.000  0.000  0.000  0.000  0.000  0.000  0.000  0.000  0.000  0.000  0.000  0.000  0.000
    3  0.000  0.000  0.000  0.000  0.000  0.000  0.000  0.000  0.000  0.000  0.000  0.000  0.000  0.000  0.000  0.000  0.000
    4  0.000  0.000  0.000  0.000  0.000  0.000  0.000  0.000  0.000  0.000  0.000  0.000  0.000  0.000  0.000  0.000  0.000
    5  0.000  0.000  0.000  0.000  0.000  0.000  0.000  0.000  0.000  0.000  0.000  0.000  0.000  0.000  0.000  0.000  0.000
    6  0.000  0.000  0.000  0.000  0.000  0.000  0.000  0.000  0.000  0.000  0.000  0.000  0.000  0.000  0.000  0.000  0.000
    7  0.000  0.000  0.000  0.008  0.006  0.000  0.000  0.002  0.000  0.000  0.000  0.000  0.000  0.000  0.000  0.000  0.017
    8  0.001  0.000  0.000  0.000  0.000  0.000  0.000  0.002  0.000  0.000  0.000  0.000  0.000  0.000  0.000  0.000  0.004
    9  0.000  0.000  0.000  0.001  0.000  0.000  0.000  0.001  0.000  0.000  0.000  0.000  0.000  0.000  0.000  0.000  0.002
   10  0.000  0.000  0.000  0.000  0.000  0.000  0.000  0.000  0.000  0.000  0.000  0.000  0.000  0.000  0.000  0.000  0.001
   11  0.000  0.000  0.000  0.000  0.000  0.000  0.000  0.000  0.000  0.000  0.000  0.000  0.000  0.000  0.000  0.000  0.000
   12  0.000  0.000  0.000  0.000  0.000  0.000  0.000  0.000  0.000  0.000  0.000  0.000  0.000  0.000  0.000  0.000  0.000
   13  0.000  0.000  0.000  0.000  0.000  0.000  0.000  0.000  0.000  0.000  0.000  0.000  0.000  0.000  0.000  0.000  0.000
   14  0.000  0.000  0.000  0.000  0.010  0.000  0.000  0.008  0.000  0.000  0.000  0.000  0.000  0.000  0.000  0.000  0.018
   15  0.000  0.000  0.000  0.001  0.028  0.001  0.002  0.013  0.001  0.000  0.001  0.000  0.000  0.001  0.000  0.001  0.048
   16  0.000  0.000  0.000  0.000  0.000  0.000  0.000  0.008  0.000  0.000  0.000  0.000  0.000  0.000  0.000  0.000  0.008
   17  0.000  0.000  0.000  0.000  0.000  0.000  0.000  0.000  0.000  0.000  0.000  0.000  0.000  0.000  0.000  0.000  0.000
   18  0.000  0.000  0.000  0.000  0.000  0.000  0.000  0.000  0.000  0.000  0.000  0.000  0.000  0.000  0.000  0.000  0.000
   19  0.000  0.000  0.000  0.000  0.000  0.000  0.000  0.000  0.000  0.000  0.000  0.000  0.000  0.000  0.000  0.000  0.000
   20  0.000  0.000  0.000  0.000  0.000  0.000  0.000  0.000  0.000  0.000  0.000  0.000  0.000  0.000  0.000  0.000  0.000
   21  0.000  0.000  0.000  0.000  0.000  0.000  0.000  0.000  0.000  0.000  0.000  0.000  0.000  0.000  0.000  0.000  0.000
   22  0.000  0.000  0.000  0.003  0.000  0.000  0.000  0.000  0.000  0.000  0.000  0.000  0.000  0.000  0.000  0.000  0.003
   23  0.000  0.000  0.000  0.004  0.000  0.000  0.000  0.000  0.000  0.000  0.000  0.000  0.000  0.000  0.000  0.000  0.004
   24  0.000  0.000  0.000  0.000  0.000  0.000  0.000  0.000  0.000  0.000  0.000  0.000  0.000  0.000  0.000  0.000  0.000
   25  0.000  0.000  0.000  0.000  0.000  0.000  0.000  0.000  0.000  0.000  0.000  0.000  0.000  0.000  0.000  0.000  0.001
   26  0.000  0.000  0.000  0.000  0.000  0.000  0.000  0.000  0.000  0.000  0.000  0.000  0.000  0.000  0.000  0.000  0.000
   27  0.000  0.000  0.000  0.000  0.000  0.000  0.000  0.000  0.000  0.000  0.000  0.000  0.000  0.000  0.000  0.000  0.000
   28  0.000  0.000  0.000  0.001  0.000  0.000  0.000  0.000  0.000  0.000  0.000  0.000  0.000  0.000  0.000  0.000  0.001
   29  0.000  0.000  0.002  0.017  0.000  0.000  0.000  0.000  0.000  0.000  0.000  0.000  0.000  0.000  0.000  0.000  0.019
   30  0.000  0.000  0.000  0.025  0.000  0.000  0.000  0.000  0.000  0.000  0.000  0.000  0.000  0.000  0.000  0.000  0.025
   31  0.000  0.000  0.000  0.028  0.000  0.000  0.000  0.000  0.000  0.000  0.000  0.000  0.000  0.000  0.000  0.000  0.028
   32  0.000  0.000  0.000  0.012  0.000  0.000  0.000  0.000  0.000  0.000  0.000  0.000  0.000  0.000  0.000  0.000  0.012
   33  0.000  0.000  0.000  0.012  0.000  0.000  0.000  0.000  0.000  0.000  0.000  0.000  0.000  0.000  0.000  0.000  0.013
   34  0.000  0.000  0.000  0.000  0.000  0.000  0.000  0.000  0.000  0.000  0.000  0.000  0.000  0.000  0.000  0.000  0.000
   35  0.000  0.000  0.000  0.007  0.000  0.000  0.000  0.000  0.000  0.000  0.000  0.000  0.000  0.000  0.000  0.000  0.007
   36  0.000  0.000  0.000  0.004  0.000  0.000  0.000  0.000  0.000  0.000  0.000  0.000  0.000  0.000  0.000  0.000  0.005
   37  0.000  0.000  0.000  0.004  0.000  0.000  0.000  0.000  0.000  0.000  0.000  0.000  0.000  0.000  0.000  0.000  0.004
   38  0.000  0.000  0.000  0.001  0.000  0.000  0.000  0.000  0.000  0.000  0.000  0.000  0.000  0.000  0.000  0.000  0.001
   39  0.000  0.001  0.000  0.112  0.000  0.000  0.000  0.000  0.000  0.000  0.000  0.000  0.000  0.000  0.000  0.000  0.113
   40  0.000  0.000  0.000  0.297  0.001  0.000  0.000  0.000  0.000  0.000  0.000  0.000  0.000  0.000  0.000  0.000  0.299
tot    0.001  0.002  0.003  0.541  0.046  0.001  0.002  0.036  0.001  0.000  0.001  0.000  0.000  0.001  0.000  0.002  0.636
```

In LAK, on a 11×3×2 mesh, the Fermi level is at 3.3181 eV. The settings and the last cycles are below, and then, as a sample of VASP's projections, those of the highest filled band of spin up at the first k-point. The atoms are 2 F, 8 Si, 6 Fe, 24 Se, in that order.

```
ENCUT = 500
ISMEAR = 0
SIGMA = 0.1
ISPIN = 2
METAGGA = LAK
LORBIT = 1
RWIGS = 0.85 1.11 1.32 1.2

       N       E                     dE             d eps       ncg     rms          rms(c)
DAV:  26     0.312499558646E+03   -0.47114E-03   -0.63250E-04 34860   0.335E-01    0.145E-01
DAV:  27     0.312499581805E+03    0.23159E-04   -0.22241E-04 36465   0.789E-02
   1 F= 0.31249958E+03 E0= 0.31252650E+03  d E =-.538397E-01  mag=    24.7157

band   151 # energy    3.21884639 # occ.  0.91979823
ion      s     py     pz     px    dxy    dyz    dz2    dxz  x2-y2  fy3x2   fxyz   fyz2    fz3   fxz2   fzx2    fx3    tot
    1  0.000  0.000  0.000  0.000  0.000  0.000  0.000  0.000  0.000  0.000  0.000  0.000  0.000  0.000  0.000  0.000  0.000
    2  0.000  0.000  0.000  0.000  0.000  0.000  0.000  0.000  0.000  0.000  0.000  0.000  0.000  0.000  0.000  0.000  0.000
    3  0.000  0.000  0.000  0.004  0.003  0.000  0.000  0.002  0.000  0.000  0.000  0.000  0.000  0.000  0.000  0.000  0.011
    4  0.000  0.000  0.000  0.000  0.000  0.000  0.000  0.000  0.000  0.000  0.000  0.000  0.000  0.000  0.000  0.000  0.000
    5  0.000  0.000  0.000  0.000  0.002  0.000  0.000  0.000  0.000  0.000  0.000  0.000  0.000  0.000  0.000  0.000  0.002
    6  0.000  0.000  0.000  0.003  0.003  0.000  0.000  0.000  0.000  0.000  0.000  0.000  0.000  0.000  0.000  0.000  0.006
    7  0.000  0.000  0.000  0.000  0.000  0.000  0.000  0.000  0.000  0.000  0.000  0.000  0.000  0.000  0.000  0.000  0.000
    8  0.000  0.000  0.000  0.000  0.000  0.000  0.000  0.000  0.000  0.000  0.000  0.000  0.000  0.000  0.000  0.000  0.000
    9  0.000  0.000  0.000  0.000  0.000  0.000  0.000  0.000  0.000  0.000  0.000  0.000  0.000  0.000  0.000  0.000  0.000
   10  0.000  0.000  0.000  0.000  0.000  0.000  0.000  0.000  0.000  0.000  0.000  0.000  0.000  0.000  0.000  0.000  0.000
   11  0.000  0.000  0.000  0.001  0.005  0.000  0.000  0.008  0.000  0.000  0.000  0.000  0.000  0.000  0.000  0.000  0.013
   12  0.000  0.000  0.000  0.000  0.000  0.000  0.000  0.001  0.000  0.000  0.000  0.000  0.000  0.000  0.000  0.000  0.002
   13  0.000  0.000  0.000  0.000  0.054  0.000  0.000  0.076  0.000  0.000  0.000  0.000  0.000  0.000  0.000  0.000  0.131
   14  0.000  0.000  0.000  0.000  0.000  0.000  0.000  0.000  0.000  0.000  0.000  0.000  0.000  0.000  0.000  0.000  0.000
   15  0.000  0.000  0.000  0.000  0.000  0.000  0.000  0.000  0.000  0.000  0.000  0.000  0.000  0.000  0.000  0.000  0.000
   16  0.000  0.000  0.000  0.000  0.000  0.000  0.000  0.001  0.000  0.000  0.000  0.000  0.000  0.000  0.000  0.000  0.001
   17  0.000  0.000  0.000  0.005  0.000  0.000  0.000  0.000  0.000  0.000  0.000  0.000  0.000  0.000  0.000  0.000  0.005
   18  0.000  0.000  0.000  0.024  0.000  0.000  0.000  0.000  0.000  0.000  0.000  0.000  0.000  0.000  0.000  0.000  0.024
   19  0.000  0.000  0.000  0.022  0.000  0.000  0.000  0.000  0.000  0.000  0.000  0.000  0.000  0.000  0.000  0.000  0.022
   20  0.000  0.000  0.000  0.146  0.000  0.000  0.000  0.000  0.000  0.000  0.000  0.000  0.000  0.000  0.000  0.000  0.146
   21  0.000  0.000  0.000  0.009  0.000  0.000  0.000  0.000  0.000  0.000  0.000  0.000  0.000  0.000  0.000  0.000  0.009
   22  0.000  0.000  0.000  0.000  0.000  0.000  0.000  0.000  0.000  0.000  0.000  0.000  0.000  0.000  0.000  0.000  0.000
   23  0.000  0.000  0.000  0.059  0.000  0.000  0.000  0.000  0.000  0.000  0.000  0.000  0.000  0.000  0.000  0.000  0.059
   24  0.000  0.000  0.000  0.002  0.000  0.000  0.000  0.000  0.000  0.000  0.000  0.000  0.000  0.000  0.000  0.000  0.002
   25  0.000  0.000  0.000  0.001  0.000  0.000  0.000  0.000  0.000  0.000  0.000  0.000  0.000  0.000  0.000  0.000  0.001
   26  0.000  0.000  0.000  0.007  0.000  0.000  0.000  0.000  0.000  0.000  0.000  0.000  0.000  0.000  0.000  0.000  0.007
   27  0.000  0.000  0.000  0.001  0.000  0.000  0.000  0.000  0.000  0.000  0.000  0.000  0.000  0.000  0.000  0.000  0.001
   28  0.000  0.000  0.000  0.215  0.001  0.000  0.000  0.000  0.000  0.000  0.000  0.000  0.000  0.000  0.000  0.000  0.217
   29  0.000  0.000  0.000  0.002  0.000  0.000  0.000  0.000  0.000  0.000  0.000  0.000  0.000  0.000  0.000  0.000  0.002
   30  0.000  0.000  0.000  0.000  0.000  0.000  0.000  0.000  0.000  0.000  0.000  0.000  0.000  0.000  0.000  0.000  0.000
   31  0.000  0.000  0.000  0.000  0.000  0.000  0.000  0.000  0.000  0.000  0.000  0.000  0.000  0.000  0.000  0.000  0.000
   32  0.000  0.000  0.000  0.001  0.000  0.000  0.000  0.000  0.000  0.000  0.000  0.000  0.000  0.000  0.000  0.000  0.001
   33  0.000  0.000  0.000  0.000  0.000  0.000  0.000  0.000  0.000  0.000  0.000  0.000  0.000  0.000  0.000  0.000  0.000
   34  0.000  0.000  0.000  0.000  0.000  0.000  0.000  0.000  0.000  0.000  0.000  0.000  0.000  0.000  0.000  0.000  0.000
   35  0.000  0.000  0.000  0.001  0.000  0.000  0.000  0.000  0.000  0.000  0.000  0.000  0.000  0.000  0.000  0.000  0.001
   36  0.000  0.000  0.000  0.000  0.000  0.000  0.000  0.000  0.000  0.000  0.000  0.000  0.000  0.000  0.000  0.000  0.000
   37  0.000  0.000  0.000  0.000  0.000  0.000  0.000  0.000  0.000  0.000  0.000  0.000  0.000  0.000  0.000  0.000  0.000
   38  0.000  0.000  0.000  0.000  0.000  0.000  0.000  0.000  0.000  0.000  0.000  0.000  0.000  0.000  0.000  0.000  0.000
   39  0.000  0.000  0.000  0.001  0.000  0.000  0.000  0.000  0.000  0.000  0.000  0.000  0.000  0.000  0.000  0.000  0.001
   40  0.000  0.000  0.000  0.000  0.000  0.000  0.000  0.000  0.000  0.000  0.000  0.000  0.000  0.000  0.000  0.000  0.000
tot    0.000  0.000  0.000  0.503  0.070  0.000  0.000  0.090  0.000  0.000  0.001  0.000  0.000  0.000  0.000  0.001  0.665
```

The filled states of r²SCAN, per eV and atom, summed from VASP's projections with a Gaussian of standard deviation 0.15 eV, and the two spectra in barns per eV and atom, are below. Rows with next to no filled states are left out.

| Binding energy (eV) | F s | F p | Si s | Si p | Si d | Fe s | Fe p | Fe d | Se s | Se p | Se d | At 1.5 keV | At 6 keV |
| --- | --- | --- | --- | --- | --- | --- | --- | --- | --- | --- | --- | --- | --- |
| -0.4 | 0.000 | 0.000 | 0.000 | 0.000 | 0.000 | 0.000 | 0.000 | 0.001 | 0.000 | 0.000 | 0.000 | 9.99 | 0.165 |
| -0.2 | 0.000 | 0.000 | 0.000 | 0.000 | 0.000 | 0.000 | 0.000 | 0.016 | 0.000 | 0.007 | 0.000 | 38.2 | 0.622 |
| 0.0 | 0.000 | 0.000 | 0.001 | 0.001 | 0.001 | 0.000 | 0.001 | 0.101 | 0.001 | 0.038 | 0.001 | 91.7 | 1.5 |
| 0.2 | 0.000 | 0.000 | 0.002 | 0.002 | 0.002 | 0.000 | 0.001 | 0.206 | 0.001 | 0.079 | 0.002 | 148 | 2.52 |
| 0.4 | 0.000 | 0.000 | 0.002 | 0.002 | 0.002 | 0.000 | 0.001 | 0.190 | 0.002 | 0.096 | 0.002 | 178 | 3.29 |
| 0.6 | 0.000 | 0.000 | 0.002 | 0.002 | 0.002 | 0.001 | 0.002 | 0.110 | 0.002 | 0.114 | 0.002 | 186 | 3.86 |
| 0.8 | 0.000 | 0.000 | 0.001 | 0.002 | 0.002 | 0.001 | 0.003 | 0.070 | 0.002 | 0.137 | 0.001 | 193 | 4.38 |
| 1.0 | 0.000 | 0.000 | 0.001 | 0.002 | 0.002 | 0.001 | 0.004 | 0.058 | 0.002 | 0.149 | 0.001 | 206 | 4.92 |
| 1.2 | 0.000 | 0.000 | 0.001 | 0.002 | 0.003 | 0.001 | 0.006 | 0.045 | 0.002 | 0.165 | 0.001 | 230 | 5.63 |
| 1.4 | 0.000 | 0.000 | 0.001 | 0.002 | 0.004 | 0.002 | 0.008 | 0.043 | 0.003 | 0.206 | 0.002 | 267 | 6.64 |
| 1.6 | 0.000 | 0.000 | 0.001 | 0.004 | 0.004 | 0.002 | 0.009 | 0.051 | 0.004 | 0.237 | 0.002 | 314 | 7.8 |
| 1.8 | 0.000 | 0.001 | 0.001 | 0.005 | 0.005 | 0.002 | 0.011 | 0.075 | 0.006 | 0.273 | 0.002 | 368 | 9.01 |
| 2.0 | 0.000 | 0.001 | 0.001 | 0.007 | 0.006 | 0.002 | 0.013 | 0.117 | 0.007 | 0.315 | 0.002 | 420 | 10.1 |
| 2.2 | 0.000 | 0.001 | 0.002 | 0.009 | 0.006 | 0.002 | 0.013 | 0.172 | 0.007 | 0.331 | 0.003 | 453 | 10.6 |
| 2.4 | 0.000 | 0.002 | 0.002 | 0.010 | 0.006 | 0.002 | 0.013 | 0.203 | 0.007 | 0.321 | 0.003 | 453 | 10.5 |
| 2.6 | 0.000 | 0.002 | 0.002 | 0.010 | 0.005 | 0.002 | 0.012 | 0.165 | 0.007 | 0.291 | 0.002 | 425 | 9.84 |
| 2.8 | 0.000 | 0.002 | 0.001 | 0.012 | 0.005 | 0.003 | 0.012 | 0.131 | 0.007 | 0.264 | 0.002 | 390 | 9.21 |
| 3.0 | 0.000 | 0.003 | 0.001 | 0.017 | 0.005 | 0.005 | 0.011 | 0.101 | 0.008 | 0.249 | 0.002 | 369 | 8.9 |
| 3.2 | 0.000 | 0.004 | 0.001 | 0.025 | 0.006 | 0.007 | 0.009 | 0.098 | 0.010 | 0.250 | 0.003 | 369 | 8.94 |
| 3.4 | 0.000 | 0.006 | 0.002 | 0.034 | 0.006 | 0.008 | 0.007 | 0.135 | 0.011 | 0.250 | 0.003 | 384 | 9.14 |
| 3.6 | 0.000 | 0.008 | 0.002 | 0.041 | 0.006 | 0.008 | 0.006 | 0.187 | 0.012 | 0.256 | 0.004 | 405 | 9.35 |
| 3.8 | 0.000 | 0.009 | 0.003 | 0.042 | 0.006 | 0.009 | 0.006 | 0.236 | 0.013 | 0.249 | 0.004 | 425 | 9.46 |
| 4.0 | 0.000 | 0.009 | 0.003 | 0.042 | 0.006 | 0.010 | 0.006 | 0.307 | 0.013 | 0.249 | 0.004 | 438 | 9.4 |
| 4.2 | 0.000 | 0.008 | 0.003 | 0.037 | 0.005 | 0.010 | 0.006 | 0.337 | 0.013 | 0.233 | 0.004 | 433 | 9.06 |
| 4.4 | 0.000 | 0.007 | 0.003 | 0.031 | 0.004 | 0.010 | 0.006 | 0.320 | 0.012 | 0.213 | 0.004 | 413 | 8.57 |
| 4.6 | 0.000 | 0.008 | 0.002 | 0.030 | 0.004 | 0.010 | 0.006 | 0.293 | 0.011 | 0.205 | 0.004 | 390 | 8.25 |
| 4.8 | 0.000 | 0.010 | 0.002 | 0.033 | 0.004 | 0.011 | 0.006 | 0.228 | 0.011 | 0.207 | 0.004 | 369 | 8.18 |
| 5.0 | 0.000 | 0.013 | 0.003 | 0.037 | 0.003 | 0.012 | 0.006 | 0.152 | 0.013 | 0.211 | 0.004 | 347 | 8.2 |
| 5.2 | 0.000 | 0.010 | 0.003 | 0.038 | 0.003 | 0.013 | 0.005 | 0.098 | 0.014 | 0.204 | 0.004 | 323 | 8.09 |
| 5.4 | 0.000 | 0.006 | 0.003 | 0.039 | 0.002 | 0.015 | 0.004 | 0.066 | 0.014 | 0.195 | 0.004 | 295 | 7.69 |
| 5.6 | 0.000 | 0.004 | 0.003 | 0.038 | 0.001 | 0.016 | 0.004 | 0.047 | 0.012 | 0.180 | 0.003 | 252 | 6.73 |
| 5.8 | 0.000 | 0.003 | 0.002 | 0.027 | 0.001 | 0.013 | 0.002 | 0.034 | 0.008 | 0.130 | 0.002 | 188 | 5.06 |
| 6.0 | 0.000 | 0.003 | 0.001 | 0.012 | 0.000 | 0.007 | 0.001 | 0.018 | 0.004 | 0.061 | 0.001 | 117 | 3.21 |
| 6.2 | 0.000 | 0.011 | 0.004 | 0.006 | 0.001 | 0.002 | 0.000 | 0.005 | 0.006 | 0.025 | 0.000 | 69.9 | 2.01 |
| 6.4 | 0.000 | 0.025 | 0.007 | 0.007 | 0.001 | 0.000 | 0.000 | 0.003 | 0.009 | 0.022 | 0.001 | 53.4 | 1.55 |
| 6.6 | 0.000 | 0.070 | 0.006 | 0.008 | 0.002 | 0.000 | 0.000 | 0.002 | 0.007 | 0.017 | 0.001 | 54 | 1.41 |
| 6.8 | 0.000 | 0.181 | 0.005 | 0.013 | 0.003 | 0.000 | 0.000 | 0.001 | 0.006 | 0.017 | 0.001 | 62.7 | 1.47 |
| 7.0 | 0.000 | 0.206 | 0.005 | 0.014 | 0.004 | 0.000 | 0.000 | 0.001 | 0.007 | 0.017 | 0.001 | 77.8 | 1.97 |
| 7.2 | 0.000 | 0.128 | 0.018 | 0.012 | 0.002 | 0.000 | 0.000 | 0.001 | 0.016 | 0.027 | 0.001 | 103 | 3.13 |
| 7.4 | 0.000 | 0.056 | 0.041 | 0.010 | 0.001 | 0.001 | 0.001 | 0.002 | 0.031 | 0.048 | 0.002 | 134 | 4.53 |
| 7.6 | 0.000 | 0.036 | 0.051 | 0.011 | 0.001 | 0.001 | 0.001 | 0.003 | 0.034 | 0.056 | 0.002 | 151 | 5.29 |
| 7.8 | 0.000 | 0.015 | 0.051 | 0.006 | 0.001 | 0.001 | 0.001 | 0.003 | 0.031 | 0.048 | 0.002 | 140 | 5.02 |
| 8.0 | 0.000 | 0.002 | 0.039 | 0.002 | 0.000 | 0.001 | 0.000 | 0.002 | 0.022 | 0.033 | 0.002 | 115 | 4.15 |
| 8.2 | 0.000 | 0.000 | 0.032 | 0.002 | 0.000 | 0.001 | 0.000 | 0.001 | 0.016 | 0.026 | 0.001 | 94.7 | 3.41 |
| 8.4 | 0.000 | 0.000 | 0.035 | 0.002 | 0.000 | 0.000 | 0.000 | 0.001 | 0.016 | 0.028 | 0.002 | 86.6 | 3.08 |
| 8.6 | 0.000 | 0.000 | 0.036 | 0.003 | 0.000 | 0.000 | 0.000 | 0.001 | 0.016 | 0.029 | 0.002 | 78.7 | 2.77 |
| 8.8 | 0.000 | 0.001 | 0.025 | 0.002 | 0.000 | 0.000 | 0.000 | 0.001 | 0.010 | 0.020 | 0.001 | 63.3 | 2.18 |
| 9.0 | 0.001 | 0.018 | 0.014 | 0.002 | 0.000 | 0.000 | 0.000 | 0.000 | 0.006 | 0.009 | 0.000 | 50.6 | 1.66 |
| 9.2 | 0.004 | 0.065 | 0.019 | 0.005 | 0.001 | 0.000 | 0.000 | 0.000 | 0.008 | 0.005 | 0.000 | 48.5 | 1.5 |
| 9.4 | 0.004 | 0.065 | 0.021 | 0.004 | 0.001 | 0.000 | 0.000 | 0.000 | 0.008 | 0.005 | 0.000 | 47.5 | 1.43 |
| 9.6 | 0.003 | 0.037 | 0.017 | 0.002 | 0.001 | 0.000 | 0.000 | 0.000 | 0.006 | 0.005 | 0.000 | 40.2 | 1.22 |
| 9.8 | 0.002 | 0.024 | 0.014 | 0.001 | 0.000 | 0.000 | 0.000 | 0.000 | 0.004 | 0.005 | 0.000 | 28.2 | 0.857 |
| 10.0 | 0.001 | 0.007 | 0.005 | 0.000 | 0.000 | 0.000 | 0.000 | 0.000 | 0.001 | 0.002 | 0.000 | 14.7 | 0.449 |
| 10.2 | 0.000 | 0.001 | 0.000 | 0.000 | 0.000 | 0.000 | 0.000 | 0.000 | 0.000 | 0.000 | 0.000 | 4.99 | 0.152 |
| 11.8 | 0.000 | 0.000 | 0.000 | 0.000 | 0.000 | 0.000 | 0.000 | 0.000 | 0.002 | 0.000 | 0.000 | 16.7 | 0.962 |
| 12.0 | 0.000 | 0.000 | 0.001 | 0.000 | 0.000 | 0.000 | 0.000 | 0.000 | 0.024 | 0.001 | 0.000 | 49.4 | 2.85 |
| 12.2 | 0.000 | 0.000 | 0.001 | 0.001 | 0.000 | 0.000 | 0.001 | 0.001 | 0.076 | 0.002 | 0.000 | 94.1 | 5.44 |
| 12.4 | 0.000 | 0.000 | 0.002 | 0.002 | 0.000 | 0.001 | 0.001 | 0.001 | 0.112 | 0.003 | 0.000 | 119 | 6.9 |
| 12.6 | 0.000 | 0.000 | 0.001 | 0.001 | 0.000 | 0.001 | 0.001 | 0.001 | 0.084 | 0.002 | 0.000 | 106 | 6.13 |
| 12.8 | 0.000 | 0.000 | 0.000 | 0.001 | 0.000 | 0.000 | 0.000 | 0.000 | 0.034 | 0.001 | 0.000 | 86.8 | 5.04 |
| 13.0 | 0.000 | 0.000 | 0.000 | 0.001 | 0.000 | 0.000 | 0.000 | 0.001 | 0.045 | 0.001 | 0.000 | 127 | 7.38 |
| 13.2 | 0.000 | 0.000 | 0.001 | 0.005 | 0.001 | 0.001 | 0.001 | 0.002 | 0.158 | 0.002 | 0.000 | 260 | 15.1 |
| 13.4 | 0.000 | 0.000 | 0.003 | 0.011 | 0.002 | 0.001 | 0.003 | 0.004 | 0.338 | 0.004 | 0.000 | 451 | 26.2 |
| 13.6 | 0.000 | 0.000 | 0.007 | 0.016 | 0.003 | 0.002 | 0.004 | 0.004 | 0.499 | 0.006 | 0.000 | 611 | 35.5 |
| 13.8 | 0.000 | 0.000 | 0.011 | 0.017 | 0.003 | 0.003 | 0.004 | 0.004 | 0.556 | 0.007 | 0.000 | 638 | 37 |
| 14.0 | 0.000 | 0.000 | 0.009 | 0.011 | 0.002 | 0.003 | 0.002 | 0.002 | 0.376 | 0.005 | 0.000 | 516 | 29.9 |
| 14.2 | 0.000 | 0.000 | 0.008 | 0.006 | 0.001 | 0.002 | 0.001 | 0.001 | 0.207 | 0.004 | 0.000 | 354 | 20.4 |
| 14.4 | 0.000 | 0.000 | 0.010 | 0.004 | 0.001 | 0.001 | 0.001 | 0.000 | 0.148 | 0.004 | 0.000 | 252 | 14.4 |
| 14.6 | 0.000 | 0.000 | 0.013 | 0.003 | 0.001 | 0.001 | 0.001 | 0.000 | 0.142 | 0.004 | 0.000 | 215 | 12.2 |
| 14.8 | 0.000 | 0.000 | 0.014 | 0.002 | 0.000 | 0.001 | 0.001 | 0.000 | 0.135 | 0.004 | 0.000 | 211 | 11.9 |
| 15.0 | 0.000 | 0.000 | 0.016 | 0.002 | 0.000 | 0.001 | 0.001 | 0.000 | 0.143 | 0.005 | 0.000 | 226 | 12.6 |
| 15.2 | 0.000 | 0.000 | 0.021 | 0.002 | 0.000 | 0.001 | 0.001 | 0.000 | 0.174 | 0.006 | 0.001 | 248 | 13.8 |
| 15.4 | 0.000 | 0.000 | 0.026 | 0.002 | 0.000 | 0.002 | 0.001 | 0.000 | 0.190 | 0.007 | 0.000 | 244 | 13.6 |
| 15.6 | 0.000 | 0.000 | 0.018 | 0.001 | 0.000 | 0.002 | 0.000 | 0.000 | 0.136 | 0.005 | 0.000 | 190 | 10.6 |
| 15.8 | 0.000 | 0.000 | 0.007 | 0.000 | 0.000 | 0.001 | 0.000 | 0.000 | 0.061 | 0.002 | 0.000 | 109 | 6.11 |
| 16.0 | 0.000 | 0.000 | 0.001 | 0.000 | 0.000 | 0.000 | 0.000 | 0.000 | 0.015 | 0.001 | 0.000 | 44.9 | 2.51 |
| 16.2 | 0.000 | 0.000 | 0.000 | 0.000 | 0.000 | 0.000 | 0.000 | 0.000 | 0.001 | 0.000 | 0.000 | 12.5 | 0.701 |
| 26.8 | 0.001 | 0.000 | 0.000 | 0.000 | 0.000 | 0.000 | 0.000 | 0.000 | 0.000 | 0.000 | 0.000 | 30.5 | 0.649 |
| 27.0 | 0.033 | 0.001 | 0.001 | 0.001 | 0.001 | 0.000 | 0.000 | 0.000 | 0.000 | 0.000 | 0.000 | 101 | 2.14 |
| 27.2 | 0.169 | 0.003 | 0.005 | 0.006 | 0.003 | 0.000 | 0.000 | 0.000 | 0.000 | 0.000 | 0.000 | 182 | 3.87 |
| 27.4 | 0.164 | 0.003 | 0.005 | 0.005 | 0.003 | 0.000 | 0.000 | 0.000 | 0.000 | 0.000 | 0.000 | 180 | 3.84 |
| 27.6 | 0.030 | 0.001 | 0.001 | 0.001 | 0.001 | 0.000 | 0.000 | 0.000 | 0.000 | 0.000 | 0.000 | 97.8 | 2.08 |
| 27.8 | 0.001 | 0.000 | 0.000 | 0.000 | 0.000 | 0.000 | 0.000 | 0.000 | 0.000 | 0.000 | 0.000 | 29 | 0.619 |

The peaks at 1.5 keV are below. A peak's place in LAK is the energy that has the same share of the electrons above it.

| Phase | Binding energy (eV) | In LAK (eV) | Height (b/eV per atom) | Made of |
| --- | --- | --- | --- | --- |
| S28 | 2.3 ± 0.2 | 2.5 | 457 | Se p 80%, Fe d 15% |
| S28 | 4.1 ± 0.2 | 4.3 | 438 | Se p 63%, Fe d 27% |
| S28 | 7.6 ± 0.1 | 7.7 | 151 | Se p 37%, Si s 29%, Se s 27% |
| S28 | 12.4 ± <0.1 | 12.4 | 119 | Se s 96% |
| S28 | 13.7 ± 0.1 | 13.8 | 646 | Se s 96% |
| S28 | 15.3 ± 0.1 | 15.4 | 251 | Se s 88% |
| S28 | 27.3 ± 0.7 | 28.0 | 195 | F s 98% |

### SiSe2, a competing phase

In r²SCAN, on a 5×5×4 mesh, the highest filled level is at 1.7392 eV. The settings and the last cycles are below, and then, as a sample of VASP's projections, those of the highest filled band at the first k-point. The atoms are 4 Si, 8 Se, in that order.

```
ENCUT = 500
ISMEAR = 0
SIGMA = 0.03
METAGGA = R2SCAN
LORBIT = 1
RWIGS = 1.11 1.2

       N       E                     dE             d eps       ncg     rms          rms(c)
DAV:   6    -0.155808514165E+03   -0.36534E-04   -0.25289E-04  4318   0.621E-02    0.304E-02
DAV:   7    -0.155808506769E+03    0.73960E-05   -0.98027E-06  2782   0.147E-02
   1 F= -.15580851E+03 E0= -.15580851E+03  d E =-.371163E-12

band    32 # energy    1.65512586 # occ.  2.00000000
ion      s     py     pz     px    dxy    dyz    dz2    dxz  x2-y2    tot
    1  0.000  0.000  0.000  0.000  0.000  0.000  0.004  0.002  0.003  0.010
    2  0.000  0.000  0.000  0.000  0.000  0.000  0.004  0.002  0.003  0.010
    3  0.000  0.000  0.000  0.000  0.000  0.000  0.004  0.002  0.003  0.010
    4  0.000  0.000  0.000  0.000  0.000  0.000  0.004  0.002  0.003  0.010
    5  0.000  0.000  0.042  0.029  0.000  0.000  0.000  0.000  0.000  0.072
    6  0.000  0.000  0.042  0.029  0.000  0.000  0.000  0.000  0.000  0.072
    7  0.000  0.000  0.042  0.029  0.000  0.000  0.000  0.000  0.000  0.072
    8  0.000  0.000  0.042  0.029  0.000  0.000  0.000  0.000  0.000  0.072
    9  0.000  0.000  0.039  0.027  0.000  0.000  0.000  0.000  0.000  0.068
   10  0.000  0.000  0.039  0.027  0.000  0.000  0.000  0.000  0.000  0.068
   11  0.000  0.000  0.039  0.027  0.000  0.000  0.000  0.000  0.000  0.068
   12  0.000  0.000  0.039  0.027  0.000  0.000  0.000  0.000  0.000  0.068
tot    0.001  0.001  0.327  0.226  0.000  0.002  0.019  0.008  0.012  0.596
```

In LAK, on a 5×5×4 mesh, the highest filled level is at 1.8245 eV. The settings and the last cycles are below, and then, as a sample of VASP's projections, those of the highest filled band at the first k-point. The atoms are 4 Si, 8 Se, in that order.

```
ENCUT = 500
ISMEAR = 0
SIGMA = 0.03
METAGGA = LAK
LORBIT = 1
RWIGS = 1.11 1.2

       N       E                     dE             d eps       ncg     rms          rms(c)
DAV:   7     0.969171071945E+02   -0.38847E-04   -0.90521E-05  3736   0.544E-02    0.665E-03
DAV:   8     0.969171092146E+02    0.20201E-05   -0.36772E-06  2260   0.918E-03
   1 F= 0.96917109E+02 E0= 0.96917109E+02  d E =-.451708E-16

band    32 # energy    1.76330069 # occ.  2.00000000
ion      s     py     pz     px    dxy    dyz    dz2    dxz  x2-y2    tot
    1  0.000  0.000  0.000  0.000  0.000  0.000  0.004  0.002  0.003  0.010
    2  0.000  0.000  0.000  0.000  0.000  0.000  0.004  0.002  0.003  0.010
    3  0.000  0.000  0.000  0.000  0.000  0.000  0.004  0.002  0.003  0.010
    4  0.000  0.000  0.000  0.000  0.000  0.000  0.004  0.002  0.003  0.010
    5  0.000  0.000  0.041  0.030  0.000  0.000  0.000  0.000  0.000  0.072
    6  0.000  0.000  0.041  0.030  0.000  0.000  0.000  0.000  0.000  0.072
    7  0.000  0.000  0.041  0.030  0.000  0.000  0.000  0.000  0.000  0.072
    8  0.000  0.000  0.041  0.030  0.000  0.000  0.000  0.000  0.000  0.072
    9  0.000  0.000  0.038  0.028  0.000  0.000  0.000  0.000  0.000  0.067
   10  0.000  0.000  0.038  0.028  0.000  0.000  0.000  0.000  0.000  0.067
   11  0.000  0.000  0.038  0.028  0.000  0.000  0.000  0.000  0.000  0.067
   12  0.000  0.000  0.038  0.028  0.000  0.000  0.000  0.000  0.000  0.067
tot    0.002  0.002  0.317  0.233  0.000  0.002  0.019  0.008  0.012  0.594
```

The filled states of r²SCAN, per eV and atom, summed from VASP's projections with a Gaussian of standard deviation 0.15 eV, and the two spectra in barns per eV and atom, are below. Rows with next to no filled states are left out.

| Binding energy (eV) | Si s | Si p | Si d | Se s | Se p | Se d | At 1.5 keV | At 6 keV |
| --- | --- | --- | --- | --- | --- | --- | --- | --- |
| -0.4 | 0.000 | 0.000 | 0.000 | 0.000 | 0.002 | 0.000 | 30.8 | 0.804 |
| -0.2 | 0.000 | 0.000 | 0.001 | 0.000 | 0.037 | 0.000 | 122 | 3.19 |
| 0.0 | 0.001 | 0.003 | 0.007 | 0.001 | 0.234 | 0.001 | 303 | 7.9 |
| 0.2 | 0.002 | 0.007 | 0.016 | 0.003 | 0.504 | 0.003 | 500 | 13.1 |
| 0.4 | 0.002 | 0.010 | 0.019 | 0.004 | 0.576 | 0.004 | 604 | 15.8 |
| 0.6 | 0.003 | 0.012 | 0.017 | 0.006 | 0.530 | 0.004 | 584 | 15.4 |
| 0.8 | 0.003 | 0.012 | 0.014 | 0.007 | 0.421 | 0.003 | 485 | 12.8 |
| 1.0 | 0.002 | 0.010 | 0.010 | 0.006 | 0.272 | 0.002 | 373 | 9.89 |
| 1.2 | 0.002 | 0.012 | 0.009 | 0.005 | 0.223 | 0.002 | 312 | 8.32 |
| 1.4 | 0.002 | 0.020 | 0.010 | 0.007 | 0.247 | 0.002 | 315 | 8.42 |
| 1.6 | 0.002 | 0.032 | 0.010 | 0.010 | 0.284 | 0.003 | 352 | 9.42 |
| 1.8 | 0.002 | 0.046 | 0.010 | 0.012 | 0.309 | 0.003 | 402 | 10.8 |
| 2.0 | 0.003 | 0.069 | 0.012 | 0.016 | 0.382 | 0.005 | 447 | 12 |
| 2.2 | 0.003 | 0.077 | 0.012 | 0.017 | 0.389 | 0.005 | 446 | 11.9 |
| 2.4 | 0.002 | 0.064 | 0.008 | 0.014 | 0.295 | 0.005 | 393 | 10.6 |
| 2.6 | 0.004 | 0.061 | 0.006 | 0.015 | 0.252 | 0.004 | 326 | 8.82 |
| 2.8 | 0.004 | 0.049 | 0.005 | 0.014 | 0.193 | 0.004 | 265 | 7.23 |
| 3.0 | 0.004 | 0.040 | 0.003 | 0.011 | 0.141 | 0.003 | 229 | 6.22 |
| 3.2 | 0.003 | 0.053 | 0.004 | 0.008 | 0.165 | 0.004 | 236 | 6.28 |
| 3.4 | 0.004 | 0.077 | 0.006 | 0.008 | 0.228 | 0.006 | 262 | 6.88 |
| 3.6 | 0.004 | 0.070 | 0.004 | 0.008 | 0.198 | 0.005 | 273 | 7.2 |
| 3.8 | 0.005 | 0.077 | 0.004 | 0.013 | 0.206 | 0.006 | 275 | 7.32 |
| 4.0 | 0.006 | 0.081 | 0.003 | 0.014 | 0.213 | 0.006 | 268 | 7.17 |
| 4.2 | 0.003 | 0.065 | 0.002 | 0.010 | 0.166 | 0.004 | 256 | 6.84 |
| 4.4 | 0.003 | 0.077 | 0.002 | 0.013 | 0.190 | 0.005 | 252 | 6.78 |
| 4.6 | 0.002 | 0.088 | 0.002 | 0.017 | 0.214 | 0.005 | 224 | 6.05 |
| 4.8 | 0.001 | 0.038 | 0.001 | 0.008 | 0.092 | 0.002 | 141 | 3.84 |
| 5.0 | 0.000 | 0.004 | 0.000 | 0.001 | 0.010 | 0.000 | 55.5 | 1.52 |
| 5.4 | 0.001 | 0.000 | 0.000 | 0.001 | 0.001 | 0.000 | 17 | 0.658 |
| 5.6 | 0.007 | 0.001 | 0.000 | 0.008 | 0.008 | 0.000 | 52.5 | 2.09 |
| 5.8 | 0.030 | 0.003 | 0.001 | 0.031 | 0.032 | 0.001 | 123 | 4.86 |
| 6.0 | 0.066 | 0.005 | 0.001 | 0.062 | 0.068 | 0.003 | 208 | 8.15 |
| 6.2 | 0.096 | 0.007 | 0.002 | 0.085 | 0.097 | 0.004 | 255 | 10 |
| 6.4 | 0.082 | 0.006 | 0.002 | 0.072 | 0.081 | 0.003 | 227 | 8.88 |
| 6.6 | 0.037 | 0.002 | 0.001 | 0.031 | 0.035 | 0.001 | 157 | 6.08 |
| 6.8 | 0.027 | 0.002 | 0.000 | 0.016 | 0.022 | 0.001 | 122 | 4.55 |
| 7.0 | 0.060 | 0.004 | 0.001 | 0.027 | 0.045 | 0.003 | 142 | 5.1 |
| 7.2 | 0.087 | 0.005 | 0.001 | 0.033 | 0.062 | 0.004 | 170 | 5.96 |
| 7.4 | 0.084 | 0.004 | 0.001 | 0.026 | 0.057 | 0.004 | 168 | 5.76 |
| 7.6 | 0.068 | 0.003 | 0.001 | 0.017 | 0.044 | 0.003 | 142 | 4.74 |
| 7.8 | 0.056 | 0.002 | 0.000 | 0.009 | 0.035 | 0.003 | 113 | 3.65 |
| 8.0 | 0.055 | 0.002 | 0.000 | 0.006 | 0.032 | 0.003 | 85.3 | 2.67 |
| 8.2 | 0.030 | 0.001 | 0.000 | 0.002 | 0.017 | 0.001 | 52.8 | 1.62 |
| 8.4 | 0.007 | 0.000 | 0.000 | 0.000 | 0.004 | 0.000 | 22.9 | 0.691 |
| 8.6 | 0.000 | 0.000 | 0.000 | 0.000 | 0.000 | 0.000 | 6.43 | 0.191 |
| 12.0 | 0.000 | 0.000 | 0.000 | 0.011 | 0.000 | 0.000 | 98.8 | 5.79 |
| 12.2 | 0.000 | 0.006 | 0.002 | 0.133 | 0.002 | 0.000 | 326 | 19.1 |
| 12.4 | 0.001 | 0.024 | 0.006 | 0.529 | 0.006 | 0.000 | 681 | 39.9 |
| 12.6 | 0.003 | 0.044 | 0.010 | 0.921 | 0.011 | 0.001 | 915 | 53.5 |
| 12.8 | 0.005 | 0.034 | 0.006 | 0.660 | 0.009 | 0.001 | 820 | 47.8 |
| 13.0 | 0.012 | 0.014 | 0.002 | 0.295 | 0.006 | 0.001 | 566 | 32.7 |
| 13.2 | 0.022 | 0.011 | 0.002 | 0.258 | 0.006 | 0.001 | 390 | 22.2 |
| 13.4 | 0.023 | 0.008 | 0.001 | 0.209 | 0.006 | 0.001 | 284 | 16 |
| 13.6 | 0.013 | 0.003 | 0.001 | 0.102 | 0.003 | 0.000 | 197 | 11 |
| 13.8 | 0.012 | 0.002 | 0.000 | 0.064 | 0.003 | 0.000 | 170 | 9.36 |
| 14.0 | 0.030 | 0.003 | 0.000 | 0.130 | 0.007 | 0.000 | 228 | 12.4 |
| 14.2 | 0.055 | 0.004 | 0.001 | 0.229 | 0.012 | 0.001 | 301 | 16.2 |
| 14.4 | 0.055 | 0.003 | 0.000 | 0.218 | 0.011 | 0.001 | 298 | 16.1 |
| 14.6 | 0.036 | 0.001 | 0.000 | 0.135 | 0.006 | 0.000 | 212 | 11.4 |
| 14.8 | 0.011 | 0.000 | 0.000 | 0.043 | 0.002 | 0.000 | 106 | 5.68 |
| 15.0 | 0.001 | 0.000 | 0.000 | 0.004 | 0.000 | 0.000 | 34.8 | 1.88 |

The peaks at 1.5 keV are below. A peak's place in LAK is the energy that has the same share of the electrons above it.

| Phase | Binding energy (eV) | In LAK (eV) | Height (b/eV per atom) | Made of |
| --- | --- | --- | --- | --- |
| SiSe2 | 0.5 ± <0.1 | 0.5 | 607 | Se p 98% |
| SiSe2 | 2.1 ± <0.1 | 2.1 | 454 | Se p 91% |
| SiSe2 | 3.8 ± <0.1 | 3.8 | 275 | Se p 86% |
| SiSe2 | 6.2 ± <0.1 | 6.2 | 255 | Se s 36%, Se p 35%, Si s 28% |
| SiSe2 | 7.3 ± <0.1 | 7.3 | 173 | Si s 42%, Se p 36%, Se s 21% |
| SiSe2 | 12.6 ± 0.1 | 12.5 | 915 | Se s 98% |
| SiSe2 | 14.3 ± <0.1 | 14.3 | 312 | Se s 82%, Si s 14% |

### Fe2SiSe4, a competing phase

In r²SCAN, on a 5×4×2 mesh, the highest filled level is at 4.4995 eV. The settings and the last cycles are below, and then, as a sample of VASP's projections, those of the highest filled band of spin up at the first k-point. The atoms are 4 Si, 8 Fe, 16 Se, in that order.

```
ENCUT = 500
ISMEAR = 0
SIGMA = 0.03
ISPIN = 2
METAGGA = R2SCAN
LORBIT = 1
RWIGS = 1.11 1.32 1.2

       N       E                     dE             d eps       ncg     rms          rms(c)
DAV:  29    -0.399044652811E+03   -0.36473E-04   -0.88314E-05 10920   0.115E-01    0.186E-02
DAV:  30    -0.399044666752E+03   -0.13941E-04   -0.79895E-05  9824   0.173E-01
   1 F= -.39904467E+03 E0= -.39904467E+03  d E =-.213536E-15  mag=    32.0001

band   136 # energy    4.49947829 # occ.  1.00000000
ion      s     py     pz     px    dxy    dyz    dz2    dxz  x2-y2  fy3x2   fxyz   fyz2    fz3   fxz2   fzx2    fx3    tot
    1  0.000  0.000  0.000  0.000  0.000  0.000  0.000  0.000  0.000  0.000  0.000  0.000  0.000  0.000  0.000  0.000  0.001
    2  0.000  0.000  0.000  0.000  0.000  0.000  0.000  0.000  0.000  0.000  0.000  0.000  0.000  0.000  0.000  0.000  0.001
    3  0.000  0.000  0.000  0.000  0.000  0.000  0.000  0.000  0.000  0.000  0.000  0.000  0.000  0.000  0.000  0.000  0.001
    4  0.000  0.000  0.000  0.000  0.000  0.000  0.000  0.000  0.000  0.000  0.000  0.000  0.000  0.000  0.000  0.000  0.001
    5  0.001  0.000  0.000  0.000  0.000  0.000  0.001  0.004  0.018  0.000  0.000  0.000  0.000  0.000  0.000  0.000  0.025
    6  0.001  0.000  0.000  0.000  0.000  0.000  0.001  0.004  0.018  0.000  0.000  0.000  0.000  0.000  0.000  0.000  0.025
    7  0.001  0.000  0.000  0.000  0.000  0.000  0.001  0.004  0.018  0.000  0.000  0.000  0.000  0.000  0.000  0.000  0.025
    8  0.001  0.000  0.000  0.000  0.000  0.000  0.001  0.004  0.018  0.000  0.000  0.000  0.000  0.000  0.000  0.000  0.025
    9  0.000  0.000  0.000  0.000  0.000  0.000  0.000  0.015  0.031  0.000  0.000  0.000  0.000  0.000  0.000  0.000  0.047
   10  0.000  0.000  0.000  0.000  0.000  0.000  0.000  0.015  0.031  0.000  0.000  0.000  0.000  0.000  0.000  0.000  0.047
   11  0.000  0.000  0.000  0.000  0.000  0.000  0.000  0.015  0.031  0.000  0.000  0.000  0.000  0.000  0.000  0.000  0.047
   12  0.000  0.000  0.000  0.000  0.000  0.000  0.000  0.015  0.031  0.000  0.000  0.000  0.000  0.000  0.000  0.000  0.047
   13  0.000  0.000  0.002  0.020  0.000  0.000  0.000  0.000  0.000  0.000  0.000  0.000  0.000  0.000  0.000  0.000  0.022
   14  0.000  0.000  0.002  0.020  0.000  0.000  0.000  0.000  0.000  0.000  0.000  0.000  0.000  0.000  0.000  0.000  0.022
   15  0.000  0.000  0.002  0.020  0.000  0.000  0.000  0.000  0.000  0.000  0.000  0.000  0.000  0.000  0.000  0.000  0.022
   16  0.000  0.000  0.002  0.020  0.000  0.000  0.000  0.000  0.000  0.000  0.000  0.000  0.000  0.000  0.000  0.000  0.022
   17  0.000  0.000  0.007  0.012  0.000  0.000  0.000  0.000  0.000  0.000  0.000  0.000  0.000  0.000  0.000  0.000  0.020
   18  0.000  0.000  0.007  0.012  0.000  0.000  0.000  0.000  0.000  0.000  0.000  0.000  0.000  0.000  0.000  0.000  0.020
   19  0.000  0.000  0.007  0.012  0.000  0.000  0.000  0.000  0.000  0.000  0.000  0.000  0.000  0.000  0.000  0.000  0.020
   20  0.000  0.000  0.007  0.012  0.000  0.000  0.000  0.000  0.000  0.000  0.000  0.000  0.000  0.000  0.000  0.000  0.020
   21  0.000  0.000  0.013  0.020  0.000  0.000  0.000  0.000  0.000  0.000  0.000  0.000  0.000  0.000  0.000  0.000  0.034
   22  0.000  0.000  0.013  0.020  0.000  0.000  0.000  0.000  0.000  0.000  0.000  0.000  0.000  0.000  0.000  0.000  0.034
   23  0.000  0.000  0.013  0.020  0.000  0.000  0.000  0.000  0.000  0.000  0.000  0.000  0.000  0.000  0.000  0.000  0.034
   24  0.000  0.000  0.013  0.020  0.000  0.000  0.000  0.000  0.000  0.000  0.000  0.000  0.000  0.000  0.000  0.000  0.034
   25  0.000  0.000  0.013  0.020  0.000  0.000  0.000  0.000  0.000  0.000  0.000  0.000  0.000  0.000  0.000  0.000  0.034
   26  0.000  0.000  0.013  0.020  0.000  0.000  0.000  0.000  0.000  0.000  0.000  0.000  0.000  0.000  0.000  0.000  0.034
   27  0.000  0.000  0.013  0.020  0.000  0.000  0.000  0.000  0.000  0.000  0.000  0.000  0.000  0.000  0.000  0.000  0.034
   28  0.000  0.000  0.013  0.020  0.000  0.000  0.000  0.000  0.000  0.000  0.000  0.000  0.000  0.000  0.000  0.000  0.034
tot    0.005  0.001  0.142  0.292  0.000  0.002  0.008  0.077  0.198  0.000  0.000  0.000  0.000  0.001  0.001  0.000  0.726
```

In LAK, on a 5×4×2 mesh, the highest filled level is at 4.7508 eV. The settings and the last cycles are below, and then, as a sample of VASP's projections, those of the highest filled band of spin up at the first k-point. The atoms are 4 Si, 8 Fe, 16 Se, in that order.

```
ENCUT = 500
ISMEAR = 0
SIGMA = 0.03
ISPIN = 2
METAGGA = LAK
LORBIT = 1
RWIGS = 1.11 1.32 1.2

       N       E                     dE             d eps       ncg     rms          rms(c)
DAV:  35     0.226712226459E+03   -0.40989E-04   -0.19944E-04 10896   0.115E-01    0.348E-02
DAV:  36     0.226712199569E+03   -0.26890E-04   -0.22731E-05  8328   0.152E-01
   1 F= 0.22671220E+03 E0= 0.22671220E+03  d E =-.204087E-20  mag=    32.0027

band   136 # energy    4.61932298 # occ.  1.00000000
ion      s     py     pz     px    dxy    dyz    dz2    dxz  x2-y2  fy3x2   fxyz   fyz2    fz3   fxz2   fzx2    fx3    tot
    1  0.000  0.000  0.000  0.000  0.000  0.000  0.000  0.000  0.000  0.000  0.000  0.000  0.000  0.000  0.000  0.000  0.001
    2  0.000  0.000  0.000  0.000  0.000  0.000  0.000  0.000  0.000  0.000  0.000  0.000  0.000  0.000  0.000  0.000  0.001
    3  0.000  0.000  0.000  0.000  0.000  0.000  0.000  0.000  0.000  0.000  0.000  0.000  0.000  0.000  0.000  0.000  0.001
    4  0.000  0.000  0.000  0.000  0.000  0.000  0.000  0.000  0.000  0.000  0.000  0.000  0.000  0.000  0.000  0.000  0.001
    5  0.001  0.000  0.000  0.000  0.000  0.000  0.001  0.005  0.017  0.000  0.000  0.000  0.000  0.000  0.000  0.000  0.024
    6  0.001  0.000  0.000  0.000  0.000  0.000  0.001  0.005  0.017  0.000  0.000  0.000  0.000  0.000  0.000  0.000  0.024
    7  0.001  0.000  0.000  0.000  0.000  0.000  0.001  0.005  0.017  0.000  0.000  0.000  0.000  0.000  0.000  0.000  0.024
    8  0.001  0.000  0.000  0.000  0.000  0.000  0.001  0.005  0.017  0.000  0.000  0.000  0.000  0.000  0.000  0.000  0.024
    9  0.000  0.000  0.000  0.000  0.000  0.000  0.000  0.015  0.030  0.000  0.000  0.000  0.000  0.000  0.000  0.000  0.046
   10  0.000  0.000  0.000  0.000  0.000  0.000  0.000  0.015  0.030  0.000  0.000  0.000  0.000  0.000  0.000  0.000  0.046
   11  0.000  0.000  0.000  0.000  0.000  0.000  0.000  0.015  0.030  0.000  0.000  0.000  0.000  0.000  0.000  0.000  0.046
   12  0.000  0.000  0.000  0.000  0.000  0.000  0.000  0.015  0.030  0.000  0.000  0.000  0.000  0.000  0.000  0.000  0.046
   13  0.000  0.000  0.002  0.021  0.000  0.000  0.000  0.000  0.000  0.000  0.000  0.000  0.000  0.000  0.000  0.000  0.023
   14  0.000  0.000  0.002  0.021  0.000  0.000  0.000  0.000  0.000  0.000  0.000  0.000  0.000  0.000  0.000  0.000  0.023
   15  0.000  0.000  0.002  0.021  0.000  0.000  0.000  0.000  0.000  0.000  0.000  0.000  0.000  0.000  0.000  0.000  0.023
   16  0.000  0.000  0.002  0.021  0.000  0.000  0.000  0.000  0.000  0.000  0.000  0.000  0.000  0.000  0.000  0.000  0.023
   17  0.000  0.000  0.008  0.012  0.000  0.000  0.000  0.000  0.000  0.000  0.000  0.000  0.000  0.000  0.000  0.000  0.020
   18  0.000  0.000  0.008  0.012  0.000  0.000  0.000  0.000  0.000  0.000  0.000  0.000  0.000  0.000  0.000  0.000  0.020
   19  0.000  0.000  0.008  0.012  0.000  0.000  0.000  0.000  0.000  0.000  0.000  0.000  0.000  0.000  0.000  0.000  0.020
   20  0.000  0.000  0.008  0.012  0.000  0.000  0.000  0.000  0.000  0.000  0.000  0.000  0.000  0.000  0.000  0.000  0.020
   21  0.000  0.000  0.013  0.020  0.000  0.000  0.000  0.000  0.000  0.000  0.000  0.000  0.000  0.000  0.000  0.000  0.033
   22  0.000  0.000  0.013  0.020  0.000  0.000  0.000  0.000  0.000  0.000  0.000  0.000  0.000  0.000  0.000  0.000  0.033
   23  0.000  0.000  0.013  0.020  0.000  0.000  0.000  0.000  0.000  0.000  0.000  0.000  0.000  0.000  0.000  0.000  0.033
   24  0.000  0.000  0.013  0.020  0.000  0.000  0.000  0.000  0.000  0.000  0.000  0.000  0.000  0.000  0.000  0.000  0.033
   25  0.000  0.000  0.013  0.020  0.000  0.000  0.000  0.000  0.000  0.000  0.000  0.000  0.000  0.000  0.000  0.000  0.033
   26  0.000  0.000  0.013  0.020  0.000  0.000  0.000  0.000  0.000  0.000  0.000  0.000  0.000  0.000  0.000  0.000  0.033
   27  0.000  0.000  0.013  0.020  0.000  0.000  0.000  0.000  0.000  0.000  0.000  0.000  0.000  0.000  0.000  0.000  0.033
   28  0.000  0.000  0.013  0.020  0.000  0.000  0.000  0.000  0.000  0.000  0.000  0.000  0.000  0.000  0.000  0.000  0.033
tot    0.004  0.000  0.144  0.291  0.000  0.002  0.008  0.079  0.192  0.000  0.000  0.000  0.000  0.001  0.001  0.000  0.722
```

The filled states of r²SCAN, per eV and atom, summed from VASP's projections with a Gaussian of standard deviation 0.15 eV, and the two spectra in barns per eV and atom, are below. Rows with next to no filled states are left out.

| Binding energy (eV) | Si s | Si p | Si d | Fe s | Fe p | Fe d | Se s | Se p | Se d | At 1.5 keV | At 6 keV |
| --- | --- | --- | --- | --- | --- | --- | --- | --- | --- | --- | --- |
| -0.2 | 0.000 | 0.000 | 0.000 | 0.000 | 0.000 | 0.012 | 0.000 | 0.005 | 0.000 | 55.1 | 0.826 |
| 0.0 | 0.000 | 0.001 | 0.001 | 0.001 | 0.001 | 0.152 | 0.000 | 0.049 | 0.001 | 155 | 2.3 |
| 0.2 | 0.001 | 0.003 | 0.002 | 0.002 | 0.003 | 0.465 | 0.001 | 0.136 | 0.004 | 268 | 4.03 |
| 0.4 | 0.002 | 0.004 | 0.002 | 0.002 | 0.003 | 0.478 | 0.003 | 0.148 | 0.005 | 309 | 4.89 |
| 0.6 | 0.002 | 0.003 | 0.002 | 0.002 | 0.003 | 0.260 | 0.003 | 0.130 | 0.004 | 269 | 4.75 |
| 0.8 | 0.001 | 0.002 | 0.002 | 0.001 | 0.004 | 0.114 | 0.004 | 0.122 | 0.002 | 214 | 4.35 |
| 1.0 | 0.001 | 0.002 | 0.002 | 0.001 | 0.005 | 0.067 | 0.004 | 0.107 | 0.001 | 191 | 4.29 |
| 1.2 | 0.001 | 0.003 | 0.002 | 0.001 | 0.007 | 0.072 | 0.005 | 0.133 | 0.001 | 206 | 4.83 |
| 1.4 | 0.001 | 0.004 | 0.003 | 0.002 | 0.011 | 0.089 | 0.005 | 0.171 | 0.002 | 243 | 5.73 |
| 1.6 | 0.001 | 0.005 | 0.003 | 0.002 | 0.012 | 0.102 | 0.006 | 0.187 | 0.002 | 288 | 6.74 |
| 1.8 | 0.001 | 0.007 | 0.004 | 0.003 | 0.015 | 0.121 | 0.006 | 0.227 | 0.002 | 344 | 8.01 |
| 2.0 | 0.001 | 0.008 | 0.004 | 0.004 | 0.018 | 0.153 | 0.006 | 0.289 | 0.003 | 412 | 9.42 |
| 2.2 | 0.001 | 0.010 | 0.005 | 0.005 | 0.020 | 0.214 | 0.005 | 0.320 | 0.003 | 477 | 10.5 |
| 2.4 | 0.001 | 0.012 | 0.005 | 0.006 | 0.019 | 0.343 | 0.006 | 0.324 | 0.004 | 526 | 11.1 |
| 2.6 | 0.002 | 0.013 | 0.005 | 0.007 | 0.018 | 0.456 | 0.007 | 0.321 | 0.004 | 540 | 11 |
| 2.8 | 0.003 | 0.011 | 0.004 | 0.007 | 0.019 | 0.379 | 0.007 | 0.298 | 0.004 | 499 | 10.2 |
| 3.0 | 0.002 | 0.010 | 0.004 | 0.005 | 0.019 | 0.232 | 0.006 | 0.243 | 0.003 | 430 | 9.12 |
| 3.2 | 0.002 | 0.012 | 0.003 | 0.006 | 0.018 | 0.176 | 0.006 | 0.216 | 0.002 | 389 | 8.47 |
| 3.4 | 0.002 | 0.017 | 0.004 | 0.009 | 0.019 | 0.204 | 0.008 | 0.236 | 0.003 | 398 | 8.5 |
| 3.6 | 0.003 | 0.019 | 0.004 | 0.011 | 0.017 | 0.344 | 0.009 | 0.228 | 0.003 | 433 | 8.61 |
| 3.8 | 0.003 | 0.019 | 0.003 | 0.015 | 0.013 | 0.520 | 0.010 | 0.195 | 0.003 | 468 | 8.53 |
| 4.0 | 0.003 | 0.022 | 0.003 | 0.016 | 0.011 | 0.619 | 0.010 | 0.192 | 0.004 | 490 | 8.5 |
| 4.2 | 0.002 | 0.026 | 0.002 | 0.018 | 0.011 | 0.595 | 0.009 | 0.200 | 0.004 | 491 | 8.55 |
| 4.4 | 0.001 | 0.028 | 0.002 | 0.017 | 0.010 | 0.455 | 0.008 | 0.204 | 0.004 | 484 | 8.71 |
| 4.6 | 0.002 | 0.033 | 0.003 | 0.014 | 0.012 | 0.471 | 0.007 | 0.235 | 0.004 | 488 | 9.03 |
| 4.8 | 0.002 | 0.034 | 0.003 | 0.014 | 0.012 | 0.489 | 0.006 | 0.251 | 0.004 | 483 | 9.2 |
| 5.0 | 0.002 | 0.032 | 0.002 | 0.017 | 0.010 | 0.356 | 0.006 | 0.232 | 0.003 | 446 | 9.06 |
| 5.2 | 0.002 | 0.035 | 0.002 | 0.023 | 0.010 | 0.207 | 0.007 | 0.231 | 0.003 | 391 | 8.72 |
| 5.4 | 0.002 | 0.032 | 0.002 | 0.026 | 0.009 | 0.106 | 0.008 | 0.206 | 0.002 | 334 | 8.11 |
| 5.6 | 0.001 | 0.029 | 0.001 | 0.025 | 0.008 | 0.073 | 0.007 | 0.181 | 0.002 | 281 | 7.18 |
| 5.8 | 0.001 | 0.024 | 0.001 | 0.024 | 0.006 | 0.057 | 0.006 | 0.148 | 0.001 | 226 | 5.95 |
| 6.0 | 0.001 | 0.018 | 0.001 | 0.018 | 0.004 | 0.035 | 0.005 | 0.104 | 0.001 | 167 | 4.48 |
| 6.2 | 0.001 | 0.012 | 0.000 | 0.011 | 0.003 | 0.016 | 0.004 | 0.064 | 0.001 | 112 | 3.07 |
| 6.4 | 0.001 | 0.008 | 0.000 | 0.009 | 0.001 | 0.008 | 0.002 | 0.041 | 0.000 | 70.2 | 1.98 |
| 6.6 | 0.000 | 0.004 | 0.000 | 0.006 | 0.001 | 0.004 | 0.001 | 0.023 | 0.000 | 41 | 1.18 |
| 6.8 | 0.000 | 0.002 | 0.000 | 0.003 | 0.000 | 0.002 | 0.001 | 0.010 | 0.000 | 20.7 | 0.608 |
| 7.0 | 0.000 | 0.000 | 0.000 | 0.001 | 0.000 | 0.000 | 0.000 | 0.003 | 0.000 | 8.63 | 0.259 |
| 7.2 | 0.000 | 0.000 | 0.000 | 0.000 | 0.000 | 0.000 | 0.000 | 0.000 | 0.000 | 6 | 0.204 |
| 7.4 | 0.001 | 0.000 | 0.000 | 0.000 | 0.000 | 0.000 | 0.000 | 0.001 | 0.000 | 22.1 | 0.808 |
| 7.6 | 0.013 | 0.000 | 0.000 | 0.000 | 0.000 | 0.001 | 0.007 | 0.011 | 0.000 | 77.1 | 2.83 |
| 7.8 | 0.064 | 0.000 | 0.000 | 0.002 | 0.002 | 0.004 | 0.037 | 0.056 | 0.002 | 167 | 6.11 |
| 8.0 | 0.109 | 0.000 | 0.000 | 0.005 | 0.003 | 0.010 | 0.062 | 0.096 | 0.004 | 228 | 8.3 |
| 8.2 | 0.087 | 0.000 | 0.000 | 0.005 | 0.002 | 0.009 | 0.045 | 0.076 | 0.003 | 202 | 7.31 |
| 8.4 | 0.036 | 0.000 | 0.000 | 0.003 | 0.001 | 0.003 | 0.017 | 0.032 | 0.001 | 119 | 4.27 |
| 8.6 | 0.008 | 0.000 | 0.000 | 0.001 | 0.000 | 0.001 | 0.003 | 0.006 | 0.000 | 47.1 | 1.67 |
| 8.8 | 0.001 | 0.000 | 0.000 | 0.000 | 0.000 | 0.000 | 0.000 | 0.000 | 0.000 | 12.3 | 0.434 |
| 12.8 | 0.000 | 0.000 | 0.000 | 0.000 | 0.000 | 0.000 | 0.001 | 0.000 | 0.000 | 31.3 | 1.83 |
| 13.0 | 0.000 | 0.001 | 0.000 | 0.000 | 0.000 | 0.000 | 0.025 | 0.000 | 0.000 | 142 | 8.33 |
| 13.2 | 0.000 | 0.005 | 0.001 | 0.001 | 0.002 | 0.003 | 0.223 | 0.001 | 0.000 | 400 | 23.4 |
| 13.4 | 0.001 | 0.015 | 0.003 | 0.002 | 0.006 | 0.008 | 0.618 | 0.003 | 0.000 | 727 | 42.5 |
| 13.6 | 0.002 | 0.020 | 0.004 | 0.004 | 0.009 | 0.011 | 0.829 | 0.004 | 0.000 | 895 | 52.3 |
| 13.8 | 0.003 | 0.015 | 0.003 | 0.006 | 0.007 | 0.006 | 0.634 | 0.003 | 0.000 | 779 | 45.5 |
| 14.0 | 0.003 | 0.008 | 0.001 | 0.005 | 0.004 | 0.003 | 0.328 | 0.002 | 0.000 | 500 | 29.2 |
| 14.2 | 0.002 | 0.003 | 0.000 | 0.002 | 0.001 | 0.001 | 0.117 | 0.001 | 0.000 | 259 | 15 |
| 14.4 | 0.005 | 0.001 | 0.000 | 0.001 | 0.000 | 0.000 | 0.045 | 0.001 | 0.000 | 164 | 9.31 |
| 14.6 | 0.020 | 0.000 | 0.000 | 0.002 | 0.001 | 0.001 | 0.123 | 0.004 | 0.000 | 202 | 11.2 |
| 14.8 | 0.035 | 0.001 | 0.000 | 0.003 | 0.003 | 0.001 | 0.217 | 0.007 | 0.001 | 264 | 14.6 |
| 15.0 | 0.030 | 0.000 | 0.000 | 0.004 | 0.002 | 0.001 | 0.196 | 0.005 | 0.000 | 256 | 14.2 |
| 15.2 | 0.017 | 0.000 | 0.000 | 0.004 | 0.001 | 0.000 | 0.116 | 0.003 | 0.000 | 181 | 10.1 |
| 15.4 | 0.007 | 0.000 | 0.000 | 0.002 | 0.000 | 0.000 | 0.049 | 0.001 | 0.000 | 95.6 | 5.34 |
| 15.6 | 0.002 | 0.000 | 0.000 | 0.001 | 0.000 | 0.000 | 0.011 | 0.000 | 0.000 | 37.3 | 2.09 |
| 15.8 | 0.000 | 0.000 | 0.000 | 0.000 | 0.000 | 0.000 | 0.001 | 0.000 | 0.000 | 10.2 | 0.574 |

The peaks at 1.5 keV are below. A peak's place in LAK is the energy that has the same share of the electrons above it.

| Phase | Binding energy (eV) | In LAK (eV) | Height (b/eV per atom) | Made of |
| --- | --- | --- | --- | --- |
| Fe2SiSe4 | 0.4 ± <0.1 | 0.4 | 309 | Se p 49%, Fe d 48% |
| Fe2SiSe4 | 2.6 ± 0.1 | 2.7 | 540 | Se p 67%, Fe d 27% |
| Fe2SiSe4 | 4.1 ± 0.1 | 4.2 | 493 | Se p 47%, Fe d 45% |
| Fe2SiSe4 | 8.0 ± 0.1 | 8.1 | 228 | Se p 36%, Si s 34%, Se s 27% |
| Fe2SiSe4 | 13.6 ± <0.1 | 13.6 | 895 | Se s 98% |
| Fe2SiSe4 | 14.9 ± 0.1 | 15.0 | 271 | Se s 87% |

### FeSe2, a competing phase

In r²SCAN, on a 8×6×5 mesh, the highest filled level is at 6.7606 eV. The settings and the last cycles are below, and then, as a sample of VASP's projections, those of the highest filled band at the first k-point. The atoms are 2 Fe, 4 Se, in that order.

```
ENCUT = 500
ISMEAR = 0
SIGMA = 0.03
METAGGA = R2SCAN
LORBIT = 1
RWIGS = 1.32 1.2

       N       E                     dE             d eps       ncg     rms          rms(c)
DAV:  11    -0.902441425834E+02    0.21201E-04   -0.25273E-05  3776   0.166E-01    0.467E-02
DAV:  12    -0.902441418239E+02    0.75950E-06   -0.78815E-06  2896   0.120E-01
   1 F= -.90244142E+02 E0= -.90244142E+02  d E =-.404720E-13

band    28 # energy    6.39883712 # occ.  2.00000000
ion      s     py     pz     px    dxy    dyz    dz2    dxz  x2-y2  fy3x2   fxyz   fyz2    fz3   fxz2   fzx2    fx3    tot
    1  0.003  0.000  0.000  0.000  0.000  0.000  0.000  0.000  0.435  0.000  0.000  0.000  0.000  0.000  0.000  0.000  0.438
    2  0.003  0.000  0.000  0.000  0.000  0.000  0.000  0.000  0.435  0.000  0.000  0.000  0.000  0.000  0.000  0.000  0.438
    3  0.001  0.002  0.000  0.005  0.004  0.000  0.001  0.000  0.000  0.000  0.000  0.000  0.000  0.000  0.000  0.000  0.013
    4  0.001  0.002  0.000  0.005  0.004  0.000  0.001  0.000  0.000  0.000  0.000  0.000  0.000  0.000  0.000  0.000  0.013
    5  0.001  0.002  0.000  0.005  0.004  0.000  0.001  0.000  0.000  0.000  0.000  0.000  0.000  0.000  0.000  0.000  0.013
    6  0.001  0.002  0.000  0.005  0.004  0.000  0.001  0.000  0.000  0.000  0.000  0.000  0.000  0.000  0.000  0.000  0.013
tot    0.010  0.007  0.000  0.020  0.015  0.000  0.004  0.000  0.870  0.001  0.000  0.002  0.000  0.000  0.000  0.000  0.928
```

In LAK, on a 8×6×5 mesh, the highest filled level is at 6.9608 eV. The settings and the last cycles are below, and then, as a sample of VASP's projections, those of the highest filled band at the first k-point. The atoms are 2 Fe, 4 Se, in that order.

```
ENCUT = 500
ISMEAR = 0
SIGMA = 0.03
METAGGA = LAK
LORBIT = 1
RWIGS = 1.32 1.2

       N       E                     dE             d eps       ncg     rms          rms(c)
DAV:  15     0.630114804894E+02   -0.10666E-04   -0.22959E-06  2856   0.550E-02    0.217E-03
DAV:  16     0.630114816639E+02    0.11745E-05   -0.14515E-06  2856   0.372E-02
   1 F= 0.63011482E+02 E0= 0.63011482E+02  d E =-.867334E-28

band    28 # energy    6.69897313 # occ.  2.00000000
ion      s     py     pz     px    dxy    dyz    dz2    dxz  x2-y2  fy3x2   fxyz   fyz2    fz3   fxz2   fzx2    fx3    tot
    1  0.002  0.000  0.000  0.000  0.007  0.000  0.000  0.000  0.428  0.000  0.000  0.000  0.000  0.000  0.000  0.000  0.437
    2  0.002  0.000  0.000  0.000  0.007  0.000  0.000  0.000  0.428  0.000  0.000  0.000  0.000  0.000  0.000  0.000  0.437
    3  0.000  0.003  0.000  0.006  0.003  0.000  0.001  0.000  0.000  0.000  0.000  0.000  0.000  0.000  0.000  0.000  0.014
    4  0.000  0.003  0.000  0.006  0.003  0.000  0.001  0.000  0.000  0.000  0.000  0.000  0.000  0.000  0.000  0.000  0.014
    5  0.000  0.003  0.000  0.006  0.003  0.000  0.001  0.000  0.000  0.000  0.000  0.000  0.000  0.000  0.000  0.000  0.014
    6  0.000  0.003  0.000  0.006  0.003  0.000  0.001  0.000  0.000  0.000  0.000  0.000  0.000  0.000  0.000  0.000  0.014
tot    0.005  0.012  0.000  0.023  0.028  0.000  0.003  0.000  0.856  0.001  0.000  0.001  0.000  0.000  0.000  0.000  0.930
```

The filled states of r²SCAN, per eV and atom, summed from VASP's projections with a Gaussian of standard deviation 0.15 eV, and the two spectra in barns per eV and atom, are below. Rows with next to no filled states are left out.

| Binding energy (eV) | Fe s | Fe p | Fe d | Fe f | Se s | Se p | Se d | Se f | At 1.5 keV | At 6 keV |
| --- | --- | --- | --- | --- | --- | --- | --- | --- | --- | --- |
| -0.2 | 0.000 | 0.000 | 0.005 | 0.000 | 0.000 | 0.002 | 0.000 | 0.000 | 31.2 | 0.418 |
| 0.0 | 0.000 | 0.004 | 0.072 | 0.000 | 0.000 | 0.019 | 0.001 | 0.000 | 108 | 1.33 |
| 0.2 | 0.002 | 0.015 | 0.360 | 0.002 | 0.001 | 0.065 | 0.006 | 0.001 | 257 | 2.81 |
| 0.4 | 0.004 | 0.022 | 0.846 | 0.002 | 0.002 | 0.094 | 0.013 | 0.003 | 446 | 4.31 |
| 0.6 | 0.007 | 0.019 | 1.391 | 0.002 | 0.003 | 0.091 | 0.021 | 0.005 | 602 | 5.26 |
| 0.8 | 0.007 | 0.016 | 1.574 | 0.002 | 0.003 | 0.093 | 0.028 | 0.005 | 652 | 5.54 |
| 1.0 | 0.006 | 0.013 | 1.213 | 0.001 | 0.003 | 0.088 | 0.025 | 0.004 | 599 | 5.48 |
| 1.2 | 0.006 | 0.011 | 0.874 | 0.001 | 0.004 | 0.111 | 0.020 | 0.003 | 517 | 5.6 |
| 1.4 | 0.005 | 0.015 | 0.726 | 0.002 | 0.006 | 0.154 | 0.019 | 0.003 | 436 | 5.61 |
| 1.6 | 0.003 | 0.014 | 0.441 | 0.002 | 0.005 | 0.128 | 0.012 | 0.002 | 331 | 4.9 |
| 1.8 | 0.002 | 0.009 | 0.159 | 0.001 | 0.002 | 0.081 | 0.005 | 0.001 | 235 | 4.07 |
| 2.0 | 0.002 | 0.012 | 0.096 | 0.002 | 0.002 | 0.098 | 0.004 | 0.001 | 216 | 4.41 |
| 2.2 | 0.002 | 0.023 | 0.115 | 0.003 | 0.002 | 0.172 | 0.005 | 0.001 | 279 | 6.17 |
| 2.4 | 0.004 | 0.037 | 0.140 | 0.004 | 0.003 | 0.257 | 0.007 | 0.001 | 375 | 8.53 |
| 2.6 | 0.006 | 0.046 | 0.172 | 0.004 | 0.004 | 0.325 | 0.008 | 0.001 | 458 | 10.5 |
| 2.8 | 0.008 | 0.045 | 0.189 | 0.004 | 0.005 | 0.347 | 0.009 | 0.001 | 504 | 11.6 |
| 3.0 | 0.009 | 0.038 | 0.215 | 0.004 | 0.006 | 0.352 | 0.009 | 0.001 | 521 | 11.9 |
| 3.2 | 0.010 | 0.028 | 0.232 | 0.003 | 0.006 | 0.324 | 0.008 | 0.001 | 532 | 12.1 |
| 3.4 | 0.012 | 0.026 | 0.268 | 0.003 | 0.007 | 0.368 | 0.009 | 0.001 | 557 | 12.7 |
| 3.6 | 0.014 | 0.030 | 0.252 | 0.003 | 0.009 | 0.398 | 0.009 | 0.001 | 572 | 13.2 |
| 3.8 | 0.012 | 0.030 | 0.222 | 0.003 | 0.009 | 0.387 | 0.009 | 0.001 | 543 | 12.7 |
| 4.0 | 0.010 | 0.027 | 0.167 | 0.002 | 0.008 | 0.315 | 0.007 | 0.001 | 471 | 11.2 |
| 4.2 | 0.012 | 0.027 | 0.109 | 0.002 | 0.007 | 0.263 | 0.006 | 0.000 | 388 | 9.45 |
| 4.4 | 0.012 | 0.021 | 0.076 | 0.002 | 0.008 | 0.211 | 0.005 | 0.000 | 312 | 7.83 |
| 4.6 | 0.008 | 0.013 | 0.051 | 0.001 | 0.007 | 0.145 | 0.003 | 0.000 | 270 | 6.97 |
| 4.8 | 0.015 | 0.015 | 0.057 | 0.001 | 0.010 | 0.183 | 0.004 | 0.000 | 282 | 7.47 |
| 5.0 | 0.021 | 0.019 | 0.070 | 0.002 | 0.015 | 0.242 | 0.005 | 0.000 | 304 | 8.2 |
| 5.2 | 0.016 | 0.015 | 0.055 | 0.002 | 0.015 | 0.208 | 0.004 | 0.000 | 280 | 7.62 |
| 5.4 | 0.010 | 0.008 | 0.029 | 0.001 | 0.009 | 0.126 | 0.002 | 0.000 | 232 | 6.41 |
| 5.6 | 0.016 | 0.008 | 0.030 | 0.001 | 0.010 | 0.133 | 0.002 | 0.000 | 220 | 6.16 |
| 5.8 | 0.023 | 0.012 | 0.038 | 0.001 | 0.012 | 0.172 | 0.002 | 0.000 | 243 | 6.85 |
| 6.0 | 0.025 | 0.012 | 0.035 | 0.001 | 0.010 | 0.175 | 0.003 | 0.000 | 278 | 7.84 |
| 6.2 | 0.032 | 0.014 | 0.040 | 0.001 | 0.012 | 0.214 | 0.003 | 0.000 | 327 | 9.25 |
| 6.4 | 0.043 | 0.019 | 0.048 | 0.001 | 0.015 | 0.284 | 0.003 | 0.000 | 372 | 10.5 |
| 6.6 | 0.042 | 0.018 | 0.042 | 0.001 | 0.013 | 0.274 | 0.003 | 0.000 | 370 | 10.5 |
| 6.8 | 0.036 | 0.017 | 0.030 | 0.000 | 0.008 | 0.235 | 0.002 | 0.000 | 314 | 8.83 |
| 7.0 | 0.025 | 0.012 | 0.018 | 0.000 | 0.004 | 0.159 | 0.001 | 0.000 | 222 | 6.22 |
| 7.2 | 0.013 | 0.005 | 0.008 | 0.000 | 0.001 | 0.075 | 0.000 | 0.000 | 126 | 3.51 |
| 7.4 | 0.004 | 0.001 | 0.002 | 0.000 | 0.000 | 0.023 | 0.000 | 0.000 | 54.2 | 1.52 |
| 7.6 | 0.001 | 0.000 | 0.000 | 0.000 | 0.000 | 0.003 | 0.000 | 0.000 | 16.8 | 0.471 |
| 12.2 | 0.000 | 0.000 | 0.000 | 0.000 | 0.001 | 0.000 | 0.000 | 0.000 | 19.7 | 1.14 |
| 12.4 | 0.000 | 0.001 | 0.001 | 0.000 | 0.019 | 0.000 | 0.000 | 0.000 | 82.9 | 4.78 |
| 12.6 | 0.001 | 0.004 | 0.005 | 0.001 | 0.125 | 0.001 | 0.000 | 0.000 | 225 | 13 |
| 12.8 | 0.003 | 0.009 | 0.015 | 0.001 | 0.323 | 0.005 | 0.001 | 0.000 | 418 | 24.1 |
| 13.0 | 0.007 | 0.014 | 0.020 | 0.002 | 0.470 | 0.009 | 0.001 | 0.000 | 561 | 32.2 |
| 13.2 | 0.007 | 0.017 | 0.014 | 0.002 | 0.450 | 0.009 | 0.001 | 0.000 | 581 | 33.4 |
| 13.4 | 0.009 | 0.015 | 0.010 | 0.002 | 0.372 | 0.008 | 0.001 | 0.000 | 495 | 28.4 |
| 13.6 | 0.010 | 0.008 | 0.007 | 0.001 | 0.245 | 0.006 | 0.001 | 0.000 | 359 | 20.6 |
| 13.8 | 0.009 | 0.003 | 0.004 | 0.000 | 0.144 | 0.004 | 0.001 | 0.000 | 226 | 13 |
| 14.0 | 0.005 | 0.001 | 0.002 | 0.000 | 0.066 | 0.002 | 0.000 | 0.000 | 127 | 7.3 |
| 14.2 | 0.002 | 0.000 | 0.001 | 0.000 | 0.030 | 0.001 | 0.000 | 0.000 | 90.4 | 5.2 |
| 14.4 | 0.001 | 0.001 | 0.002 | 0.000 | 0.051 | 0.001 | 0.000 | 0.000 | 145 | 8.35 |
| 14.6 | 0.001 | 0.004 | 0.007 | 0.000 | 0.197 | 0.004 | 0.000 | 0.000 | 285 | 16.4 |
| 14.8 | 0.003 | 0.009 | 0.011 | 0.001 | 0.378 | 0.008 | 0.001 | 0.000 | 418 | 24.1 |
| 15.0 | 0.004 | 0.011 | 0.007 | 0.001 | 0.351 | 0.008 | 0.001 | 0.000 | 449 | 25.9 |
| 15.2 | 0.006 | 0.009 | 0.003 | 0.001 | 0.285 | 0.006 | 0.001 | 0.000 | 392 | 22.6 |
| 15.4 | 0.007 | 0.006 | 0.002 | 0.001 | 0.210 | 0.005 | 0.000 | 0.000 | 310 | 17.9 |
| 15.6 | 0.008 | 0.004 | 0.001 | 0.000 | 0.163 | 0.004 | 0.000 | 0.000 | 239 | 13.8 |
| 15.8 | 0.007 | 0.003 | 0.001 | 0.000 | 0.123 | 0.003 | 0.000 | 0.000 | 187 | 10.8 |
| 16.0 | 0.007 | 0.002 | 0.000 | 0.000 | 0.103 | 0.002 | 0.000 | 0.000 | 154 | 8.92 |
| 16.2 | 0.008 | 0.002 | 0.000 | 0.000 | 0.099 | 0.002 | 0.000 | 0.000 | 128 | 7.41 |
| 16.4 | 0.005 | 0.001 | 0.000 | 0.000 | 0.063 | 0.001 | 0.000 | 0.000 | 97.5 | 5.67 |
| 16.6 | 0.005 | 0.000 | 0.000 | 0.000 | 0.049 | 0.000 | 0.000 | 0.000 | 66.8 | 3.9 |
| 16.8 | 0.002 | 0.000 | 0.000 | 0.000 | 0.024 | 0.000 | 0.000 | 0.000 | 38.2 | 2.23 |
| 17.0 | 0.000 | 0.000 | 0.000 | 0.000 | 0.005 | 0.000 | 0.000 | 0.000 | 15.8 | 0.922 |

The peaks at 1.5 keV are below. A peak's place in LAK is the energy that has the same share of the electrons above it.

| Phase | Binding energy (eV) | In LAK (eV) | Height (b/eV per atom) | Made of |
| --- | --- | --- | --- | --- |
| FeSe2 | 0.8 ± <0.1 | 0.8 | 652 | Fe d 80%, Se p 16% |
| FeSe2 | 3.6 ± 0.1 | 3.5 | 572 | Se p 76%, Fe d 16% |
| FeSe2 | 6.5 ± 0.1 | 6.4 | 378 | Se p 79% |
| FeSe2 | 13.1 ± 0.2 | 12.9 | 587 | Se s 95% |
| FeSe2 | 15.0 ± 0.1 | 14.9 | 449 | Se s 95% |

### SiF4, a competing phase

In r²SCAN, on a 7×7×7 mesh, the highest filled level is at -3.8108 eV. The settings and the last cycles are below, and then, as a sample of VASP's projections, those of the highest filled band at the first k-point. The atoms are 4 F, 1 Si, in that order.

```
ENCUT = 500
ISMEAR = 0
SIGMA = 0.03
METAGGA = R2SCAN
LORBIT = 1
RWIGS = 0.85 1.11

       N       E                     dE             d eps       ncg     rms          rms(c)
DAV:   5    -0.380419594539E+02   -0.87742E-05   -0.11165E-04  1464   0.876E-02    0.465E-02
DAV:   6    -0.380419639887E+02   -0.45348E-05   -0.75825E-06   992   0.340E-02
   1 F= -.38041964E+02 E0= -.38041964E+02  d E =-.468127E-15

band    16 # energy   -4.62853703 # occ.  2.00000000
ion      s     py     pz     px    dxy    dyz    dz2    dxz  x2-y2    tot
    1  0.000  0.048  0.000  0.048  0.000  0.000  0.000  0.000  0.000  0.095
    2  0.000  0.048  0.191  0.048  0.000  0.000  0.000  0.000  0.000  0.286
    3  0.000  0.048  0.000  0.048  0.000  0.000  0.000  0.000  0.000  0.095
    4  0.000  0.048  0.191  0.048  0.000  0.000  0.000  0.000  0.000  0.287
    5  0.000  0.000  0.000  0.000  0.000  0.000  0.000  0.000  0.000  0.000
tot    0.000  0.191  0.382  0.191  0.000  0.000  0.000  0.000  0.000  0.764
```

In LAK, on a 7×7×7 mesh, the highest filled level is at -3.8387 eV. The settings and the last cycles are below, and then, as a sample of VASP's projections, those of the highest filled band at the first k-point. The atoms are 4 F, 1 Si, in that order.

```
ENCUT = 500
ISMEAR = 0
SIGMA = 0.03
METAGGA = LAK
LORBIT = 1
RWIGS = 0.85 1.11

       N       E                     dE             d eps       ncg     rms          rms(c)
DAV:   6    -0.267902789679E+02   -0.27652E-04   -0.31907E-05  1224   0.698E-02    0.164E-02
DAV:   7    -0.267902816739E+02   -0.27060E-05   -0.50805E-06   840   0.377E-02
   1 F= -.26790282E+02 E0= -.26790282E+02  d E =-.218865E-33

band    16 # energy   -4.67927232 # occ.  2.00000000
ion      s     py     pz     px    dxy    dyz    dz2    dxz  x2-y2    tot
    1  0.001  0.091  0.001  0.092  0.000  0.000  0.000  0.000  0.000  0.186
    2  0.000  0.105  0.000  0.105  0.000  0.000  0.000  0.000  0.000  0.210
    3  0.001  0.092  0.001  0.091  0.000  0.000  0.000  0.000  0.000  0.186
    4  0.000  0.106  0.000  0.106  0.000  0.000  0.000  0.000  0.000  0.212
    5  0.000  0.000  0.000  0.000  0.000  0.022  0.000  0.022  0.000  0.044
tot    0.003  0.394  0.001  0.394  0.001  0.022  0.000  0.022  0.000  0.837
```

The filled states of r²SCAN, per eV and atom, summed from VASP's projections with a Gaussian of standard deviation 0.15 eV, and the two spectra in barns per eV and atom, are below. Rows with next to no filled states are left out.

| Binding energy (eV) | F s | F p | Si s | Si p | Si d | At 1.5 keV | At 6 keV |
| --- | --- | --- | --- | --- | --- | --- | --- |
| -0.4 | 0.000 | 0.003 | 0.000 | 0.000 | 0.000 | 10.1 | 0.0545 |
| -0.2 | 0.000 | 0.089 | 0.000 | 0.000 | 0.000 | 41.6 | 0.226 |
| 0.0 | 0.000 | 0.619 | 0.000 | 0.000 | 0.001 | 106 | 0.574 |
| 0.2 | 0.000 | 1.463 | 0.000 | 0.000 | 0.003 | 171 | 0.931 |
| 0.4 | 0.000 | 1.545 | 0.000 | 0.000 | 0.004 | 187 | 1.02 |
| 0.6 | 0.000 | 0.884 | 0.000 | 0.000 | 0.006 | 159 | 0.894 |
| 0.8 | 0.002 | 0.705 | 0.000 | 0.002 | 0.026 | 151 | 0.895 |
| 1.0 | 0.005 | 1.267 | 0.001 | 0.005 | 0.064 | 179 | 1.1 |
| 1.2 | 0.005 | 1.380 | 0.002 | 0.008 | 0.069 | 206 | 1.26 |
| 1.4 | 0.004 | 1.449 | 0.001 | 0.009 | 0.069 | 207 | 1.25 |
| 1.6 | 0.004 | 1.260 | 0.001 | 0.008 | 0.059 | 180 | 1.09 |
| 1.8 | 0.003 | 0.842 | 0.001 | 0.006 | 0.039 | 132 | 0.798 |
| 2.0 | 0.001 | 0.457 | 0.000 | 0.003 | 0.021 | 79.4 | 0.483 |
| 2.2 | 0.000 | 0.164 | 0.000 | 0.001 | 0.008 | 44.1 | 0.287 |
| 2.4 | 0.001 | 0.062 | 0.000 | 0.006 | 0.002 | 44.1 | 0.362 |
| 2.6 | 0.009 | 0.320 | 0.000 | 0.048 | 0.011 | 82.3 | 0.745 |
| 2.8 | 0.020 | 0.663 | 0.001 | 0.101 | 0.021 | 130 | 1.2 |
| 3.0 | 0.020 | 0.674 | 0.002 | 0.107 | 0.018 | 159 | 1.48 |
| 3.2 | 0.022 | 0.722 | 0.002 | 0.120 | 0.015 | 172 | 1.6 |
| 3.4 | 0.024 | 0.787 | 0.002 | 0.137 | 0.012 | 167 | 1.55 |
| 3.6 | 0.020 | 0.639 | 0.001 | 0.115 | 0.008 | 130 | 1.2 |
| 3.8 | 0.006 | 0.195 | 0.000 | 0.036 | 0.002 | 69.3 | 0.638 |
| 4.0 | 0.000 | 0.014 | 0.000 | 0.003 | 0.000 | 23.3 | 0.216 |
| 4.4 | 0.000 | 0.001 | 0.000 | 0.000 | 0.000 | 11.7 | 0.255 |
| 4.6 | 0.002 | 0.020 | 0.007 | 0.000 | 0.000 | 49.4 | 1.11 |
| 4.8 | 0.018 | 0.157 | 0.056 | 0.001 | 0.000 | 131 | 2.95 |
| 5.0 | 0.053 | 0.444 | 0.160 | 0.002 | 0.000 | 209 | 4.68 |
| 5.2 | 0.047 | 0.378 | 0.138 | 0.002 | 0.000 | 197 | 4.41 |
| 5.4 | 0.013 | 0.103 | 0.038 | 0.000 | 0.000 | 110 | 2.47 |
| 5.6 | 0.001 | 0.009 | 0.003 | 0.000 | 0.000 | 36.7 | 0.824 |
| 21.2 | 0.034 | 0.001 | 0.000 | 0.002 | 0.001 | 484 | 10.2 |
| 21.4 | 0.631 | 0.011 | 0.000 | 0.032 | 0.018 | 1420 | 29.9 |
| 21.6 | 2.298 | 0.040 | 0.001 | 0.117 | 0.065 | 2280 | 48.1 |
| 21.8 | 1.665 | 0.029 | 0.001 | 0.085 | 0.047 | 2030 | 42.9 |
| 22.0 | 0.242 | 0.004 | 0.000 | 0.012 | 0.007 | 1060 | 22.5 |
| 22.2 | 0.063 | 0.002 | 0.007 | 0.000 | 0.000 | 546 | 11.7 |
| 22.4 | 0.420 | 0.012 | 0.049 | 0.000 | 0.000 | 649 | 14.1 |
| 22.6 | 0.720 | 0.021 | 0.084 | 0.000 | 0.000 | 756 | 16.5 |
| 22.8 | 0.285 | 0.008 | 0.033 | 0.000 | 0.000 | 524 | 11.4 |
| 23.0 | 0.027 | 0.001 | 0.003 | 0.000 | 0.000 | 206 | 4.49 |
| 23.2 | 0.001 | 0.000 | 0.000 | 0.000 | 0.000 | 45.8 | 0.999 |

The peaks at 1.5 keV are below. A peak's place in LAK is the energy that has the same share of the electrons above it.

| Phase | Binding energy (eV) | In LAK (eV) | Height (b/eV per atom) | Made of |
| --- | --- | --- | --- | --- |
| SiF4 | 0.3 ± <0.1 | 0.3 | 187 | F p 100% |
| SiF4 | 1.3 ± <0.1 | 1.3 | 210 | F p 95% |
| SiF4 | 3.3 ± 0.1 | 3.4 | 173 | F p 61%, F s 20%, Si p 18% |
| SiF4 | 5.1 ± 0.1 | 5.2 | 216 | Si s 50%, F s 28%, F p 22% |
| SiF4 | 21.7 ± 0.7 | 22.4 | 2320 | F s 99% |
| SiF4 | 22.6 ± 0.6 | 23.2 | 756 | F s 93% |

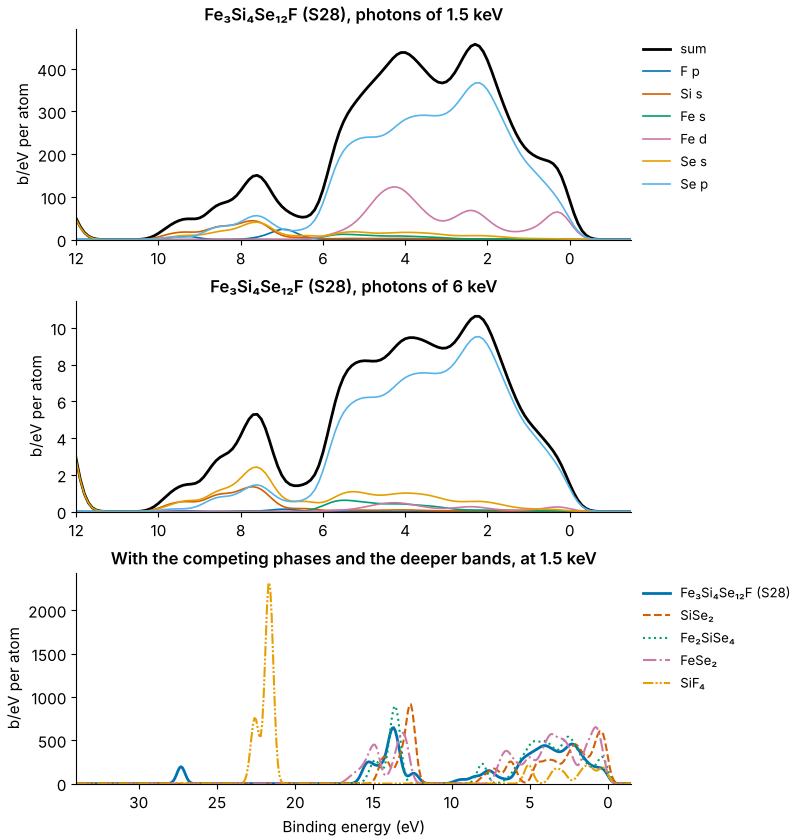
The valence photoemission of Fe3Si4Se12F (S28) in r²SCAN without spin–orbit coupling, by orbital at two photon energies, and beside its competing phases. Each crystal's energies are counted from its own valence top, or Fermi level if it has no gap, and lines are drawn 0.6 eV wide. The first two panels are scaled to the upper band, so a deeper peak may run off them.


Each is the whole time from the start to the converged result. Like runs can differ several times over from one machine to another.

```
```

## Work function of Fe₃Si₄Se₁₂F, polymorph S28

The slabs' levels are VASP's, in r²SCAN+rVV10.

### Set-up

The slabs are cut from polymorph S28, as DFT relaxed it. All the spins start parallel. No other order or filling of the orbitals was tried in the slabs. Here U is 2.6 eV on Fe, as calculated for polymorph S1. The crystal's cell and atoms were relaxed without U, and are kept. The slabs are those of the surface energies, with the same indices.

As it is calculated here the crystal is a metal, so it has a work function and no band edges. That is the energy from the Fermi level to the vacuum just outside a face.

### The (001) face

The slab has 40 atoms in 1 repeat of the crystal, and as cut is 23.7 Å thick. No thicker one was run in DFT.

This is VASP's electrostatic energy of an electron, averaged over planes, on the slab's own zero. Each pair is a height above the slab's middle in Å and the energy in eV.

```
−18.41 4.743; −17.91 4.743; −17.41 4.743; −16.91 4.743; −16.41 4.744; −15.91 4.744; −15.41 4.744; −14.91 4.745; −14.41 4.745; −13.91 4.745; −13.41 4.742; −12.91 4.717; −12.41 4.528; −11.91 2.964; −11.41 2.075; −10.91 −0.113; −10.41 −2.807; −9.91 −1.529; −9.41 −0.790; −8.91 −2.682; −8.41 −3.662; −7.91 −1.497; −7.41 −2.358; −6.91 −5.937; −6.41 −5.479; −5.91 −2.430; −5.41 −4.979; −4.91 −6.659; −4.41 −3.819; −3.91 −1.881; −3.41 −3.540; −2.91 −3.513; −2.41 −0.090; −1.91 0.137; −1.41 −1.729; −0.91 −4.723; −0.41 −4.283; 0.09 −3.323; 0.59 −3.173; 1.09 −3.118; 1.59 −2.779; 2.09 −1.589; 2.59 −0.637; 3.09 −3.837; 3.59 −5.476; 4.09 −4.096; 4.59 −8.002; 5.09 −11.069; 5.59 −7.134; 6.09 −3.222; 6.59 −2.753; 7.09 −2.193; 7.59 −2.660; 8.09 −2.774; 8.59 −0.798; 9.09 1.087; 9.59 1.773; 10.09 −0.484; 10.59 −2.093; 11.09 0.709; 11.59 1.330; 12.09 1.514; 12.59 2.680; 13.09 4.348; 13.59 4.704; 14.09 4.781; 14.59 4.796; 15.09 4.800; 15.59 4.801; 16.09 4.801; 16.59 4.801; 17.09 4.801; 17.59 4.801; 18.09 4.800; 18.59 4.800
```

The vacuum level, read 1.5 Å from the cell's edge, is 4.743 eV below the slab and 4.800 above it. It changes by 0.001 eV over the next 0.7 Å inward.

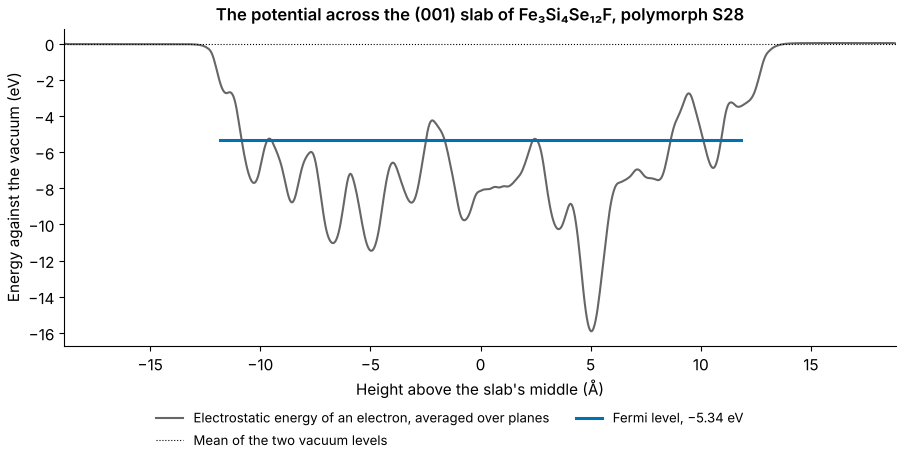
The potential across the (001) slab in r²SCAN+rVV10+U, with its Fermi level.

At each point of the relaxation the driver returned the mean vacuum level and the Fermi level, in eV.

| Point | Vacuum | Fermi level | Difference |
| --- | --- | --- | --- |
| 1 | 4.735 | −0.553 | 5.288 |
| 2 | 4.772 | −0.568 | 5.340 |
| 3 | 4.747 | −0.527 | 5.274 |
| 4 | 4.773 | −0.560 | 5.333 |
| 5 | 4.741 | −0.523 | 5.264 |
| 6 | 4.773 | −0.561 | 5.334 |
| 7 | 4.741 | −0.522 | 5.263 |
| 8 | 4.772 | −0.561 | 5.333 |

```
 E-fermi :  -0.5678     XC(G=0):  -5.5386     alpha+bet : -4.8431
```

The slab's Fermi level is −0.568 eV, so its work function is 5.31 and 5.37 eV below and above.

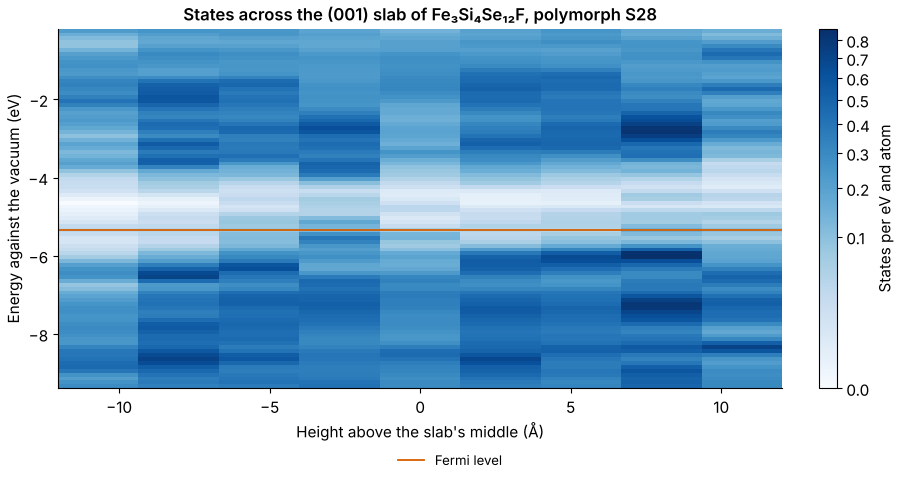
The density of states in slices across the (001) slab in r²SCAN+rVV10+U, counting only what lies within the atoms' spheres, with each atom shared between its two nearest slices. It comes from a 6×2×1 mesh with each level broadened by a Gaussian of 0.1 eV, so edges are blurred and a wide band can show false dips. The colour scale is stretched at its low end, so that faint states show.

To test the mesh, the starting geometry of (001) is run on 6×2×1 and on 8×3×1. The Fermi level and the planar averages, on each in turn:

```
 E-fermi :  -0.5526     XC(G=0):  -5.5378     alpha+bet : -4.8431

−17.41 4.698; −15.91 4.697; −14.41 4.694; −12.91 4.667; −11.41 1.679; −9.91 −1.912; −8.41 −3.377; −6.91 −5.965; −5.41 −4.829; −3.91 −1.780; −2.41 −0.022; −0.91 −4.683; 0.59 −3.141; 2.09 −1.570; 3.59 −5.457; 5.09 −11.048; 6.59 −2.718; 8.09 −2.678; 9.59 2.178; 11.09 0.168; 12.59 2.723; 14.09 4.756; 15.59 4.773; 17.09 4.772

 E-fermi :  -0.6063     XC(G=0):  -5.5357     alpha+bet : -4.8429

−17.41 4.670; −15.91 4.671; −14.41 4.671; −12.91 4.648; −11.41 1.663; −9.91 −1.925; −8.41 −3.387; −6.91 −5.969; −5.41 −4.827; −3.91 −1.778; −2.41 −0.053; −0.91 −4.779; 0.59 −3.201; 2.09 −1.552; 3.59 −5.409; 5.09 −10.992; 6.59 −2.671; 8.09 −2.654; 9.59 2.205; 11.09 0.188; 12.59 2.741; 14.09 4.776; 15.59 4.795; 17.09 4.794
```

The work function is 4.735 − (−0.553) = 5.288 eV on the first, and 4.732 − (−0.606) = 5.338 on the second.

### Result and limits

In r²SCAN+rVV10+U the work function is 5.31 and 5.37 eV on the two sides of (001). On (001) a finer mesh changes it by 0.05 eV. Where a face was relaxed in DFT, its error bar adds that to its last step's change in quadrature, and leaves out the slab's thickness and the functional. The faces are clean and in vacuum. Water, adsorbates or another termination add dipoles, which would move these levels. Spin–orbit coupling is left out. The error of U isn't in the bar.

For (001) the best cut is taken to be the lowest that breaks no bond. Two cuts that break bonds relax to under 0.02 J/m² in PET-OMat, which is too low to trust, so they are passed over. DFT didn't check them. The k-mesh of (001) (6×2×1) is coarse for a metal, as a run on the usual one didn't finish.

With the slabs' settings the crystal itself has forces of up to 0.51 eV/Å, so it is far from rest under U. No error bar covers that.

Further known sources of error: an incomplete relaxation.

